# Simulated properties of CsRbTlCoCl6, polymorph F2

The nominal charges in CsRbTlCoCl6 are Cs +1, Rb +1, Tl +1, Co +3 and Cl -1. A structure search gave the polymorphs and their orderings their names. “The learned potential” is the interatomic potential of that search. Our DFT code, like VASP, is a plane-wave DFT code. r²SCAN+EpsX is a hybrid whose share of exact exchange is set by the crystal's calculated ε∞. These logs supplement a report on the compound, whose other calculations supply the inputs that aren't derived here.

F2-20, an ordering of polymorph F2, as partly relaxed in r²SCAN+rVV10 with no U, in fractional coordinates:
P1; a 7.196, b 12.946, c 13.521, α 83.2, β 75.9, γ 89.5
Cs 0.342 0.634 0.296
Cs 0.070 0.174 0.880
Cs 0.773 0.089 0.425
Cs 0.185 0.903 0.651
Rb 0.573 0.709 0.873
Rb 0.442 0.291 0.115
Rb 0.657 0.348 0.707
Rb 0.946 0.830 0.101
Tl 0.006 0.504 0.000
Tl 0.237 0.277 0.516
Tl 0.365 0.969 0.251
Tl 0.769 0.721 0.503
Co 0.216 0.572 0.689
Co 0.798 0.431 0.314
Co 0.634 0.032 0.753
Co 0.512 0.000 0.992
Cl 0.298 0.406 0.918
Cl 0.531 0.584 0.684
Cl 0.126 0.407 0.688
Cl 0.979 0.362 0.176
Cl 0.790 0.393 0.932
Cl 0.856 0.347 0.459
Cl 0.494 0.390 0.314
Cl 0.716 0.608 0.076
Cl 0.216 0.624 0.064
Cl 0.166 0.670 0.548
Cl 0.844 0.602 0.315
Cl 0.055 0.654 0.823
Cl 0.802 0.937 0.883
Cl 0.916 0.127 0.661
Cl 0.685 0.892 0.651
Cl 0.457 0.839 0.104
Cl 0.342 0.938 0.875
Cl 0.546 0.864 0.366
Cl 0.050 0.870 0.328
Cl 0.215 0.063 0.103
Cl 0.678 0.061 0.122
Cl 0.439 0.131 0.659
Cl 0.295 0.119 0.357
Cl 0.568 0.160 0.888
Cs has 8 to 11 Cl at 3.33–3.90 Å; Rb has 8 or 10 Cl at 3.18–3.82 Å; Tl has 6 Cl at 2.53–3.17 Å; Co has 4 or 6 Cl at 2.24–2.57 Å.
By those neighbours, the Cs polyhedra share corners, edges and faces with one another and form chains; the Rb polyhedra share corners and faces with one another and form sheets; the Tl polyhedra share corners with one another and form isolated groups and chains; the Co polyhedra share faces with one another and form isolated groups. All the bonds between cations and anions together form a three-dimensional network.

F2-1, one ordering of polymorph F2, as relaxed in r²SCAN+rVV10 with no U, in fractional coordinates:
P1; a 7.189, b 12.986, c 13.454, α 83.3, β 75.6, γ 89.4
Cs 0.063 0.173 0.880
Cs 0.785 0.088 0.424
Cs 0.952 0.828 0.105
Cs 0.183 0.903 0.649
Rb 0.573 0.710 0.876
Rb 0.347 0.647 0.292
Rb 0.437 0.299 0.121
Rb 0.652 0.347 0.706
Tl 0.003 0.499 0.000
Tl 0.232 0.281 0.515
Tl 0.378 0.971 0.251
Tl 0.776 0.717 0.505
Co 0.221 0.573 0.687
Co 0.786 0.435 0.314
Co 0.631 0.033 0.752
Co 0.508 0.001 0.991
Cl 0.290 0.396 0.918
Cl 0.534 0.583 0.688
Cl 0.124 0.409 0.687
Cl 0.950 0.354 0.177
Cl 0.782 0.394 0.930
Cl 0.839 0.345 0.458
Cl 0.471 0.414 0.319
Cl 0.715 0.604 0.080
Cl 0.226 0.607 0.068
Cl 0.186 0.668 0.542
Cl 0.864 0.602 0.315
Cl 0.057 0.652 0.824
Cl 0.799 0.938 0.880
Cl 0.915 0.127 0.659
Cl 0.682 0.892 0.650
Cl 0.453 0.839 0.104
Cl 0.337 0.938 0.876
Cl 0.575 0.863 0.355
Cl 0.071 0.871 0.343
Cl 0.214 0.065 0.108
Cl 0.681 0.064 0.116
Cl 0.436 0.130 0.657
Cl 0.318 0.123 0.357
Cl 0.563 0.160 0.886
Cs has 8 or 11 Cl at 3.46–3.82 Å; Rb has 8 Cl at 3.15–3.73 Å; Tl has 6 Cl at 2.53–3.20 Å; Co has 4 or 6 Cl at 2.24–2.57 Å.
By those neighbours, the Cs polyhedra share corners, edges and faces with one another and form sheets; the Rb polyhedra share corners and faces with one another and form isolated groups; the Tl polyhedra share corners with one another and form isolated groups and chains; the Co polyhedra share faces with one another and form isolated groups. All the bonds between cations and anions together form a three-dimensional network.

F2-143, an ordering of polymorph F2, as relaxed in r²SCAN+rVV10 with no U, in fractional coordinates:
P1; a 7.149, b 12.972, c 13.615, α 83.9, β 75.8, γ 89.0
Cs 0.577 0.694 0.876
Cs 0.054 0.175 0.883
Cs 0.783 0.074 0.430
Cs 0.964 0.825 0.100
Rb 0.437 0.304 0.119
Rb 0.653 0.340 0.706
Rb 0.236 0.288 0.511
Rb 0.773 0.719 0.503
Tl 0.342 0.648 0.286
Tl 0.165 0.916 0.681
Tl 0.005 0.497 0.004
Tl 0.386 0.972 0.244
Co 0.219 0.588 0.688
Co 0.784 0.429 0.312
Co 0.626 0.032 0.752
Co 0.511 0.999 0.988
Cl 0.287 0.393 0.915
Cl 0.537 0.569 0.679
Cl 0.090 0.435 0.679
Cl 0.939 0.346 0.174
Cl 0.774 0.405 0.928
Cl 0.805 0.330 0.456
Cl 0.465 0.426 0.314
Cl 0.725 0.602 0.094
Cl 0.238 0.589 0.083
Cl 0.201 0.705 0.556
Cl 0.900 0.586 0.320
Cl 0.083 0.658 0.838
Cl 0.802 0.938 0.878
Cl 0.916 0.121 0.659
Cl 0.671 0.890 0.655
Cl 0.460 0.838 0.099
Cl 0.330 0.940 0.877
Cl 0.595 0.863 0.337
Cl 0.082 0.871 0.333
Cl 0.218 0.065 0.105
Cl 0.687 0.063 0.109
Cl 0.424 0.125 0.658
Cl 0.330 0.127 0.346
Cl 0.559 0.159 0.884
Cs has 8 to 11 Cl at 3.35–4.10 Å (uncounted ones from 4.04); Rb has 6 to 9 Cl at 3.08–3.90 Å (uncounted ones from 3.97); Tl has 6 to 8 Cl at 2.51–3.75 Å (uncounted ones from 3.72); Co has 4 or 6 Cl at 2.24–2.59 Å.
By those neighbours, the Cs polyhedra share corners, edges and faces with one another and form sheets; the Rb polyhedra share corners, edges and faces with one another and form sheets; the Tl polyhedra share corners and faces with one another and form chains; the Co polyhedra share faces with one another and form isolated groups. All the bonds between cations and anions together form a three-dimensional network.

A calculation below may use another cell or other axes, or relax the structure again.

## Magnetism of CsRbTlCoCl6, polymorph F2

These runs look for the magnetic ground state. They fix a Hubbard U, try several fillings of the open shells, and go on to compare spin orders where there are any to compare.

Starting structure, polymorph F2 (state F2-1), as r²SCAN+rVV10 relaxed it
atoms  volume (Å³ an atom)
40     30.202

Our DFT code, linear response in r²SCAN+U, polymorph F2, in a first state, with U in = Co 4.0 eV, cell repeated 1×1×1
Crystal: 40 atoms, lattice volume = 1208.093 Å³
Co (atom 24 and its equivalents): n₀ = 7.2527, χ₀ = -0.0815 eV⁻¹, χ = -0.0618 eV⁻¹, U = 3.927 eV
Co (atom 25 and its equivalents): n₀ = 7.2505, χ₀ = -0.0809 eV⁻¹, χ = -0.0614 eV⁻¹, U = 3.915 eV
Co (atom 26 and its equivalents): n₀ = 7.2327, χ₀ = -0.0747 eV⁻¹, χ = -0.0582 eV⁻¹, U = 3.808 eV
Co (atom 27 and its equivalents): n₀ = 7.2460, χ₀ = -0.0762 eV⁻¹, χ = -0.0589 eV⁻¹, U = 3.873 eV

Our DFT code, linear response in r²SCAN+U, polymorph F2, in the lowest state of the search below, with U in = Co 3.88 eV, cell repeated 1×1×1
Crystal: 40 atoms, lattice volume = 1208.093 Å³
Co (atom 24 and its equivalents): n₀ = 7.2560, χ₀ = -0.0828 eV⁻¹, χ = -0.0613 eV⁻¹, U = 4.240 eV
Co (atom 25 and its equivalents): n₀ = 7.2536, χ₀ = -0.0822 eV⁻¹, χ = -0.0610 eV⁻¹, U = 4.224 eV
Co (atom 26 and its equivalents): n₀ = 7.2393, χ₀ = -0.0764 eV⁻¹, χ = -0.0581 eV⁻¹, U = 4.117 eV
Co (atom 27 and its equivalents): n₀ = 7.2505, χ₀ = -0.0786 eV⁻¹, χ = -0.0590 eV⁻¹, U = 4.214 eV



Occupation-matrix control in r²SCAN+U, polymorph F2, Co with 7 electrons: 12 of 12 starts converged (the shell has 10 high-spin fillings), and the lowest 10 are listed
start                            above lowest (eV an ion)  gap (eV)  moments (μB)
↑ z2 xz yz x2-y2 xy, ↓ z2 yz     0.0000                    1.81      Co |m| 2.61 to 2.69
↑ z2 xz yz x2-y2 xy, ↓ z2 xz     0.0008                    1.81      Co |m| 2.61 to 2.69
↑ z2 xz yz x2-y2 xy, ↓ x2-y2 xy  0.0030                    1.81      Co |m| 2.61 to 2.69
↑ z2 xz yz x2-y2 xy, ↓ yz x2-y2  0.4815                    1.57      Co |m| 2.64 to 2.73
↑ z2 xz yz x2-y2 xy, ↓ z2 xy     0.4922                    1.60      Co |m| 2.64 to 2.73
↑ z2 xz yz x2-y2 xy, ↓ xz x2-y2  0.4973                    1.58      Co |m| 2.65 to 2.73
↑ z2 xz yz x2-y2 xy, ↓ yz xy     0.5490                    1.83      Co |m| 2.66 to 2.68
↑ z2 xz yz x2-y2 xy, ↓ xz xy     0.5651                    1.79      Co |m| 2.66 to 2.68
↑ z2 xz yz x2-y2 xy, ↓ xz yz     0.5941                    1.77      Co |m| 2.66 to 2.68
↑ z2 xz yz x2-y2 xy, ↓ z2 x2-y2  0.6752                    1.60      Co |m| 2.61 to 2.79

Our DFT code, U-ramping in r²SCAN+U, polymorph F2 (some columns)
ramp step   1: up U = 0.0000 eV  F+E_penalty+E_count = -128282.54763911 eV  (n_scf = 57, accepted)
ramp step   2: up U = 0.2500 eV  F+E_penalty+E_count = -128282.35510960 eV  (n_scf = 29, accepted)
ramp step   3: up U = 0.5000 eV  F+E_penalty+E_count = -128282.16714752 eV  (n_scf = 27, accepted)
ramp step   4: up U = 1.0000 eV  F+E_penalty+E_count = -128281.80419470 eV  (n_scf = 30, accepted)
ramp step   5: up U = 1.5000 eV  F+E_penalty+E_count = -128281.45763888 eV  (n_scf = 32, accepted)
ramp step   6: up U = 2.2500 eV  F+E_penalty+E_count = -128280.96678291 eV  (n_scf = 37, accepted)
ramp step   7: up U = 3.0000 eV  F+E_penalty+E_count = -128280.50877723 eV  (n_scf = 41, accepted)
ramp step   8: up U = 3.7500 eV  F+E_penalty+E_count = -128280.08173097 eV  (n_scf = 42, accepted)
ramp step   9: up U = 3.8800 eV  F+E_penalty+E_count = -128280.01072642 eV  (n_scf = 26, accepted)

The routes to the ground state at that U, polymorph F2. Each is named for its start, which the run is free to leave. The fillings tried have the nominal charge's count of electrons, or one within an electron of it. Where none of them beat the state that the search began with, an element's lowest filling is that state's
route                          E (eV)         gap (eV)  moments (μB)
lowest of all                  -128280.02866  1.812     Co +2.61,+2.62,+2.69,+2.68
each element's lowest filling  -128280.02865  1.812     Co +2.61,+2.62,+2.69,+2.68
Our code's search              -128279.95492  1.785     Co -2.61,-2.62,+2.69,+2.68
U-ramping                      -128280.01073  1.811     Co +2.61,+2.62,+2.69,+2.68

Unlike fillings after relaxation of the cell and atoms in r²SCAN+U+D4, polymorph F2. The spin orders are calculated on filling 1
state      atoms  volume (Å³ an atom)  space group  E (eV)         gap (eV)  moments (μB)
filling 1  40     31.112               P1           -128282.7405   1.92      Co +2.64,+2.64,+2.71,+2.70
filling 2  40     31.105               P1           -128282.73417  1.916     Co +2.64,+2.64,+2.71,+2.70
filling 3  40     30.881               P1           -128278.77382  1.813     Co +0.92,+0.91,+0.94,+0.95

The same in HSE06+D4, polymorph F2
state      E (eV)         gap (eV)  moments (μB)
filling 1  -128058.22614  2.514     Co +2.61,+2.61,+2.68,+2.67
filling 3  -128054.09592  2.429     Co +0.90,+0.89,+0.91,+0.91

The primitive cell to which the supercells and wavevectors below refer, and its spins, polymorph F2
a =   7.2619  -0.0056  -0.0031  (Å; length 7.262)
b =   0.1330  13.1084  -0.0053  (Å; length 13.109)
c =   3.3743   1.5377  13.0713  (Å; length 13.587)
element  fractional position   moment (μB)
Co       0.2205 0.5716 0.6861  +2.64
Co       0.7875 0.4359 0.3145  +2.64
Co       0.6315 0.0339 0.7495  +2.71
Co       0.5086 0.0009 0.9919  +2.70

Collinear spin orders in r²SCAN+U, polymorph F2: the lowest 14 of 34, each against parallel spins in its own supercell (rows of the matrix on the primitive cell)
supercell    spins     above parallel (meV a primitive cell)  gap (eV)
110/020/001  udddduuu  -0.658                                 1.95
110/020/001  uuuudddd  -0.597                                 1.94
101/010/002  uduududd  -0.577                                 1.95
200/010/001  uduududd  -0.569                                 1.95
101/010/002  uudddduu  -0.525                                 1.94
200/010/001  uudddduu  -0.524                                 1.94
100/010/001  uduu      -0.522                                 1.92
100/010/001  uudd      -0.502                                 1.91
101/010/002  udddduuu  -0.487                                 1.95
101/010/002  uuuudddd  -0.471                                 1.96
100/011/002  uduududd  -0.453                                 1.94
101/011/002  uudddduu  -0.428                                 1.95
110/020/001  uudddduu  -0.411                                 1.95
101/011/002  uduududd  -0.409                                 1.95

The order that is called the lowest from here on, polymorph F2
udddduuu in 110/020/001

Heisenberg fit, E = −Σ J s·s′ over pairs of unit spins within 8.75 Å, polymorph F2: 34 orders, rms energy 1.107 meV, rms miss of an order that is left out 0.159 meV
pair   distance (Å)  pairs a cell  J (meV)         error (meV)
Co–Co  3.17–3.17     1             0.965           0.028
Co–Co  6.10–6.10     1             -0.052          0.027
Co–Co  6.97–7.01     2             -0.028          0.017
Co–Co  7.26–7.26     4             -0.026          0.007
Co–Co  7.32–7.32     1             -0.037          0.021
Co–Co  7.39–7.39     1             -0.019          0.020
Co–Co  7.67–7.67     1             not determined
Co–Co  7.85–7.85     1             not determined
Co–Co  7.95–8.00     2             not determined
Co–Co  8.13–8.14     2             not determined
Co–Co  8.32–8.36     2             not determined
Co–Co  8.54–8.54     1             not determined
Co–Co  8.63–8.65     2             not determined

Our DFT code, HSE06, polymorph F2, the lowest order, run in supercell 110/020/001
Crystal: 80 atoms, lattice volume = 2488.976 Å³
Magnetization: 0.0000 μB (360.0000 up, 360.0000 down)
Absolute magnetization: 24.4493 μB (∫|ρ↑−ρ↓|, with the PAW one-centre terms)
E sigma→0 (E₀):  -256103.713798 eV

Our DFT code, HSE06, polymorph F2, a rival (uuuudddd in 110/020/001), run in supercell 110/020/001
Crystal: 80 atoms, lattice volume = 2488.976 Å³
Magnetization: 0.0000 μB (360.0000 up, 360.0000 down)
Absolute magnetization: 24.4450 μB (∫|ρ↑−ρ↓|, with the PAW one-centre terms)
E sigma→0 (E₀):  -256103.713664 eV

That rival above the lowest order, polymorph F2. It is the closest among the orders that fit one supercell with the lowest, kept their moments before the hybrid and differ from it in the fitted pairs' alignments. The hybrid's difference is rounded to a hundredth of a meV
functional  meV a primitive cell
r²SCAN+U    0.061
HSE06       0.070

Classical Monte Carlo on the fitted couplings, without anisotropy, polymorph F2. Those that aren't determined keep the damped fit's own values. The order parameter m is the root of the spins' share in their strongest wavevector, and the other columns are the largest cell's. χ is from the net moment's mean square with nothing subtracted, so in a cell with a net moment it grows with the cell
T (K)   m, 512 spins  m, 1440 spins  m, 3584 spins  C (k_B a spin)  χ (μB/T a spin)  net moment / saturation  wavevector
0.0882  0.637         0.780          0.727          1.09            1.2              0.004                    0.5 0.375 0.25
0.117   0.738         0.618          0.653          1.32            1.19             0.004                    0.5 0.375 0.25
0.155   0.522         0.376          0.345          1.13            1.35             0.006                    0.5 0.375 0.25
0.206   0.379         0.286          0.209          1.07            1.36             0.006                    0.5 0.375 0.25
0.274   0.296         0.211          0.138          0.88            1.47             0.008                    0.5 0.125 0.125
0.363   0.251         0.174          0.114          0.71            1.59             0.009                    0.5 0.375 0.25

Peaks in that Monte Carlo, polymorph F2
spins  peak of m's variance (K)  maximum of smoothed C (K)  its height (k_B a spin)
512    0.19                      0.155                      1.34
1440   0.14                      0.155                      1.15
3584   0.17                      0.126                      1.32
peak of m's variance for 8 sets of couplings drawn from the fit's errors, each cooled through half as many temperatures, 512 spins (K): 0.49, 0.22, 0.32, 0.29, 0.31, 0.26, 0.2, 0.38
their standard deviation (K): 0.09
m at the lowest temperature (0.0882 K), from the smallest cell to the largest: 0.637, 0.780, 0.727
the largest cell's strongest wavevector at the 10 temperatures below the peak: 0.5 0.375 0.25 at 10
its highest m there: 0.727

The lowest order after its own relaxation in r²SCAN+U+D4, polymorph F2. A supercell has its own k-mesh, so this energy doesn't compare with the primitive cell's
state         atoms  volume (Å³ an atom)  space group  E (eV)         gap (eV)  moments (μB)
lowest order  80     31.112               P1           -256565.52448  1.973     Co +2.64,-2.64,-2.71,-2.70,-2.64,+2.64,+2.71,+2.70



Our DFT code, the lowest of the runs with spin–orbit coupling, polymorph F2. Fully relativistic potentials give this energy a zero of its own.
r²SCAN+U gives a shell that isn't half full too little orbital moment, in an f shell by several times, so its orbital and total moments here are unreliable
Magnetization: |M| = 0.0000 μB,  M = (+0.0000, +0.0000, -0.0000) μB
E sigma→0 (E₀):  -256133.052469 eV
--- Hubbard shell moments (per corrected site; Tr N in electrons; μ in μ_B) ---
  shell 0 (Co): Tr N=7.2399  μ_S=(+1.9299, +1.9299, +0.0000)  μ_L=(+0.0701, +0.0705, +0.0006)  μ=(+2.0000, +2.0004, +0.0006)
  shell 1 (Co): Tr N=7.2387  μ_S=(-1.9307, -1.9308, -0.0000)  μ_L=(-0.0704, -0.0707, -0.0007)  μ=(-2.0011, -2.0014, -0.0007)
  shell 2 (Co): Tr N=7.2257  μ_S=(-1.9463, -1.9462, +0.0000)  μ_L=(-0.0681, -0.0692, +0.0013)  μ=(-2.0144, -2.0155, +0.0013)
  shell 3 (Co): Tr N=7.2377  μ_S=(-1.9382, -1.9382, +0.0000)  μ_L=(-0.0627, -0.0672, +0.0022)  μ=(-2.0009, -2.0054, +0.0022)
  shell 4 (Co): Tr N=7.2399  μ_S=(-1.9299, -1.9299, -0.0000)  μ_L=(-0.0701, -0.0705, -0.0006)  μ=(-2.0000, -2.0004, -0.0006)
  (the other shells' lines are left out)

Our DFT code, high-frequency dielectric tensor by linear response in HSE06, polymorph F2, and the hybrid's share of exact exchange
  2.826    0.009   -0.021
  0.009    2.865    0.016
 -0.021    0.016    2.939
3 / trace = 3 / 8.631 = 0.348
Our DFT code warned that the k-mesh looks too coarse for this response.

On the structure relaxed in r2SCAN+EpsX+D4, polymorph F2 (80 atoms, P1, 30.778 Å³ an atom). The gaps are between the points of a coarse k-mesh, and so are upper limits
method and order                E (eV)         gap (eV)  net moment (μB)  moments (μB)
r2SCAN+EpsX+D4, lowest order    -256518.44404  4.453     0.0              Co +2.68,-2.68,-2.74,-2.74,-2.68,+2.68,+2.74,+2.74
r2SCAN+EpsX+D4, parallel spins  -256518.44284  4.433     24.0             Co +2.68,+2.68,+2.74,+2.74,+2.68,+2.68,+2.74,+2.74
HSE06+D4, lowest order          -256116.48026  2.808     0.0              Co +2.60,-2.61,-2.67,-2.67,-2.60,+2.61,+2.67,+2.67

The lowest order's own cell after that relaxation, and its moments over 0.3 μB, polymorph F2
a =  -3.3546  -1.5401 -13.0496  (Å; length 13.562)
b =  14.4431  -0.0187  -0.0063  (Å; length 14.443)
c =   7.0962 -13.0720  -0.0074  (Å; length 14.874)
element  fractional position   moment (μB)
Co       0.3132 0.3962 0.4289  +2.68
Co       0.6867 0.6116 0.5640  -2.69
Co       0.2490 0.3321 0.9664  -2.75
Co       0.0074 0.2542 0.9994  -2.74
Co       0.3132 0.8962 0.4289  -2.68
Co       0.6867 0.1116 0.5640  +2.69
Co       0.2490 0.8321 0.9664  +2.75
Co       0.0074 0.7542 0.9994  +2.74

### Limits

An order is the lowest only among the collinear ones that were tried, and on the one state of the open shells that they started from. Any temperature is for classical spins with fitted couplings. For an open f shell that isn't half filled, those leave out the shell's large anisotropy, and the temperature is no prediction.

## Charges and bonding of CsRbTlCoCl6 in polymorph F2

Values are weighted means over 3 orderings of this polymorph, ordering F2-20 (P1) (55%), ordering F2-1 (P1) (37%) and ordering F2-143 (P1) (8%), which together stand for 100% of its weight at 300 K. Each one's share includes the orderings that it stands for, which have no DFT of their own. Their spin orders differ, so the means and the spread mix the effect of that with the effect of the atoms' order.

Bader's analysis divides space at the surfaces across which the electron density has no gradient, so that each nucleus has a basin. The basins were found in the density of all electrons, rebuilt from the projector-augmented waves, with the weights of Yu and Trinkle in critic2. The smooth valence density was then added up in them, since a grid can't resolve the cusps at the nuclei.

### Ordering F2-20 (P1)

The cell has 40 atoms, and these vectors in Å, which fix the axes x, y and z and all fractional coordinates: a₁ = (7.1957, -0.0022, -0.0032); a₂ = (0.1166, 12.9450, 0.0147); a₃ = (3.2972, 1.5523, 13.0206). The density is that of r²SCAN+rVV10 in VASP at 600 eV, on a 3×2×2 mesh of k-points, and is tabulated on a grid of 120×216×240 points. A Hubbard U − J of 2.2 eV on the d shell of Co is added, as calculated in VASP for this composition, chosen within the range tried to match HSE06's moment, and the structure is kept as it was relaxed, without a U and with the relaxation's own spins. The spins are parallel, as in the relaxation, which need not be the lowest order.

```
       N       E                     dE             d eps       ncg     rms          rms(c)
DAV:   1    -0.632328725408E+03   -0.63233E+03   -0.23068E-03 11700   0.267E-01    0.754E-01
DAV:   2    -0.632328735234E+03   -0.98264E-05   -0.20159E-04  7725   0.915E-02    0.784E-01
DAV:   3    -0.632329052705E+03   -0.31747E-03   -0.97788E-04  8355   0.574E-01    0.249E+00
DAV:   4    -0.632328853234E+03    0.19947E-03   -0.34687E-04  7800   0.323E-01    0.179E+00
DAV:   5    -0.632328694189E+03    0.15904E-03   -0.52072E-04  8370   0.448E-01    0.480E-01
DAV:   6    -0.632328743027E+03   -0.48837E-04   -0.51214E-04  6420   0.139E-01
   1 F= -.63232874E+03 E0= -.63232874E+03  d E =-.591423E-40  mag=    12.0000
```

This is critic2's table, with the atoms in order of atomic number. Volumes are in bohr³, each of 0.14818 Å³. The last column has the valence electrons in each basin, and the columns cp, ncp and mult, which label the sites, aren't used. Nor are Pop and Lap, the sums of the whole density and its Laplacian, which the cusps spoil.

```
* Integrated atomic properties
# Integrable properties 1 to 4
# Id   cp   ncp   Name  Z   mult     Volume            Pop             Lap          electrons
  1    1    1      Cl   17  --   2.16921786E+02  1.73676413E+01  6.44625418E-01  7.61050421E+00
  2    2    2      Cl   17  --   2.44054952E+02  1.80669059E+01  1.41748114E-01  7.70678397E+00
  3    3    3      Cl   17  --   2.33010457E+02  1.86357824E+01  4.49925733E-01  7.69790179E+00
  4    4    4      Cl   17  --   2.53346941E+02  1.75519661E+01  2.92814488E-01  7.65973937E+00
  5    5    5      Cl   17  --   2.24167925E+02  1.75205704E+01 -5.48435930E-02  7.60596918E+00
  6    6    6      Cl   17  --   2.54018040E+02  1.81320850E+01 -1.37099809E-01  7.71626923E+00
  7    7    7      Cl   17  --   2.42703502E+02  1.74236613E+01 -1.29207664E-01  7.71437807E+00
  8    8    8      Cl   17  --   2.16389326E+02  1.76079175E+01  1.86832678E+00  7.60958312E+00
  9    9    9      Cl   17  --   2.19499983E+02  1.75435988E+01 -1.95450778E+01  7.61145995E+00
  10   10   10     Cl   17  --   2.46190135E+02  1.74879586E+01 -9.81115386E-01  7.70997695E+00
  11   11   11     Cl   17  --   2.30174106E+02  1.75908076E+01  2.03507955E+01  7.70476128E+00
  12   12   12     Cl   17  --   2.33095503E+02  1.73568712E+01 -1.02557757E+00  7.67427594E+00
  13   13   13     Cl   17  --   2.03972587E+02  1.75509846E+01  2.21938693E-01  7.72712710E+00
  14   14   14     Cl   17  --   2.03167572E+02  1.75957498E+01  5.75830625E-02  7.74215090E+00
  15   15   15     Cl   17  --   2.24275863E+02  1.74644554E+01  1.40892790E-01  7.75407522E+00
  16   16   16     Cl   17  --   1.86333970E+02  1.83935684E+01 -1.53384831E+00  7.64382202E+00
  17   17   17     Cl   17  --   2.04447124E+02  1.77289846E+01  2.99938066E-01  7.72767910E+00
  18   18   18     Cl   17  --   2.26142776E+02  1.72871362E+01 -3.27485462E+00  7.61052990E+00
  19   19   19     Cl   17  --   2.20768417E+02  1.83955495E+01  6.04602165E-01  7.61524469E+00
  20   20   20     Cl   17  --   2.15139249E+02  1.73635682E+01 -5.91991102E-01  7.64454059E+00
  21   21   21     Cl   17  --   2.29092985E+02  1.75537351E+01  1.77201173E+00  7.64826109E+00
  22   22   22     Cl   17  --   2.08766068E+02  1.76464009E+01 -7.44819907E-01  7.75021600E+00
  23   23   23     Cl   17  --   2.41190268E+02  1.74274036E+01  9.35404453E-01  7.62233956E+00
  24   24   24     Cl   17  --   1.82867585E+02  1.76852027E+01  3.64509661E-01  7.71061169E+00
  25   25   25     Co   27  --   8.52695174E+01  2.51346403E+01 -2.82551784E-01  1.57812796E+01
  26   26   26     Co   27  --   8.62145765E+01  2.61801219E+01  1.42520711E+00  1.57846015E+01
  27   27   27     Co   27  --   7.10346816E+01  2.90573421E+01 -3.38137100E-02  1.57365171E+01
  28   28   28     Co   27  --   6.87821958E+01  2.54325335E+01 -2.23800811E-01  1.57411785E+01
  29   29   29     Rb   37  --   1.94599726E+02  3.48907187E+01  1.58082974E+00  8.12225019E+00
  30   30   30     Rb   37  --   1.96706050E+02  3.50782459E+01 -1.97599324E-01  8.12196338E+00
  31   31   31     Rb   37  --   1.90585166E+02  3.53272460E+01 -7.95744514E-01  8.12463966E+00
  32   32   32     Rb   37  --   1.97910753E+02  3.45786180E+01  2.83665090E-01  8.11322823E+00
  33   33   33     Cs   55  --   2.56912531E+02  9.72294537E+01  1.32530320E+00  8.12580773E+00
  34   34   34     Cs   55  --   2.47839568E+02  5.22742654E+01 -5.54276762E-01  8.12696415E+00
  35   35   35     Cs   55  --   2.80626411E+02  5.41766476E+01  6.26041561E-01  8.11562657E+00
  36   36   36     Cs   55  --   2.70226196E+02  5.29578158E+01  1.19240011E+00  8.12081564E+00
  37   37   37     Tl   81  --   1.22385402E+02  8.07866563E+01 -6.25874055E-02  1.36291849E+01
  38   38   38     Tl   81  --   2.17751148E+02  7.83011220E+01 -6.65295692E-01  1.42463259E+01
  39   39   39     Tl   81  --   1.20844986E+02  8.20877765E+01 -3.94371699E+00  1.36539437E+01
  40   40   40     Tl   81  --   2.17091903E+02  7.74895324E+01  1.99259218E-01  1.42374714E+01
------------------------------------------------------------------------------------------------
  Sum                            8.18451793E+03  1.24536124E+03 -7.44624640E-11  3.67999999E+02
```

critic2 took 14.2 s, reading the grids included, with 16 threads (AMD EPYC).

The basins hold 368.000 of the cell's 368 valence electrons, and fill 1212.82 of its 1212.82 Å³. An atom's charge is the valence count that the calculation gives it, less the electrons N in its basin. Its radius is that of a sphere of the basin's volume.

The moments are sums of VASP's spin density in soft-edged spheres round the atoms, as large as can be without overlapping (radii Co 1.02 Å). They miss the spin between the spheres, so they can lie below VASP's projected moments.

| Site | Atoms | Fractional position | Valence | N | Charge (e) | Volume (Å³) | Radius (Å) | Moment in a sphere (μB) |
| --- | --- | --- | --- | --- | --- | --- | --- | --- |
| Cs1 | 1 | 0.342 0.634 0.296 | 9 | 8.126 | +0.874 | 38.07 | 2.09 | 0.00 |
| Cs2 | 1 | 0.070 0.174 0.880 | 9 | 8.127 | +0.873 | 36.73 | 2.06 | 0.00 |
| Cs3 | 1 | 0.773 0.089 0.425 | 9 | 8.116 | +0.884 | 41.58 | 2.15 | 0.00 |
| Cs4 | 1 | 0.185 0.903 0.651 | 9 | 8.121 | +0.879 | 40.04 | 2.12 | 0.00 |
| Rb1 | 1 | 0.573 0.709 0.873 | 9 | 8.122 | +0.878 | 28.84 | 1.90 | 0.00 |
| Rb2 | 1 | 0.442 0.291 0.115 | 9 | 8.122 | +0.878 | 29.15 | 1.91 | 0.00 |
| Rb3 | 1 | 0.657 0.348 0.707 | 9 | 8.125 | +0.875 | 28.24 | 1.89 | 0.00 |
| Rb4 | 1 | 0.946 0.830 0.101 | 9 | 8.113 | +0.887 | 29.33 | 1.91 | 0.00 |
| Tl1 | 1 | 0.006 0.504 0.000 | 15 | 13.629 | +1.371 | 18.14 | 1.63 | 0.00 |
| Tl2 | 1 | 0.237 0.277 0.516 | 15 | 14.246 | +0.754 | 32.27 | 1.97 | 0.00 |
| Tl3 | 1 | 0.365 0.969 0.251 | 15 | 13.654 | +1.346 | 17.91 | 1.62 | 0.00 |
| Tl4 | 1 | 0.769 0.721 0.503 | 15 | 14.238 | +0.762 | 32.17 | 1.97 | 0.00 |
| Co1 | 1 | 0.215 0.572 0.689 | 17 | 15.781 | +1.219 | 12.64 | 1.44 | +2.58 |
| Co2 | 1 | 0.798 0.431 0.314 | 17 | 15.785 | +1.215 | 12.78 | 1.45 | +2.58 |
| Co3 | 1 | 0.634 0.032 0.753 | 17 | 15.736 | +1.264 | 10.53 | 1.36 | +2.64 |
| Co4 | 1 | 0.512 0.000 0.992 | 17 | 15.741 | +1.259 | 10.19 | 1.35 | +2.63 |
| Cl1 | 1 | 0.298 0.406 0.918 | 7 | 7.611 | -0.611 | 32.14 | 1.97 | 0.00 |
| Cl2 | 1 | 0.531 0.584 0.684 | 7 | 7.707 | -0.707 | 36.17 | 2.05 | +0.04 |
| Cl3 | 1 | 0.126 0.407 0.688 | 7 | 7.698 | -0.698 | 34.53 | 2.02 | +0.04 |
| Cl4 | 1 | 0.979 0.362 0.176 | 7 | 7.660 | -0.660 | 37.54 | 2.08 | +0.04 |
| Cl5 | 1 | 0.790 0.393 0.932 | 7 | 7.606 | -0.606 | 33.22 | 1.99 | 0.00 |
| Cl6 | 1 | 0.856 0.347 0.459 | 7 | 7.716 | -0.716 | 37.64 | 2.08 | +0.05 |
| Cl7 | 1 | 0.494 0.390 0.314 | 7 | 7.714 | -0.714 | 35.97 | 2.05 | +0.05 |
| Cl8 | 1 | 0.716 0.608 0.076 | 7 | 7.610 | -0.610 | 32.07 | 1.97 | 0.00 |
| Cl9 | 1 | 0.216 0.624 0.064 | 7 | 7.612 | -0.612 | 32.53 | 1.98 | 0.00 |
| Cl10 | 1 | 0.166 0.670 0.548 | 7 | 7.710 | -0.710 | 36.48 | 2.06 | +0.05 |
| Cl11 | 1 | 0.844 0.602 0.315 | 7 | 7.705 | -0.705 | 34.11 | 2.01 | +0.04 |
| Cl12 | 1 | 0.055 0.654 0.823 | 7 | 7.674 | -0.674 | 34.54 | 2.02 | +0.04 |
| Cl13 | 1 | 0.802 0.937 0.883 | 7 | 7.727 | -0.727 | 30.23 | 1.93 | +0.06 |
| Cl14 | 1 | 0.916 0.127 0.661 | 7 | 7.742 | -0.742 | 30.11 | 1.93 | +0.04 |
| Cl15 | 1 | 0.685 0.892 0.651 | 7 | 7.754 | -0.754 | 33.23 | 1.99 | +0.03 |
| Cl16 | 1 | 0.457 0.839 0.104 | 7 | 7.644 | -0.644 | 27.61 | 1.88 | +0.03 |
| Cl17 | 1 | 0.342 0.938 0.875 | 7 | 7.728 | -0.728 | 30.30 | 1.93 | +0.06 |
| Cl18 | 1 | 0.546 0.864 0.366 | 7 | 7.611 | -0.611 | 33.51 | 2.00 | 0.00 |
| Cl19 | 1 | 0.050 0.870 0.328 | 7 | 7.615 | -0.615 | 32.71 | 1.98 | 0.00 |
| Cl20 | 1 | 0.215 0.063 0.103 | 7 | 7.644 | -0.644 | 31.88 | 1.97 | +0.03 |
| Cl21 | 1 | 0.678 0.061 0.122 | 7 | 7.648 | -0.648 | 33.95 | 2.01 | +0.03 |
| Cl22 | 1 | 0.439 0.131 0.659 | 7 | 7.750 | -0.750 | 30.94 | 1.95 | +0.03 |
| Cl23 | 1 | 0.295 0.119 0.357 | 7 | 7.622 | -0.622 | 35.74 | 2.04 | 0.00 |
| Cl24 | 1 | 0.568 0.160 0.888 | 7 | 7.711 | -0.711 | 27.10 | 1.86 | +0.06 |

For an error bar the charges were found again in r²SCAN+U with lighter settings: 500 eV, a 2×1×1 mesh, a grid of 100×180×192 points and no rVV10.

```
* Integrated atomic properties
# Integrable properties 1 to 4
# Id   cp   ncp   Name  Z   mult     Volume            Pop             Lap          electrons
  1    1    1      Cl   17  --   2.16807156E+02  1.84066283E+01  1.01144588E-01  7.61093297E+00
  2    2    2      Cl   17  --   2.44179753E+02  1.78940437E+01  1.23951731E+00  7.70826187E+00
  3    3    3      Cl   17  --   2.33115620E+02  1.75491366E+01  1.23813585E-01  7.69864237E+00
  4    4    4      Cl   17  --   2.53324958E+02  1.80835868E+01  9.07103910E-01  7.66063721E+00
  5    5    5      Cl   17  --   2.24164770E+02  1.80667291E+01  3.95922769E-01  7.60695706E+00
  6    6    6      Cl   17  --   2.53853735E+02  1.72109817E+01 -7.58746957E-02  7.71734080E+00
  7    7    7      Cl   17  --   2.42835060E+02  1.72118739E+01 -1.90349969E-01  7.71581410E+00
  8    8    8      Cl   17  --   2.16273271E+02  1.69288531E+01 -1.46012011E-01  7.61016613E+00
  9    9    9      Cl   17  --   2.19445116E+02  1.71955328E+01  8.95972436E-01  7.61261324E+00
  10   10   10     Cl   17  --   2.46035135E+02  1.71132882E+01  1.53637170E-01  7.71166305E+00
  11   11   11     Cl   17  --   2.30272801E+02  1.70428254E+01 -1.48221933E+00  7.70579885E+00
  12   12   12     Cl   17  --   2.33110490E+02  1.73132719E+01  1.67949583E-01  7.67526845E+00
  13   13   13     Cl   17  --   2.03997617E+02  1.73176797E+01 -2.68649963E-01  7.73000153E+00
  14   14   14     Cl   17  --   2.03195569E+02  1.78709907E+01 -1.42499525E+00  7.74437654E+00
  15   15   15     Cl   17  --   2.24228358E+02  1.72043218E+01 -1.94791236E-01  7.75602919E+00
  16   16   16     Cl   17  --   1.86319510E+02  1.87428595E+01  8.32824857E-01  7.64600891E+00
  17   17   17     Cl   17  --   2.04363287E+02  1.86584947E+01 -5.14251248E-01  7.72820449E+00
  18   18   18     Cl   17  --   2.26134981E+02  1.71704131E+01  2.68906791E-01  7.61157567E+00
  19   19   19     Cl   17  --   2.20750449E+02  1.78031908E+01  8.06285009E-02  7.61623231E+00
  20   20   20     Cl   17  --   2.15109818E+02  1.70688907E+01  6.64763391E-01  7.64578564E+00
  21   21   21     Cl   17  --   2.29134398E+02  1.77297947E+01  1.16049254E-01  7.64942847E+00
  22   22   22     Cl   17  --   2.08715771E+02  1.72483317E+01  8.27747783E-02  7.75092880E+00
  23   23   23     Cl   17  --   2.41122215E+02  1.69392137E+01 -8.52031357E-01  7.62325477E+00
  24   24   24     Cl   17  --   1.82826773E+02  1.74856611E+01 -4.26150893E-01  7.71552689E+00
  25   25   25     Co   27  --   8.52623552E+01  2.51044147E+01 -1.04475905E+00  1.57814611E+01
  26   26   26     Co   27  --   8.61417111E+01  2.54233659E+01 -3.73075452E-02  1.57845910E+01
  27   27   27     Co   27  --   7.08455334E+01  2.46628176E+01  1.92555635E-02  1.57317840E+01
  28   28   28     Co   27  --   6.84858292E+01  2.49551731E+01  1.11368993E-02  1.57364311E+01
  29   29   29     Rb   37  --   1.94750459E+02  3.45669059E+01 -8.32685352E-03  8.12063329E+00
  30   30   30     Rb   37  --   1.96826435E+02  3.54071438E+01 -2.89796003E-01  8.12042078E+00
  31   31   31     Rb   37  --   1.90771732E+02  3.45387319E+01 -3.67291701E-01  8.12313667E+00
  32   32   32     Rb   37  --   1.98202406E+02  3.44801069E+01 -3.63201531E-01  8.11189332E+00
  33   33   33     Cs   55  --   2.57082942E+02  5.56655752E+01  1.53299626E+00  8.12383199E+00
  34   34   34     Cs   55  --   2.48192312E+02  5.32590802E+01  1.34081854E+00  8.12533280E+00
  35   35   35     Cs   55  --   2.80877786E+02  5.26678275E+01 -6.76925887E-02  8.11430840E+00
  36   36   36     Cs   55  --   2.70528715E+02  5.15132767E+01 -8.22318451E-01  8.11900986E+00
  37   37   37     Tl   81  --   1.22397889E+02  7.55680960E+01 -4.32142298E-01  1.36282870E+01
  38   38   38     Tl   81  --   2.17377885E+02  8.09312061E+01  1.48242646E-01  1.42413701E+01
  39   39   39     Tl   81  --   1.20755280E+02  7.35255623E+01  2.03339650E-02  1.36533071E+01
  40   40   40     Tl   81  --   2.16702046E+02  7.74173161E+01 -9.56308323E-02  1.42327559E+01
------------------------------------------------------------------------------------------------
  Sum                            8.18451793E+03  1.18094319E+03 -1.05150472E-11  3.68000004E+02
```

critic2 took 13.6 s, reading the grids included, with 16 threads (AMD EPYC).

Then they were found with those settings in the hybrid HSE06, with no U.

```
       N       E                     dE             d eps       ncg     rms          rms(c)
DAV:   1    -0.192857528290E+03   -0.19286E+03   -0.52004E+00  2552   0.157E+01    0.195E+01
DAV:   2    -0.192920318054E+03   -0.62790E-01   -0.56764E-01  3184   0.850E+00    0.228E+01
DAV:   3    -0.192927108297E+03   -0.67902E-02   -0.85903E-02  2976   0.361E+00    0.185E+01
DAV:   4    -0.192928616894E+03   -0.15086E-02   -0.26771E-02  2656   0.125E+00    0.146E+01
DAV:   5    -0.192928656395E+03   -0.39502E-04   -0.78588E-03  1240   0.944E-01    0.112E+01
DAV:   6    -0.192928630516E+03    0.25879E-04   -0.59699E-03  1272   0.705E-01    0.849E+00
DAV:   7    -0.192928754716E+03   -0.12420E-03   -0.48864E-03  1272   0.632E-01    0.649E+00
DAV:   8    -0.192928939432E+03   -0.18472E-03   -0.37958E-03  1232   0.579E-01    0.495E+00
DAV:   9    -0.192929085301E+03   -0.14587E-03   -0.23256E-03  1120   0.501E-01    0.380E+00
DAV:  10    -0.192929224320E+03   -0.13902E-03   -0.18532E-03  1120   0.470E-01    0.290E+00
DAV:  11    -0.192929303124E+03   -0.78804E-04   -0.96288E-04   992   0.421E-01    0.223E+00
DAV:  12    -0.192929382958E+03   -0.79834E-04   -0.85405E-04   960   0.399E-01    0.171E+00
DAV:  13    -0.192929445995E+03   -0.63037E-04   -0.62602E-04   920   0.384E-01    0.133E+00
DAV:  14    -0.192929501178E+03   -0.55183E-04   -0.51955E-04   920   0.349E-01
   1 F= -.19292950E+03 E0= -.19292950E+03  d E =-.254285E-76  mag=    12.0000
```

```
* Integrated atomic properties
# Integrable properties 1 to 4
# Id   cp   ncp   Name  Z   mult     Volume            Pop             Lap          electrons
  1    1    1      Cl   17  --   2.16826393E+02  1.84119100E+01  1.05357442E-01  7.61614430E+00
  2    2    2      Cl   17  --   2.44279160E+02  1.78964764E+01  1.26625850E+00  7.71090686E+00
  3    3    3      Cl   17  --   2.33055358E+02  1.75527850E+01  1.00711044E-01  7.70231594E+00
  4    4    4      Cl   17  --   2.53442362E+02  1.80863253E+01  9.20468087E-01  7.66361334E+00
  5    5    5      Cl   17  --   2.24121132E+02  1.80719134E+01  4.50989809E-01  7.61207260E+00
  6    6    6      Cl   17  --   2.53998031E+02  1.72139898E+01 -2.62738654E-01  7.72058078E+00
  7    7    7      Cl   17  --   2.42828449E+02  1.72139671E+01 -2.55509052E-01  7.71814713E+00
  8    8    8      Cl   17  --   2.16311784E+02  1.69345269E+01 -1.03242563E-01  7.61575922E+00
  9    9    9      Cl   17  --   2.19428992E+02  1.72008907E+01  9.92265659E-01  7.61790718E+00
  10   10   10     Cl   17  --   2.46250181E+02  1.71172151E+01  2.39887047E-01  7.71573741E+00
  11   11   11     Cl   17  --   2.30232214E+02  1.70459786E+01 -1.21217649E+00  7.70910853E+00
  12   12   12     Cl   17  --   2.33140162E+02  1.73157212E+01  1.87658486E-01  7.67768808E+00
  13   13   13     Cl   17  --   2.03809838E+02  1.73170319E+01 -2.68636453E-01  7.72876075E+00
  14   14   14     Cl   17  --   2.03210493E+02  1.78736581E+01 -1.40344021E+00  7.74659191E+00
  15   15   15     Cl   17  --   2.24230336E+02  1.72070958E+01 -2.03376384E-01  7.75859676E+00
  16   16   16     Cl   17  --   1.86267459E+02  1.87466262E+01  8.02357849E-01  7.64951385E+00
  17   17   17     Cl   17  --   2.04196512E+02  1.86578647E+01 -4.58987881E-01  7.72698957E+00
  18   18   18     Cl   17  --   2.26281916E+02  1.71769419E+01  2.01813990E-01  7.61844977E+00
  19   19   19     Cl   17  --   2.20928711E+02  1.78096084E+01 -9.75458839E-02  7.62298735E+00
  20   20   20     Cl   17  --   2.15097886E+02  1.70728890E+01  6.55288377E-01  7.64972626E+00
  21   21   21     Cl   17  --   2.29252721E+02  1.77342012E+01  1.07012380E-01  7.65390307E+00
  22   22   22     Cl   17  --   2.08723299E+02  1.72512833E+01  1.02078609E-01  7.75346012E+00
  23   23   23     Cl   17  --   2.41256527E+02  1.69455318E+01 -7.53797619E-01  7.63004979E+00
  24   24   24     Cl   17  --   1.82622701E+02  1.74843039E+01 -6.16950987E-01  7.71354195E+00
  25   25   25     Co   27  --   8.56876916E+01  2.51114942E+01 -1.08920410E+00  1.57885399E+01
  26   26   26     Co   27  --   8.65721930E+01  2.54305173E+01  2.54397624E-02  1.57916254E+01
  27   27   27     Co   27  --   7.13429704E+01  2.46695138E+01  2.60469702E-02  1.57383141E+01
  28   28   28     Co   27  --   6.89820562E+01  2.49637312E+01  2.42807670E-02  1.57451276E+01
  29   29   29     Rb   37  --   1.95138075E+02  3.45665872E+01 -3.18697125E-02  8.12017057E+00
  30   30   30     Rb   37  --   1.97206259E+02  3.54068522E+01 -2.91262455E-01  8.12014617E+00
  31   31   31     Rb   37  --   1.91059983E+02  3.45386139E+01 -4.19734586E-01  8.12281263E+00
  32   32   32     Rb   37  --   1.98676957E+02  3.44792650E+01 -3.55013125E-01  8.11116482E+00
  33   33   33     Cs   55  --   2.56783908E+02  5.56633579E+01  1.20725554E+00  8.12156201E+00
  34   34   34     Cs   55  --   2.47872731E+02  5.32561901E+01  1.44486197E+00  8.12203567E+00
  35   35   35     Cs   55  --   2.80811650E+02  5.26654029E+01  6.49328036E-03  8.11222378E+00
  36   36   36     Cs   55  --   2.70466838E+02  5.15107328E+01 -6.64821102E-01  8.11642390E+00
  37   37   37     Tl   81  --   1.21665209E+02  7.55388012E+01 -4.13104224E-01  1.35989211E+01
  38   38   38     Tl   81  --   2.16599821E+02  8.09114807E+01  2.53579220E-01  1.42223000E+01
  39   39   39     Tl   81  --   1.19975959E+02  7.34939226E+01 -5.60704021E-02  1.36218067E+01
  40   40   40     Tl   81  --   2.15883009E+02  7.73980902E+01 -1.62622913E-01  1.42142767E+01
------------------------------------------------------------------------------------------------
  Sum                            8.18451793E+03  1.18094329E+03 -5.35914368E-11  3.68000004E+02
```

The error bar is the root of the sum of the squares of the two changes in each element's mean. It covers the settings and the choice between these two functionals, and not the choice of how to divide space.

| Element | First run (e) | Lighter settings (e) | HSE06 (e) | ± |
| --- | --- | --- | --- | --- |
| Cs | +0.878 | +0.879 | +0.882 | 0.003 |
| Rb | +0.879 | +0.881 | +0.881 | 0.002 |
| Tl | +1.058 | +1.061 | +1.086 | 0.025 |
| Co | +1.239 | +1.241 | +1.234 | 0.008 |
| Cl | -0.676 | -0.677 | -0.681 | 0.004 |

Hirshfeld's rule divides space otherwise. It shares the density at each point among the atoms in proportion to their free, neutral densities, and usually gives smaller charges. Here it was applied to the smooth valence density of the first run.

```
* Integrated atomic properties
# Integrable properties 1 to 4
# Id   cp   ncp   Name  Z   mult     Volume            Pop             Lap          electrons
  1    1    1      Cl   17  --   1.68593751E+02  1.69484604E+01 -9.25996963E-01  7.19106126E+00
  2    2    2      Cl   17  --   1.71420016E+02  1.75372041E+01 -1.02512783E+00  7.18303041E+00
  3    3    3      Cl   17  --   1.66951066E+02  1.81051897E+01 -1.01816075E+00  7.17337189E+00
  4    4    4      Cl   17  --   1.77915342E+02  1.70266512E+01 -1.00483516E+00  7.13924210E+00
  5    5    5      Cl   17  --   1.71708749E+02  1.71080441E+01 -9.07017156E-01  7.19307387E+00
  6    6    6      Cl   17  --   1.76937229E+02  1.76084580E+01 -1.01526330E+00  7.19861214E+00
  7    7    7      Cl   17  --   1.71717435E+02  1.69011429E+01 -1.01217967E+00  7.19794732E+00
  8    8    8      Cl   17  --   1.68264831E+02  1.71943527E+01 -9.12427112E-01  7.19574189E+00
  9    9    9      Cl   17  --   1.69369683E+02  1.71307374E+01 -9.06297237E-01  7.19835136E+00
  10   10   10     Cl   17  --   1.74602362E+02  1.69722789E+01 -1.00220579E+00  7.20016131E+00
  11   11   11     Cl   17  --   1.67738869E+02  1.70672568E+01 -1.00163768E+00  7.18735041E+00
  12   12   12     Cl   17  --   1.68238501E+02  1.68178732E+01 -1.04705605E+00  7.14062189E+00
  13   13   13     Cl   17  --   1.55089127E+02  1.69735958E+01 -1.16256665E+00  7.15651252E+00
  14   14   14     Cl   17  --   1.55775978E+02  1.70638691E+01 -1.12242860E+00  7.21577104E+00
  15   15   15     Cl   17  --   1.64046396E+02  1.69254375E+01 -1.13181398E+00  7.22026534E+00
  16   16   16     Cl   17  --   1.48088635E+02  1.78767009E+01 -1.05571064E+00  7.13087367E+00
  17   17   17     Cl   17  --   1.54860030E+02  1.71534341E+01 -1.15554974E+00  7.15892938E+00
  18   18   18     Cl   17  --   1.71847036E+02  1.68554035E+01 -9.55311043E-01  7.17797319E+00
  19   19   19     Cl   17  --   1.68496217E+02  1.79621983E+01 -9.71047261E-01  7.18135028E+00
  20   20   20     Cl   17  --   1.64024542E+02  1.68609792E+01 -1.04281118E+00  7.14475876E+00
  21   21   21     Cl   17  --   1.70166410E+02  1.70503673E+01 -1.06193153E+00  7.14736740E+00
  22   22   22     Cl   17  --   1.57816533E+02  1.71098655E+01 -1.13352802E+00  7.21908876E+00
  23   23   23     Cl   17  --   1.76303568E+02  1.69830179E+01 -9.82842889E-01  7.17713080E+00
  24   24   24     Cl   17  --   1.44281157E+02  1.71082927E+01 -1.11981620E+00  7.14142402E+00
  25   25   25     Co   27  --   1.68436646E+02  2.61334827E+01  1.22834662E+00  1.67609628E+01
  26   26   26     Co   27  --   1.71582203E+02  2.71789655E+01  1.21112928E+00  1.67642814E+01
  27   27   27     Co   27  --   1.27108219E+02  3.01111005E+01  1.47220012E+00  1.67739263E+01
  28   28   28     Co   27  --   1.22510425E+02  2.65012312E+01  1.50515596E+00  1.67918079E+01
  29   29   29     Rb   37  --   2.97879642E+02  3.55515469E+01  1.76189033E+00  8.77647320E+00
  30   30   30     Rb   37  --   3.13659614E+02  3.57360463E+01  1.74946839E+00  8.77265106E+00
  31   31   31     Rb   37  --   2.98162321E+02  3.59843798E+01  1.73164649E+00  8.77490865E+00
  32   32   32     Rb   37  --   2.91240146E+02  3.52365218E+01  1.75678969E+00  8.76385719E+00
  33   33   33     Cs   55  --   3.68254280E+02  9.78986513E+01  1.90502845E+00  8.78821451E+00
  34   34   34     Cs   55  --   3.32957328E+02  5.29437377E+01  1.92759820E+00  8.79070017E+00
  35   35   35     Cs   55  --   3.87734863E+02  5.48130874E+01  1.78637602E+00  8.74513085E+00
  36   36   36     Cs   55  --   3.64843364E+02  5.35970773E+01  1.79434104E+00  8.75443427E+00
  37   37   37     Tl   81  --   1.98658738E+02  8.16973873E+01  1.49375025E+00  1.45535980E+01
  38   38   38     Tl   81  --   2.79887770E+02  7.87272156E+01  9.54939769E-01  1.46762602E+01
  39   39   39     Tl   81  --   1.94091625E+02  8.29879903E+01  1.40959518E+00  1.45695028E+01
  40   40   40     Tl   81  --   2.83257284E+02  7.79220087E+01  9.85306640E-01  1.46732789E+01
------------------------------------------------------------------------------------------------
  Sum                            8.18451793E+03  1.24536124E+03 -4.86725826E-09  3.67999999E+02
```

critic2 took 26.0 s, reading the grids included, with 16 threads (AMD EPYC).

| Element | Valence | Mean N | Hirshfeld charge (e) | Bader charge (e) |
| --- | --- | --- | --- | --- |
| Cs | 9 | 8.770 | +0.230 | +0.878 |
| Rb | 9 | 8.772 | +0.228 | +0.879 |
| Tl | 15 | 14.618 | +0.382 | +1.058 |
| Co | 17 | 16.773 | +0.227 | +1.239 |
| Cl | 7 | 7.178 | -0.178 | -0.676 |

The nominal charges are oxidation states that were assumed with the composition, and not calculated, so they need not be this structure's. Against them the mean Bader charges are Cs +0.88 for +1 (88%), Rb +0.88 for +1 (88%), Tl +1.06 for +1 (106%), Co +1.24 for +3 (41%) and Cl -0.68 for -1 (68%).

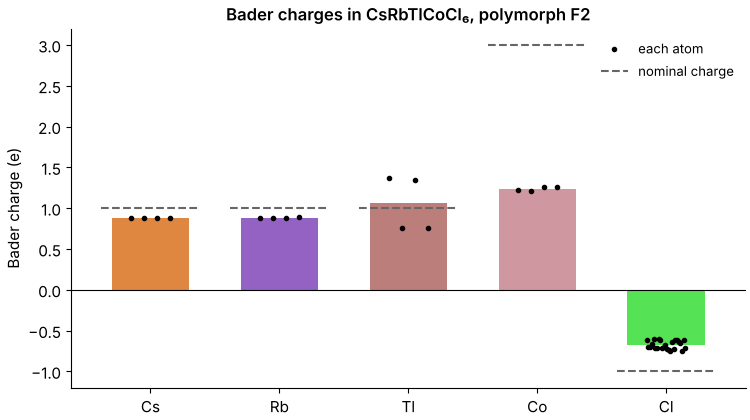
Ordering F2-20 (P1). The Bader charge of each atom (dots) and each element's mean (bars), with the assumed nominal charges (dashed).

Neighbours are pairs with no third atom in the sphere that they span, and within 1.2 times either atom's nearest distance, with each distance scaled by the two covalent radii. A contact with under a fifth of the density of the densest one between the same elements is left out, as is one whose line dips twice. Along each pair's straight line the density of all electrons was interpolated, and its least value found. That lies close to the bond critical point of an unbent bond. It is low where closed shells touch, and higher where electrons are shared. Its place divides the distance into two radii.

| Pair | Distance (Å) | In the cell | Least density (e/Å³) | First radius (Å) | Second radius (Å) |
| --- | --- | --- | --- | --- | --- |
| Co1–Cl3 | 2.240 | 1 | 0.513 | 1.01 | 1.23 |
| Co2–Cl11 | 2.242 | 1 | 0.514 | 1.01 | 1.23 |
| Co2–Cl7 | 2.254 | 1 | 0.498 | 1.01 | 1.24 |
| Co1–Cl10 | 2.256 | 1 | 0.496 | 1.02 | 1.24 |
| Co2–Cl6 | 2.256 | 1 | 0.496 | 1.02 | 1.24 |
| Co1–Cl2 | 2.263 | 1 | 0.488 | 1.02 | 1.24 |
| Co1–Cl12 | 2.273 | 1 | 0.478 | 1.00 | 1.27 |
| Co2–Cl4 | 2.277 | 1 | 0.472 | 1.00 | 1.28 |
| Co4–Cl24 | 2.344 | 1 | 0.416 | 1.05 | 1.29 |
| Co3–Cl14 | 2.371 | 1 | 0.391 | 1.04 | 1.33 |
| Co3–Cl22 | 2.381 | 1 | 0.386 | 1.05 | 1.33 |
| Co3–Cl15 | 2.383 | 1 | 0.382 | 1.05 | 1.33 |
| Co4–Cl16 | 2.405 | 1 | 0.364 | 1.06 | 1.35 |
| Co4–Cl17 | 2.430 | 1 | 0.343 | 1.07 | 1.36 |
| Co4–Cl13 | 2.431 | 1 | 0.345 | 1.07 | 1.36 |
| Co4–Cl20 | 2.494 | 1 | 0.302 | 1.10 | 1.40 |
| Co4–Cl21 | 2.550 | 1 | 0.265 | 1.12 | 1.43 |
| Co3–Cl17 | 2.551 | 1 | 0.266 | 1.12 | 1.43 |
| Co3–Cl24 | 2.561 | 1 | 0.261 | 1.13 | 1.43 |
| Co3–Cl13 | 2.566 | 1 | 0.255 | 1.13 | 1.44 |
| Tl1–Cl5 | 2.529 | 1 | 0.453 | 1.26 | 1.26 |
| Tl3–Cl18 | 2.530 | 1 | 0.449 | 1.26 | 1.26 |
| Tl1–Cl9 | 2.533 | 1 | 0.450 | 1.27 | 1.27 |
| Tl1–Cl8 | 2.536 | 1 | 0.447 | 1.27 | 1.27 |
| Tl3–Cl23 | 2.536 | 1 | 0.442 | 1.27 | 1.27 |
| Tl1–Cl1 | 2.538 | 1 | 0.445 | 1.27 | 1.27 |
| Tl3–Cl19 | 2.541 | 1 | 0.439 | 1.27 | 1.27 |
| Tl3–Cl20 | 2.670 | 1 | 0.338 | 1.31 | 1.36 |
| Tl3–Cl21 | 2.676 | 1 | 0.335 | 1.31 | 1.36 |
| Tl3–Cl16 | 2.701 | 1 | 0.317 | 1.32 | 1.38 |
| Tl1–Cl4 | 2.795 | 1 | 0.256 | 1.37 | 1.43 |
| Tl1–Cl12 | 2.848 | 1 | 0.229 | 1.40 | 1.45 |
| Tl2–Cl3 | 2.975 | 1 | 0.179 | 1.49 | 1.49 |
| Tl4–Cl2 | 3.011 | 1 | 0.168 | 1.51 | 1.51 |
| Tl4–Cl11 | 3.062 | 1 | 0.152 | 1.53 | 1.53 |
| Tl2–Cl23 | 3.089 | 1 | 0.139 | 1.58 | 1.51 |
| Tl2–Cl7 | 3.113 | 1 | 0.139 | 1.56 | 1.56 |
| Tl4–Cl10 | 3.114 | 1 | 0.137 | 1.56 | 1.56 |
| Tl4–Cl15 | 3.116 | 1 | 0.134 | 1.56 | 1.56 |
| Tl2–Cl6 | 3.125 | 1 | 0.133 | 1.56 | 1.56 |
| Tl2–Cl22 | 3.143 | 1 | 0.127 | 1.57 | 1.57 |
| Tl2–Cl14 | 3.146 | 1 | 0.125 | 1.57 | 1.57 |
| Tl4–Cl19 | 3.165 | 1 | 0.120 | 1.61 | 1.55 |
| Tl4–Cl18 | 3.165 | 1 | 0.118 | 1.61 | 1.55 |
| Co3–Co4 | 3.106 | 1 | 0.114 | 1.52 | 1.58 |
| Cs1–Cl7 | 3.334 | 1 | 0.098 | 1.70 | 1.63 |
| Cs1–Cl10 | 3.424 | 1 | 0.081 | 1.75 | 1.68 |
| Cs1–Cl16 | 3.436 | 1 | 0.076 | 1.75 | 1.68 |
| Cs4–Cl14 | 3.469 | 1 | 0.076 | 1.77 | 1.70 |
| Cs1–Cl9 | 3.489 | 1 | 0.070 | 1.78 | 1.71 |
| Cs4–Cl10 | 3.490 | 1 | 0.074 | 1.78 | 1.71 |
| Cs2–Cl5 | 3.494 | 1 | 0.073 | 1.78 | 1.71 |
| Cs3–Cl6 | 3.500 | 1 | 0.072 | 1.79 | 1.71 |
| Cs4–Cl22 | 3.509 | 1 | 0.071 | 1.79 | 1.72 |
| Cs2–Cl14 | 3.519 | 1 | 0.069 | 1.79 | 1.72 |
| Cs1–Cl8 | 3.541 | 1 | 0.062 | 1.81 | 1.74 |
| Cs4–Cl17 | 3.548 | 1 | 0.061 | 1.81 | 1.74 |
| Cs1–Cl11 | 3.557 | 1 | 0.064 | 1.81 | 1.74 |
| Cs2–Cl20 | 3.559 | 1 | 0.059 | 1.85 | 1.71 |
| Cs2–Cl1 | 3.570 | 1 | 0.063 | 1.82 | 1.75 |
| Cs3–Cl22 | 3.574 | 1 | 0.062 | 1.82 | 1.75 |
| Cs2–Cl22 | 3.581 | 1 | 0.061 | 1.83 | 1.75 |
| Cs2–Cl24 | 3.595 | 1 | 0.059 | 1.83 | 1.76 |
| Cs4–Cl15 | 3.599 | 1 | 0.060 | 1.84 | 1.76 |
| Cs4–Cl15 | 3.603 | 1 | 0.059 | 1.84 | 1.77 |
| Cs3–Cl18 | 3.609 | 1 | 0.058 | 1.84 | 1.77 |
| Cs2–Cl24 | 3.612 | 1 | 0.057 | 1.84 | 1.77 |
| Cs2–Cl17 | 3.619 | 1 | 0.057 | 1.85 | 1.77 |
| Cs2–Cl13 | 3.631 | 1 | 0.056 | 1.85 | 1.78 |
| Cs3–Cl19 | 3.635 | 1 | 0.055 | 1.85 | 1.78 |
| Cs1–Cl18 | 3.652 | 1 | 0.053 | 1.86 | 1.79 |
| Cs3–Cl23 | 3.656 | 1 | 0.053 | 1.86 | 1.79 |
| Cs3–Cl14 | 3.677 | 1 | 0.051 | 1.88 | 1.80 |
| Cs3–Cl15 | 3.678 | 1 | 0.051 | 1.88 | 1.80 |
| Cs1–Cl11 | 3.695 | 1 | 0.049 | 1.88 | 1.81 |
| Cs2–Cl3 | 3.697 | 1 | 0.047 | 1.89 | 1.81 |
| Cs1–Cl19 | 3.703 | 1 | 0.049 | 1.89 | 1.81 |
| Cs4–Cl13 | 3.703 | 1 | 0.045 | 1.89 | 1.81 |
| Cs4–Cl12 | 3.727 | 1 | 0.045 | 1.90 | 1.83 |
| Cs3–Cl23 | 3.775 | 1 | 0.043 | 1.93 | 1.85 |
| Cs2–Cl21 | 3.904 | 1 | 0.030 | 1.99 | 1.91 |
| Rb3–Cl2 | 3.180 | 1 | 0.096 | 1.56 | 1.62 |
| Rb3–Cl24 | 3.191 | 1 | 0.089 | 1.56 | 1.63 |
| Rb2–Cl5 | 3.224 | 1 | 0.088 | 1.58 | 1.64 |
| Rb2–Cl7 | 3.226 | 1 | 0.087 | 1.58 | 1.65 |
| Rb1–Cl2 | 3.256 | 1 | 0.082 | 1.60 | 1.66 |
| Rb1–Cl9 | 3.265 | 1 | 0.081 | 1.60 | 1.67 |
| Rb2–Cl1 | 3.282 | 1 | 0.079 | 1.61 | 1.67 |
| Rb1–Cl8 | 3.290 | 1 | 0.077 | 1.61 | 1.68 |
| Rb4–Cl9 | 3.311 | 1 | 0.075 | 1.62 | 1.69 |
| Rb3–Cl6 | 3.313 | 1 | 0.071 | 1.62 | 1.69 |
| Rb1–Cl17 | 3.378 | 1 | 0.065 | 1.66 | 1.72 |
| Rb2–Cl4 | 3.382 | 1 | 0.062 | 1.66 | 1.72 |
| Rb3–Cl3 | 3.411 | 1 | 0.059 | 1.67 | 1.74 |
| Rb2–Cl21 | 3.417 | 1 | 0.060 | 1.67 | 1.74 |
| Rb2–Cl20 | 3.420 | 1 | 0.059 | 1.68 | 1.74 |
| Rb4–Cl8 | 3.423 | 1 | 0.060 | 1.64 | 1.78 |
| Rb1–Cl13 | 3.425 | 1 | 0.059 | 1.68 | 1.75 |
| Rb4–Cl19 | 3.427 | 1 | 0.058 | 1.68 | 1.75 |
| Rb3–Cl22 | 3.432 | 1 | 0.059 | 1.68 | 1.75 |
| Rb3–Cl14 | 3.437 | 1 | 0.058 | 1.68 | 1.75 |
| Rb1–Cl12 | 3.457 | 1 | 0.053 | 1.69 | 1.76 |
| Rb4–Cl13 | 3.483 | 1 | 0.050 | 1.71 | 1.78 |
| Rb3–Cl1 | 3.500 | 1 | 0.046 | 1.71 | 1.79 |
| Rb4–Cl16 | 3.504 | 1 | 0.049 | 1.72 | 1.79 |
| Rb3–Cl5 | 3.513 | 1 | 0.046 | 1.72 | 1.79 |
| Rb1–Cl15 | 3.515 | 1 | 0.050 | 1.69 | 1.83 |
| Rb4–Cl21 | 3.534 | 1 | 0.047 | 1.73 | 1.80 |
| Rb2–Cl24 | 3.592 | 1 | 0.040 | 1.76 | 1.83 |
| Rb4–Cl20 | 3.601 | 1 | 0.041 | 1.73 | 1.87 |
| Rb1–Cl16 | 3.641 | 1 | 0.034 | 1.78 | 1.86 |
| Rb2–Cl23 | 3.666 | 1 | 0.036 | 1.76 | 1.91 |
| Rb4–Cl16 | 3.696 | 1 | 0.034 | 1.77 | 1.92 |
| Rb4–Cl17 | 3.775 | 1 | 0.028 | 1.81 | 1.96 |
| Rb4–Cl11 | 3.819 | 1 | 0.025 | 1.83 | 1.99 |
| Rb3–Co3 | 4.060 | 1 | 0.031 | 1.91 | 2.15 |
| Cs4–Co3 | 4.238 | 1 | 0.029 | 2.08 | 2.16 |
| Cs3–Co3 | 4.281 | 1 | 0.027 | 2.10 | 2.18 |
| Cs1–Tl3 | 4.301 | 1 | 0.026 | 2.11 | 2.19 |
| Cs3–Tl2 | 4.535 | 1 | 0.014 | 2.22 | 2.31 |
| Cs1–Tl4 | 4.598 | 1 | 0.016 | 2.25 | 2.34 |
| Rb2–Tl3 | 4.335 | 1 | 0.023 | 1.99 | 2.34 |
| Rb3–Tl2 | 4.490 | 1 | 0.016 | 2.11 | 2.38 |
| Rb3–Tl2 | 4.586 | 1 | 0.011 | 2.16 | 2.43 |

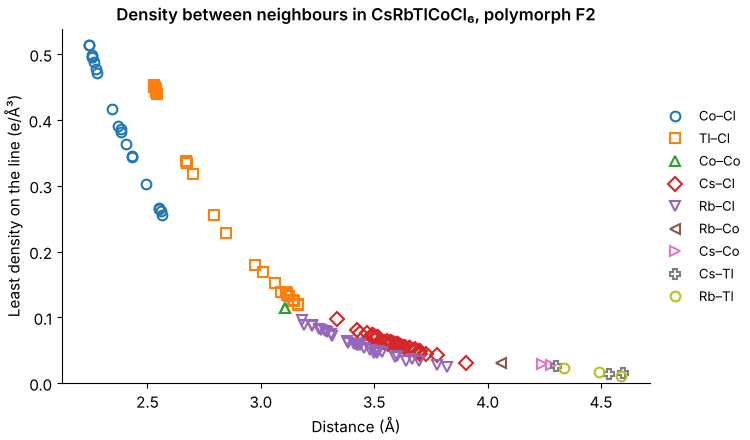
Ordering F2-20 (P1). The least electron density on the straight line between each pair of neighbours, against their distance.

This is the density in e/Å³ along the densest contact of each pair of elements, against the share of the way from the first atom to the second.

| Share | Co–Cl, 2.24 Å | Tl–Cl, 2.53 Å | Co–Co, 3.11 Å | Cs–Cl, 3.33 Å | Rb–Cl, 3.18 Å | Rb–Co, 4.06 Å | Cs–Co, 4.24 Å | Cs–Tl, 4.30 Å | Rb–Tl, 4.34 Å |
| --- | --- | --- | --- | --- | --- | --- | --- | --- | --- |
| 0.15 | 22.6 | 30 | 11.3 | 11 | 5.83 | 2.79 | 3.55 | 3.33 | 2.4 |
| 0.20 | 10.6 | 13.3 | 3.5 | 2.91 | 2.52 | 1.35 | 1.34 | 1.29 | 1.08 |
| 0.25 | 4.36 | 6.12 | 1.18 | 1.41 | 1.43 | 0.574 | 0.653 | 0.626 | 0.421 |
| 0.30 | 1.83 | 2.75 | 0.475 | 0.804 | 0.749 | 0.225 | 0.291 | 0.278 | 0.154 |
| 0.35 | 0.895 | 1.32 | 0.24 | 0.44 | 0.37 | 0.0905 | 0.125 | 0.118 | 0.0591 |
| 0.40 | 0.577 | 0.735 | 0.155 | 0.235 | 0.187 | 0.0439 | 0.0567 | 0.0531 | 0.0292 |
| 0.45 | 0.514 | 0.508 | 0.122 | 0.135 | 0.111 | 0.0318 | 0.0335 | 0.0304 | 0.0227 |
| 0.50 | 0.576 | 0.453 | 0.114 | 0.0992 | 0.0965 | 0.0331 | 0.0295 | 0.0261 | 0.0252 |
| 0.55 | 0.726 | 0.507 | 0.127 | 0.112 | 0.128 | 0.0419 | 0.0351 | 0.032 | 0.0337 |
| 0.60 | 0.957 | 0.656 | 0.164 | 0.173 | 0.21 | 0.0573 | 0.0481 | 0.0488 | 0.0504 |
| 0.65 | 1.27 | 0.906 | 0.253 | 0.305 | 0.371 | 0.0856 | 0.0721 | 0.0876 | 0.0869 |
| 0.70 | 1.65 | 1.26 | 0.493 | 0.56 | 0.662 | 0.147 | 0.124 | 0.185 | 0.178 |
| 0.75 | 2.01 | 1.68 | 1.2 | 0.996 | 1.13 | 0.316 | 0.26 | 0.472 | 0.45 |
| 0.80 | 2.8 | 2.16 | 3.54 | 1.61 | 1.74 | 0.951 | 0.766 | 1.48 | 1.42 |
| 0.85 | 8.84 | 5 | 11.5 | 2.27 | 2.46 | 3.87 | 3.18 | 5.59 | 5.41 |

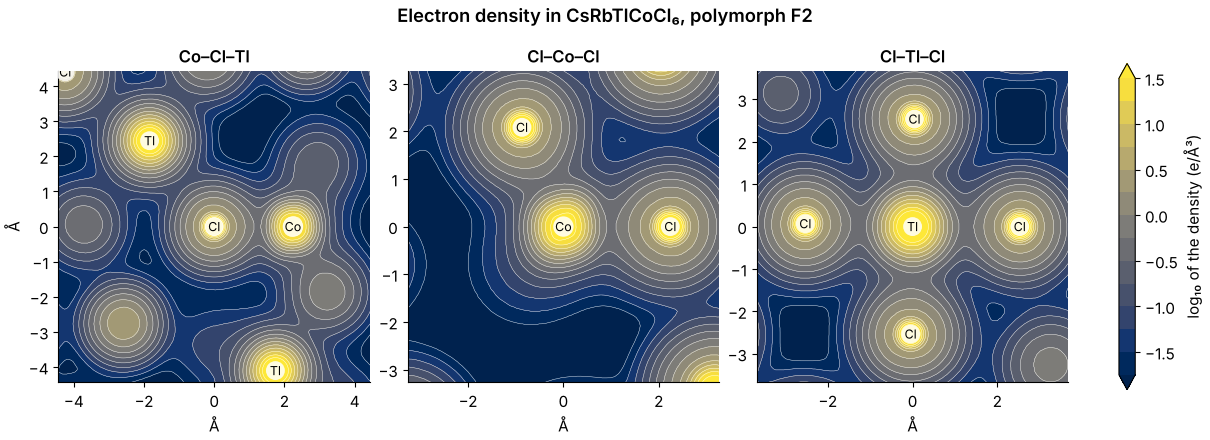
Ordering F2-20 (P1). The density of all electrons in planes through Co–Cl–Tl, Cl–Co–Cl and Cl–Tl–Cl, with contours a quarter of a decade apart. Atoms within 0.35 Å of a plane are labelled.

The electron localisation function, ELF, is near 1 where electrons pair, 0.5 in a uniform gas, and near 0 between closed shells. It was found from the smooth valence orbitals, as the mean of the two spins', on a grid of 48×80×84 points, so it is only qualitative near a nucleus, and means nothing inside the cores. These are its values along the same lines.

| Share | Co–Cl | Tl–Cl | Co–Co | Cs–Cl | Rb–Cl | Rb–Co | Cs–Co | Cs–Tl | Rb–Tl |
| --- | --- | --- | --- | --- | --- | --- | --- | --- | --- |
| 0.25 | 0.38 | 0.15 | 0.43 | 0.90 | 0.89 | 0.83 | 0.88 | 0.88 | 0.80 |
| 0.30 | 0.22 | 0.22 | 0.28 | 0.89 | 0.85 | 0.61 | 0.78 | 0.79 | 0.50 |
| 0.35 | 0.12 | 0.30 | 0.15 | 0.81 | 0.68 | 0.17 | 0.45 | 0.48 | 0.10 |
| 0.40 | 0.10 | 0.30 | 0.10 | 0.56 | 0.30 | 0.02 | 0.08 | 0.09 | 0.01 |
| 0.45 | 0.23 | 0.25 | 0.08 | 0.16 | 0.06 | 0.01 | 0.02 | 0.02 | 0.01 |
| 0.50 | 0.48 | 0.30 | 0.07 | 0.05 | 0.04 | 0.02 | 0.01 | 0.01 | 0.01 |
| 0.55 | 0.72 | 0.50 | 0.08 | 0.11 | 0.21 | 0.03 | 0.02 | 0.02 | 0.02 |
| 0.60 | 0.83 | 0.71 | 0.11 | 0.43 | 0.60 | 0.05 | 0.04 | 0.05 | 0.04 |
| 0.65 | 0.86 | 0.81 | 0.16 | 0.74 | 0.81 | 0.07 | 0.07 | 0.11 | 0.10 |
| 0.70 | 0.85 | 0.83 | 0.28 | 0.85 | 0.88 | 0.13 | 0.12 | 0.19 | 0.17 |
| 0.75 | 0.80 | 0.80 | 0.43 | 0.89 | 0.89 | 0.24 | 0.22 | 0.31 | 0.29 |

| Pair | Mean ELF where the density is least |
| --- | --- |
| Co–Cl | 0.17 |
| Tl–Cl | 0.17 |
| Co–Co | 0.07 |
| Cs–Cl | 0.03 |
| Rb–Cl | 0.03 |
| Rb–Co | 0.01 |
| Cs–Co | 0.01 |
| Cs–Tl | 0.01 |
| Rb–Tl | 0.01 |

Its maxima above 0.6 that lie over 0.45 Å from every nucleus mark bonding pairs, lone pairs, or the closed outer shell of an anion or a cation. One this close to a heavy atom can lie inside its core. In a void with almost no density the function is unreliable. Those over 0.5 Å beyond the nearest atom's covalent radius aren't listed. This is the highest beside each site.

| Nearest site | ELF | Fractional position | Distance (Å) | Next nearest | Its distance (Å) |
| --- | --- | --- | --- | --- | --- |
| Cs4 | 0.91 | 0.208 0.950 0.690 | 0.89 | Cl22 | 2.81 |
| Cs1 | 0.91 | 0.354 0.588 0.250 | 0.91 | Cl7 | 2.86 |
| Cs3 | 0.91 | 0.854 0.100 0.464 | 0.90 | Cl14 | 2.87 |
| Cs2 | 0.91 | 0.083 0.112 0.857 | 0.89 | Cl17 | 2.94 |
| Cl4 | 0.90 | 0.083 0.350 0.179 | 0.78 | Rb2 | 2.66 |
| Cl20 | 0.90 | 0.125 0.025 0.107 | 0.80 | Rb4 | 2.86 |
| Cl21 | 0.90 | 0.771 0.025 0.119 | 0.80 | Rb4 | 2.81 |
| Cl9 | 0.90 | 0.312 0.625 0.024 | 0.77 | Rb1 | 2.55 |
| Cl5 | 0.90 | 0.688 0.400 0.964 | 0.77 | Rb2 | 2.62 |
| Cl16 | 0.90 | 0.354 0.812 0.107 | 0.81 | Co4 | 2.81 |
| Cl8 | 0.90 | 0.750 0.650 0.107 | 0.80 | Rb4 | 2.72 |
| Cl12 | 0.90 | 0.958 0.675 0.821 | 0.75 | Co1 | 2.70 |
| Cl1 | 0.90 | 0.354 0.400 0.964 | 0.82 | Rb2 | 2.54 |
| Cl19 | 0.90 | 0.000 0.862 0.286 | 0.76 | Rb4 | 2.70 |
| Cl23 | 0.90 | 0.312 0.162 0.310 | 0.79 | Tl3 | 2.72 |
| Cl17 | 0.90 | 0.250 0.975 0.881 | 0.81 | Co4 | 2.72 |
| Cl3 | 0.90 | 0.146 0.375 0.738 | 0.80 | Co1 | 2.58 |
| Cl13 | 0.90 | 0.792 0.875 0.881 | 0.81 | Rb1 | 2.70 |
| Cl11 | 0.90 | 0.854 0.638 0.262 | 0.79 | Co2 | 2.69 |
| Rb2 | 0.90 | 0.438 0.350 0.107 | 0.77 | Cl1 | 2.98 |
| Cl18 | 0.90 | 0.646 0.888 0.345 | 0.75 | Tl3 | 2.78 |
| Rb1 | 0.90 | 0.583 0.650 0.881 | 0.77 | Cl2 | 3.00 |
| Cl24 | 0.90 | 0.667 0.188 0.893 | 0.82 | Co4 | 2.74 |
| Rb4 | 0.90 | 0.958 0.812 0.048 | 0.77 | Cl13 | 3.02 |
| Cl10 | 0.90 | 0.229 0.650 0.500 | 0.77 | Co1 | 2.61 |
| Rb3 | 0.90 | 0.708 0.400 0.690 | 0.75 | Cl2 | 2.70 |
| Cl6 | 0.90 | 0.792 0.362 0.512 | 0.80 | Rb3 | 2.56 |
| Cl2 | 0.90 | 0.542 0.600 0.738 | 0.81 | Rb1 | 2.49 |
| Cl7 | 0.90 | 0.479 0.375 0.262 | 0.79 | Rb2 | 2.45 |
| Cl14 | 0.89 | 0.979 0.125 0.702 | 0.79 | Co3 | 2.66 |
| Cl15 | 0.89 | 0.667 0.838 0.690 | 0.82 | Rb1 | 2.74 |
| Cl22 | 0.89 | 0.333 0.112 0.679 | 0.77 | Co3 | 2.75 |

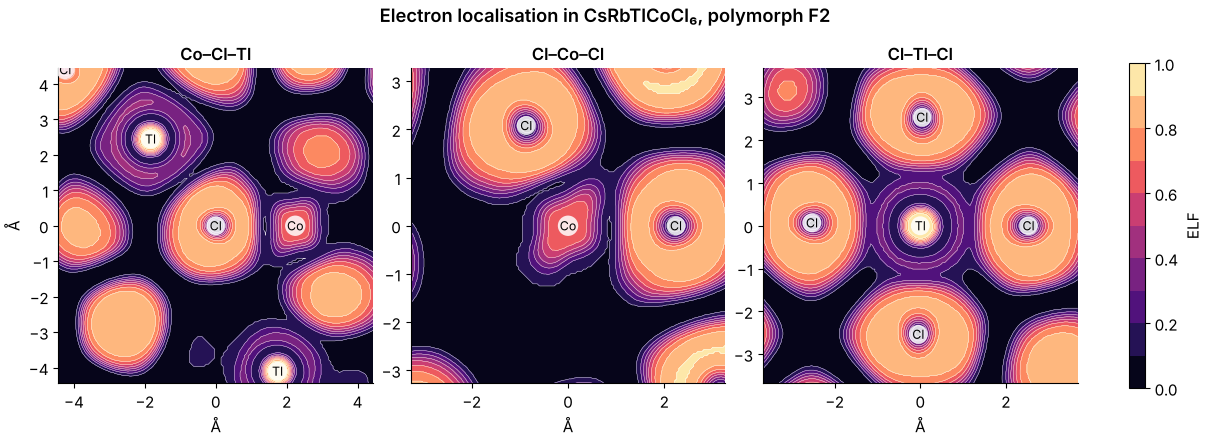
Ordering F2-20 (P1). The electron localisation function of the valence electrons in planes through Co–Cl–Tl, Cl–Co–Cl and Cl–Tl–Cl. Atoms within 0.35 Å of a plane are labelled, and values inside their cores mean nothing. Any specks or ragged edges where the density is low are numerical noise.

VASP averages an electron's electrostatic energy in the smooth density over a small sphere round each nucleus. Between atoms of one element, a lower energy tends to bind the core electrons more tightly. It isn't a core level, which also feels exchange and correlation, and the true shape of the atom's own shells inside its sphere. So calculated core levels can split by more or less. These are VASP's values in eV, with the atoms in order of atomic number.

```
 average (electrostatic) potential at core
       1-151.4454       2-151.6678       3-151.5567       4-151.9122       5-151.4592
       6-151.5403       7-151.5617       8-151.4403       9-151.4814      10-151.5788
      11-151.4856      12-151.9151      13-151.6507      14-151.2541      15-151.3344
      16-152.1171      17-151.5989      18-151.9670      19-151.9472      20-152.0484
      21-152.0323      22-151.2549      23-152.0646      24-151.7466      25 -94.7499
      26 -94.7012      27 -94.7858      28 -95.0380      29 -58.6636      30 -58.7335
      31 -58.7056      32 -58.9720      33 -75.8351      34 -75.7707      35 -76.2342
      36 -76.0406      37 -57.5374      38 -56.5864      39 -57.9166      40 -56.6328
```

| Site | Energy at the core (eV) | Below the element's mean (eV) | Madelung potential of the Bader charges (V) | Of the nominal charges (V) |
| --- | --- | --- | --- | --- |
| Cs1 | -75.835 | -0.14 | -6.30 | -9.10 |
| Cs2 | -75.771 | -0.20 | -6.42 | -6.24 |
| Cs3 | -76.234 | +0.26 | -5.65 | -7.43 |
| Cs4 | -76.041 | +0.07 | -6.01 | -4.85 |
| Rb1 | -58.664 | -0.11 | -6.69 | -7.95 |
| Rb2 | -58.733 | -0.04 | -6.51 | -10.30 |
| Rb3 | -58.706 | -0.06 | -7.00 | -6.20 |
| Rb4 | -58.972 | +0.20 | -6.36 | -10.05 |
| Tl1 | -57.537 | +0.37 | -11.46 | -14.45 |
| Tl2 | -56.586 | -0.58 | -6.45 | -6.89 |
| Tl3 | -57.917 | +0.75 | -10.20 | -13.30 |
| Tl4 | -56.633 | -0.54 | -6.41 | -8.11 |
| Co1 | -94.750 | -0.07 | -11.37 | -21.28 |
| Co2 | -94.701 | -0.12 | -11.30 | -22.60 |
| Co3 | -94.786 | -0.03 | -11.51 | -17.83 |
| Co4 | -95.038 | +0.22 | -10.53 | -20.24 |
| Cl1 | -151.445 | -0.22 | +4.62 | +4.46 |
| Cl2 | -151.668 | 0.00 | +6.33 | +12.82 |
| Cl3 | -151.557 | -0.11 | +5.80 | +12.31 |
| Cl4 | -151.912 | +0.24 | +6.14 | +8.45 |
| Cl5 | -151.459 | -0.21 | +4.55 | +4.01 |
| Cl6 | -151.540 | -0.13 | +6.14 | +12.71 |
| Cl7 | -151.562 | -0.11 | +6.44 | +11.26 |
| Cl8 | -151.440 | -0.23 | +4.67 | +3.14 |
| Cl9 | -151.481 | -0.19 | +4.73 | +3.01 |
| Cl10 | -151.579 | -0.09 | +6.21 | +12.21 |
| Cl11 | -151.486 | -0.18 | +5.98 | +9.87 |
| Cl12 | -151.915 | +0.25 | +6.22 | +10.42 |
| Cl13 | -151.651 | -0.02 | +6.78 | +14.93 |
| Cl14 | -151.254 | -0.42 | +6.00 | +12.81 |
| Cl15 | -151.334 | -0.33 | +6.42 | +12.74 |
| Cl16 | -152.117 | +0.45 | +6.37 | +7.98 |
| Cl17 | -151.599 | -0.07 | +6.79 | +15.10 |
| Cl18 | -151.967 | +0.30 | +5.37 | +4.15 |
| Cl19 | -151.947 | +0.28 | +5.38 | +3.66 |
| Cl20 | -152.048 | +0.38 | +6.36 | +8.28 |
| Cl21 | -152.032 | +0.36 | +6.36 | +7.94 |
| Cl22 | -151.255 | -0.41 | +6.23 | +13.10 |
| Cl23 | -152.065 | +0.40 | +5.70 | +5.28 |
| Cl24 | -151.747 | +0.08 | +6.76 | +14.72 |

The Madelung potentials are Ewald sums over point charges at the other nuclei. A higher one binds electrons more tightly, but it leaves out the atom's own charge and the shapes of its neighbours, so it need not follow small shifts. Their energy, E = ½ Σ qV, is -2.95 eV per atom with the Bader charges and -7.20 with the nominal ones.

### Ordering F2-1 (P1)

The cell has 40 atoms, and these vectors in Å, which fix the axes x, y and z and all fractional coordinates: a₁ = (7.1894, 0.0000, 0.0000); a₂ = (0.1416, 12.9852, 0.0000); a₃ = (3.3472, 1.5310, 12.9408). The density is that of r²SCAN+rVV10 in VASP at 600 eV, on a 3×2×2 mesh of k-points, and is tabulated on a grid of 120×240×240 points. A Hubbard U − J of 2.2 eV on the d shell of Co is added, as calculated in VASP for this composition, chosen within the range tried to match HSE06's moment, and the structure is kept as it was relaxed, without a U and with the relaxation's own spins. The spins are in the lowest collinear order that was found for a cell of 40 atoms, with opposed sublattices.

```
       N       E                     dE             d eps       ncg     rms          rms(c)
DAV:   1     0.529307783465E+04    0.52931E+04   -0.17721E+05 12840   0.207E+03
DAV:   2     0.649641561776E+03   -0.46434E+04   -0.44232E+04 11190   0.826E+02
DAV:   3    -0.511826950546E+03   -0.11615E+04   -0.10976E+04 13920   0.439E+02
DAV:   4    -0.727331578888E+03   -0.21550E+03   -0.21125E+03 14400   0.220E+02
DAV:   5    -0.758383956753E+03   -0.31052E+02   -0.30595E+02 14310   0.862E+01
DAV:   6    -0.764731669723E+03   -0.63477E+01   -0.62502E+01 14400   0.389E+01    0.663E+02
DAV:   7    -0.627915124155E+03    0.13682E+03   -0.30061E+02 13005   0.200E+02    0.405E+01
DAV:   8    -0.630032865751E+03   -0.21177E+01   -0.61990E+01 13755   0.155E+02    0.310E+01
DAV:   9    -0.630649974810E+03   -0.61711E+00   -0.12176E+01 13950   0.662E+01    0.963E+01
DAV:  10    -0.629868589710E+03    0.78139E+00   -0.35675E+00 13800   0.364E+01    0.994E+01
DAV:  11    -0.630635601058E+03   -0.76701E+00   -0.29799E+00 14175   0.204E+01    0.959E+01
DAV:  12    -0.631233283645E+03   -0.59768E+00   -0.62697E-01 14400   0.725E+00    0.896E+01
DAV:  13    -0.631883000886E+03   -0.64972E+00   -0.16209E+00 14295   0.233E+01    0.304E+01
DAV:  14    -0.631864597445E+03    0.18403E-01   -0.94287E-01 14160   0.901E+00    0.133E+01
DAV:  15    -0.631998129695E+03   -0.13353E+00   -0.12120E-01 13785   0.310E+00    0.109E+01
DAV:  16    -0.632129204752E+03   -0.13108E+00   -0.14661E+00 13860   0.170E+01    0.873E+01
DAV:  17    -0.632225674294E+03   -0.96470E-01   -0.38398E-01 12930   0.279E+00    0.828E+01
DAV:  18    -0.632255262642E+03   -0.29588E-01   -0.64270E-02 14400   0.156E+00    0.864E+01
DAV:  19    -0.632252797156E+03    0.24655E-02   -0.61197E-02 13980   0.341E+00    0.648E+01
DAV:  20    -0.632282203712E+03   -0.29407E-01   -0.24468E-01 14040   0.454E+00    0.210E+01
DAV:  21    -0.632340843464E+03   -0.58640E-01   -0.40550E-01 14025   0.104E+01    0.208E+01
DAV:  22    -0.632305649519E+03    0.35194E-01   -0.23374E-01 14310   0.719E+00    0.288E+01
DAV:  23    -0.632371102012E+03   -0.65452E-01   -0.71838E-02 14400   0.382E+00    0.210E+01
DAV:  24    -0.632409223224E+03   -0.38121E-01   -0.57299E-02 13845   0.488E+00    0.695E+00
DAV:  25    -0.632415011480E+03   -0.57883E-02   -0.59787E-02 14400   0.326E+00    0.107E+01
DAV:  26    -0.632416283134E+03   -0.12717E-02   -0.21794E-02 14400   0.758E-01    0.119E+01
DAV:  27    -0.632410896522E+03    0.53866E-02   -0.10661E-02 13995   0.259E+00    0.773E+00
DAV:  28    -0.632407609434E+03    0.32871E-02   -0.18697E-02 14295   0.192E+00    0.278E+00
DAV:  29    -0.632408301456E+03   -0.69202E-03   -0.54568E-03 13800   0.306E-01    0.225E+00
DAV:  30    -0.632407269571E+03    0.10319E-02   -0.58082E-03 14310   0.960E-01    0.542E+00
DAV:  31    -0.632408716216E+03   -0.14466E-02   -0.46535E-03 14265   0.154E+00    0.413E+00
DAV:  32    -0.632409730622E+03   -0.10144E-02   -0.58983E-03 13650   0.143E+00    0.602E-01
DAV:  33    -0.632410170494E+03   -0.43987E-03   -0.18567E-03 13710   0.312E-01    0.110E+00
DAV:  34    -0.632410330552E+03   -0.16006E-03   -0.30975E-04 10260   0.253E-01    0.158E+00
DAV:  35    -0.632410697173E+03   -0.36662E-03   -0.90702E-04 12690   0.482E-01    0.284E+00
DAV:  36    -0.632411287643E+03   -0.59047E-03   -0.14120E-03 13515   0.680E-01    0.126E+00
DAV:  37    -0.632411637473E+03   -0.34983E-03   -0.64181E-04 10650   0.300E-01    0.688E-01
DAV:  38    -0.632411875949E+03   -0.23848E-03   -0.26966E-04  9765   0.234E-01    0.531E-01
DAV:  39    -0.632412251435E+03   -0.37549E-03   -0.39359E-04  9330   0.331E-01    0.200E-01
DAV:  40    -0.632412575577E+03   -0.32414E-03   -0.41792E-04 10170   0.319E-01    0.516E-01
DAV:  41    -0.632412931645E+03   -0.35607E-03   -0.47832E-04 10395   0.349E-01    0.684E-01
DAV:  42    -0.632413183826E+03   -0.25218E-03   -0.26401E-04  8670   0.259E-01    0.613E-01
DAV:  43    -0.632413504567E+03   -0.32074E-03   -0.48379E-04  9465   0.320E-01    0.274E-01
DAV:  44    -0.632413904475E+03   -0.39991E-03   -0.87510E-04 11190   0.449E-01    0.391E-01
DAV:  45    -0.632414267762E+03   -0.36329E-03   -0.69930E-04 10590   0.400E-01    0.367E-01
DAV:  46    -0.632414592590E+03   -0.32483E-03   -0.61637E-04 10215   0.378E-01    0.602E-01
DAV:  47    -0.632414770219E+03   -0.17763E-03   -0.17508E-04  8085   0.181E-01    0.555E-01
DAV:  48    -0.632415114500E+03   -0.34428E-03   -0.70372E-04  9960   0.362E-01    0.351E-01
DAV:  49    -0.632415472089E+03   -0.35759E-03   -0.81428E-04 11280   0.358E-01    0.226E-01
DAV:  50    -0.632415553037E+03   -0.80947E-04   -0.57110E-05  6930   0.757E-02    0.229E-01
DAV:  51    -0.632415854937E+03   -0.30190E-03   -0.53925E-04  9030   0.309E-01    0.473E-01
DAV:  52    -0.632415959392E+03   -0.10445E-03   -0.92235E-05  7890   0.131E-01    0.277E-01
DAV:  53    -0.632416026538E+03   -0.67146E-04   -0.61372E-05  6495   0.875E-02    0.228E-01
DAV:  54    -0.632416473022E+03   -0.44648E-03   -0.11971E-03 10005   0.446E-01    0.143E-01
DAV:  55    -0.632416944082E+03   -0.47106E-03   -0.12814E-03 11565   0.457E-01    0.185E-01
DAV:  56    -0.632417198558E+03   -0.25448E-03   -0.30034E-04  8250   0.219E-01    0.191E-01
DAV:  57    -0.632416909160E+03    0.28940E-03   -0.40168E-04  9015   0.283E-01    0.218E-01
DAV:  58    -0.632416858760E+03    0.50400E-04   -0.43854E-05  6375   0.721E-02    0.245E-01
DAV:  59    -0.632417279989E+03   -0.42123E-03   -0.79174E-04  9390   0.401E-01    0.281E-01
DAV:  60    -0.632418222157E+03   -0.94217E-03   -0.16329E-02 11820   0.172E+00    0.353E-01
DAV:  61    -0.632419153148E+03   -0.93099E-03   -0.11302E-03 12105   0.141E-01    0.331E-01
DAV:  62    -0.632419686389E+03   -0.53324E-03   -0.17516E-03 11025   0.580E-01    0.357E-01
DAV:  63    -0.632419459550E+03    0.22684E-03   -0.48917E-04 10305   0.312E-01    0.306E-01
DAV:  64    -0.632419067497E+03    0.39205E-03   -0.64497E-04  9840   0.339E-01    0.313E-01
DAV:  65    -0.632419027736E+03    0.39760E-04   -0.67567E-05  6540   0.876E-02    0.331E-01
DAV:  66    -0.632419455338E+03   -0.42760E-03   -0.85436E-04  9735   0.419E-01    0.376E-01
DAV:  67    -0.632420378341E+03   -0.92300E-03   -0.13592E-02 11895   0.158E+00    0.523E-01
DAV:  68    -0.632421366159E+03   -0.98782E-03   -0.17277E-03 12180   0.387E-01    0.537E-01
DAV:  69    -0.632421244570E+03    0.12159E-03   -0.26895E-04  9795   0.218E-01    0.508E-01
DAV:  70    -0.632421774429E+03   -0.52986E-03   -0.16892E-03 10860   0.606E-01    0.393E-01
DAV:  71    -0.632421893443E+03   -0.11901E-03   -0.18473E-04  9270   0.120E-01    0.335E-01
DAV:  72    -0.632421516302E+03    0.37714E-03   -0.56542E-04  9690   0.362E-01    0.326E-01
DAV:  73    -0.632422080048E+03   -0.56375E-03   -0.16366E-03 10455   0.612E-01    0.327E-01
DAV:  74    -0.632422462591E+03   -0.38254E-03   -0.13590E-03 11340   0.478E-01    0.223E-01
DAV:  75    -0.632423068072E+03   -0.60548E-03   -0.81082E-03 11760   0.132E+00    0.241E-01
DAV:  76    -0.632423469815E+03   -0.40174E-03   -0.72332E-04 11880   0.205E-01    0.253E-01
DAV:  77    -0.632423803155E+03   -0.33334E-03   -0.76436E-04  9975   0.419E-01    0.291E-01
DAV:  78    -0.632423262109E+03    0.54105E-03   -0.14586E-03 10470   0.646E-01    0.293E-01
DAV:  79    -0.632423669252E+03   -0.40714E-03   -0.49993E-04  9315   0.334E-01    0.285E-01
DAV:  80    -0.632423730750E+03   -0.61499E-04   -0.78269E-05  6885   0.111E-01    0.318E-01
DAV:  81    -0.632424106318E+03   -0.37557E-03   -0.98332E-04  9975   0.435E-01    0.311E-01
DAV:  82    -0.632424509674E+03   -0.40336E-03   -0.12531E-02 12090   0.163E+00    0.307E-01
DAV:  83    -0.632424935149E+03   -0.42548E-03   -0.15835E-03 12120   0.549E-01    0.239E-01
DAV:  84    -0.632425345883E+03   -0.41073E-03   -0.13336E-03 10680   0.576E-01    0.215E-01
DAV:  85    -0.632425514029E+03   -0.16815E-03   -0.69775E-04 10110   0.314E-01    0.224E-01
DAV:  86    -0.632425753591E+03   -0.23956E-03   -0.22298E-03 11520   0.686E-01    0.208E-01
DAV:  87    -0.632425901389E+03   -0.14780E-03   -0.20891E-03 12000   0.622E-01    0.142E-01
DAV:  88    -0.632425708380E+03    0.19301E-03   -0.10405E-03 10110   0.475E-01    0.149E-01
DAV:  89    -0.632425783291E+03   -0.74911E-04   -0.73358E-05  8040   0.543E-02    0.150E-01
DAV:  90    -0.632425787670E+03   -0.43789E-05   -0.81297E-06  5115   0.283E-02
   1 F= -.63242579E+03 E0= -.63242579E+03  d E =-.221408E-66  mag=     6.0001
```

This is critic2's table, with the atoms in order of atomic number. Volumes are in bohr³, each of 0.14818 Å³. The last column has the valence electrons in each basin, and the columns cp, ncp and mult, which label the sites, aren't used. Nor are Pop and Lap, the sums of the whole density and its Laplacian, which the cusps spoil.

```
* Integrated atomic properties
# Integrable properties 1 to 4
# Id   cp   ncp   Name  Z   mult     Volume            Pop             Lap          electrons
  1    1    1      Cl   17  --   2.12702456E+02  1.75644005E+01  7.79771319E-02  7.60593343E+00
  2    2    2      Cl   17  --   2.43060904E+02  1.83585657E+01  1.05033129E+00  7.70567265E+00
  3    3    3      Cl   17  --   2.33759068E+02  1.80187488E+01  4.02007174E-01  7.69450988E+00
  4    4    4      Cl   17  --   2.51779114E+02  1.76858222E+01  6.59855752E-02  7.66336084E+00
  5    5    5      Cl   17  --   2.22268964E+02  1.75899282E+01 -6.48213127E-02  7.60295231E+00
  6    6    6      Cl   17  --   2.52620140E+02  1.75342885E+01 -1.77099785E+00  7.71788638E+00
  7    7    7      Cl   17  --   2.47159326E+02  1.73873737E+01  1.65507632E-01  7.71544636E+00
  8    8    8      Cl   17  --   2.11961508E+02  1.86845526E+01 -3.56545976E-01  7.61016683E+00
  9    9    9      Cl   17  --   2.21711878E+02  1.74772103E+01  2.28135920E-01  7.61139558E+00
  10   10   10     Cl   17  --   2.49372510E+02  1.74894717E+01 -1.57917013E+00  7.71172520E+00
  11   11   11     Cl   17  --   2.35762162E+02  1.73937589E+01 -6.55714181E-01  7.70658397E+00
  12   12   12     Cl   17  --   2.36789671E+02  1.74821603E+01 -2.78470487E-01  7.67716421E+00
  13   13   13     Cl   17  --   1.99978539E+02  1.81140106E+01 -1.53578927E+00  7.72499944E+00
  14   14   14     Cl   17  --   2.02306645E+02  1.77116674E+01  3.10745824E+00  7.74359361E+00
  15   15   15     Cl   17  --   2.24312092E+02  1.90438252E+01 -3.16976298E-01  7.75600681E+00
  16   16   16     Cl   17  --   1.84541180E+02  1.74175401E+01  4.22987175E-01  7.65737910E+00
  17   17   17     Cl   17  --   2.02189432E+02  1.75149784E+01  1.26764652E+00  7.72664479E+00
  18   18   18     Cl   17  --   2.24365391E+02  1.84611109E+01  3.45020895E-02  7.61303343E+00
  19   19   19     Cl   17  --   2.16004479E+02  1.73870458E+01 -5.56387687E-01  7.61547409E+00
  20   20   20     Cl   17  --   2.15273506E+02  1.75019557E+01 -4.28179679E-01  7.64059507E+00
  21   21   21     Cl   17  --   2.21408690E+02  1.73779104E+01 -2.40771866E+00  7.63980179E+00
  22   22   22     Cl   17  --   2.09370779E+02  1.75362238E+01 -4.49729984E-01  7.74951694E+00
  23   23   23     Cl   17  --   2.42483978E+02  1.74159228E+01  1.02008149E+00  7.62214229E+00
  24   24   24     Cl   17  --   1.82148208E+02  1.73598129E+01 -2.76078336E-01  7.70776883E+00
  25   25   25     Co   27  --   8.57781611E+01  2.47595223E+01 -9.11521900E-01  1.57812978E+01
  26   26   26     Co   27  --   8.62902835E+01  2.50053116E+01  5.21818034E-02  1.57795009E+01
  27   27   27     Co   27  --   7.08615789E+01  2.53356815E+01  8.79311221E-01  1.57365880E+01
  28   28   28     Co   27  --   6.86435775E+01  2.90869683E+01  2.83145692E-01  1.57403102E+01
  29   29   29     Rb   37  --   1.95463543E+02  3.50958855E+01 -3.99103407E-01  8.12219691E+00
  30   30   30     Rb   37  --   1.92791636E+02  3.55869902E+01  9.20769171E-01  8.12268775E+00
  31   31   31     Rb   37  --   1.99044737E+02  3.51257386E+01 -1.96981078E-01  8.11804320E+00
  32   32   32     Rb   37  --   1.88684505E+02  3.49263949E+01 -4.33456590E-01  8.12671283E+00
  33   33   33     Cs   55  --   2.46354144E+02  5.22700431E+01 -6.36840569E-01  8.12721213E+00
  34   34   34     Cs   55  --   2.77609465E+02  5.55972611E+01  7.02595196E-01  8.11802153E+00
  35   35   35     Cs   55  --   2.49010896E+02  5.25735350E+01 -7.16304017E-01  8.12445653E+00
  36   36   36     Cs   55  --   2.71046370E+02  5.27832513E+01  4.62511844E-01  8.12015136E+00
  37   37   37     Tl   81  --   1.22671770E+02  7.87264138E+01  2.70007876E-01  1.36303229E+01
  38   38   38     Tl   81  --   2.15841248E+02  7.57727680E+01  2.80353818E-01  1.42422372E+01
  39   39   39     Tl   81  --   1.20649294E+02  7.68550434E+01  3.60326400E-01  1.36554198E+01
  40   40   40     Tl   81  --   2.18549930E+02  8.31037811E+01  1.91696415E+00  1.42350871E+01
------------------------------------------------------------------------------------------------
  Sum                            8.15262176E+03  1.19811288E+03 -8.02669042E-11  3.68000000E+02
```

critic2 took 30.8 s, reading the grids included, with 16 threads (Intel(R) Xeon(R) Processor).

The basins hold 368.000 of the cell's 368 valence electrons, and fill 1208.09 of its 1208.09 Å³. An atom's charge is the valence count that the calculation gives it, less the electrons N in its basin. Its radius is that of a sphere of the basin's volume.

The moments are sums of VASP's spin density in soft-edged spheres round the atoms, as large as can be without overlapping (radii Co 1.02 Å). They miss the spin between the spheres, so they can lie below VASP's projected moments.

| Site | Atoms | Fractional position | Valence | N | Charge (e) | Volume (Å³) | Radius (Å) | Moment in a sphere (μB) |
| --- | --- | --- | --- | --- | --- | --- | --- | --- |
| Cs1 | 1 | 0.063 0.173 0.880 | 9 | 8.127 | +0.873 | 36.51 | 2.06 | 0.00 |
| Cs2 | 1 | 0.785 0.088 0.424 | 9 | 8.118 | +0.882 | 41.14 | 2.14 | 0.00 |
| Cs3 | 1 | 0.952 0.828 0.105 | 9 | 8.124 | +0.876 | 36.90 | 2.07 | 0.00 |
| Cs4 | 1 | 0.183 0.903 0.649 | 9 | 8.120 | +0.880 | 40.16 | 2.12 | 0.00 |
| Rb1 | 1 | 0.573 0.710 0.876 | 9 | 8.122 | +0.878 | 28.96 | 1.91 | 0.00 |
| Rb2 | 1 | 0.347 0.647 0.292 | 9 | 8.123 | +0.877 | 28.57 | 1.90 | 0.00 |
| Rb3 | 1 | 0.437 0.299 0.121 | 9 | 8.118 | +0.882 | 29.50 | 1.92 | 0.00 |
| Rb4 | 1 | 0.652 0.347 0.706 | 9 | 8.127 | +0.873 | 27.96 | 1.88 | 0.00 |
| Tl1 | 1 | 0.003 0.499 0.000 | 15 | 13.630 | +1.370 | 18.18 | 1.63 | 0.00 |
| Tl2 | 1 | 0.232 0.281 0.515 | 15 | 14.242 | +0.758 | 31.98 | 1.97 | 0.00 |
| Tl3 | 1 | 0.378 0.971 0.251 | 15 | 13.655 | +1.345 | 17.88 | 1.62 | 0.00 |
| Tl4 | 1 | 0.776 0.717 0.505 | 15 | 14.235 | +0.765 | 32.39 | 1.98 | 0.00 |
| Co1 | 1 | 0.221 0.573 0.687 | 17 | 15.781 | +1.219 | 12.71 | 1.45 | +2.58 |
| Co2 | 1 | 0.786 0.435 0.314 | 17 | 15.780 | +1.220 | 12.79 | 1.45 | -2.59 |
| Co3 | 1 | 0.631 0.033 0.752 | 17 | 15.737 | +1.263 | 10.50 | 1.36 | +2.64 |
| Co4 | 1 | 0.508 0.001 0.991 | 17 | 15.740 | +1.260 | 10.17 | 1.34 | +2.63 |
| Cl1 | 1 | 0.290 0.396 0.918 | 7 | 7.606 | -0.606 | 31.52 | 1.96 | 0.00 |
| Cl2 | 1 | 0.534 0.583 0.688 | 7 | 7.706 | -0.706 | 36.02 | 2.05 | +0.04 |
| Cl3 | 1 | 0.124 0.409 0.687 | 7 | 7.694 | -0.694 | 34.64 | 2.02 | +0.04 |
| Cl4 | 1 | 0.950 0.354 0.177 | 7 | 7.663 | -0.663 | 37.31 | 2.07 | -0.04 |
| Cl5 | 1 | 0.782 0.394 0.930 | 7 | 7.603 | -0.603 | 32.94 | 1.99 | 0.00 |
| Cl6 | 1 | 0.839 0.345 0.458 | 7 | 7.718 | -0.718 | 37.43 | 2.08 | -0.05 |
| Cl7 | 1 | 0.471 0.414 0.319 | 7 | 7.715 | -0.715 | 36.63 | 2.06 | -0.04 |
| Cl8 | 1 | 0.715 0.604 0.080 | 7 | 7.610 | -0.610 | 31.41 | 1.96 | 0.00 |
| Cl9 | 1 | 0.226 0.607 0.068 | 7 | 7.611 | -0.611 | 32.85 | 1.99 | 0.00 |
| Cl10 | 1 | 0.186 0.668 0.542 | 7 | 7.712 | -0.712 | 36.95 | 2.07 | +0.05 |
| Cl11 | 1 | 0.864 0.602 0.315 | 7 | 7.707 | -0.707 | 34.94 | 2.03 | -0.04 |
| Cl12 | 1 | 0.057 0.652 0.824 | 7 | 7.677 | -0.677 | 35.09 | 2.03 | +0.04 |
| Cl13 | 1 | 0.799 0.938 0.880 | 7 | 7.725 | -0.725 | 29.63 | 1.92 | +0.06 |
| Cl14 | 1 | 0.915 0.127 0.659 | 7 | 7.744 | -0.744 | 29.98 | 1.93 | +0.03 |
| Cl15 | 1 | 0.682 0.892 0.650 | 7 | 7.756 | -0.756 | 33.24 | 1.99 | +0.03 |
| Cl16 | 1 | 0.453 0.839 0.104 | 7 | 7.657 | -0.657 | 27.35 | 1.87 | +0.03 |
| Cl17 | 1 | 0.337 0.938 0.876 | 7 | 7.727 | -0.727 | 29.96 | 1.93 | +0.06 |
| Cl18 | 1 | 0.575 0.863 0.355 | 7 | 7.613 | -0.613 | 33.25 | 1.99 | 0.00 |
| Cl19 | 1 | 0.071 0.871 0.343 | 7 | 7.615 | -0.615 | 32.01 | 1.97 | 0.00 |
| Cl20 | 1 | 0.214 0.065 0.108 | 7 | 7.641 | -0.641 | 31.90 | 1.97 | +0.03 |
| Cl21 | 1 | 0.681 0.064 0.116 | 7 | 7.640 | -0.640 | 32.81 | 1.99 | +0.03 |
| Cl22 | 1 | 0.436 0.130 0.657 | 7 | 7.750 | -0.750 | 31.03 | 1.95 | +0.03 |
| Cl23 | 1 | 0.318 0.123 0.357 | 7 | 7.622 | -0.622 | 35.93 | 2.05 | 0.00 |
| Cl24 | 1 | 0.563 0.160 0.886 | 7 | 7.708 | -0.708 | 26.99 | 1.86 | +0.07 |

For an error bar the charges were found again in r²SCAN+U with lighter settings: 500 eV, a 2×1×1 mesh, a grid of 100×180×192 points and no rVV10.

```
* Integrated atomic properties
# Integrable properties 1 to 4
# Id   cp   ncp   Name  Z   mult     Volume            Pop             Lap          electrons
  1    1    1      Cl   17  --   2.12728971E+02  1.75530158E+01 -3.22287449E-01  7.60659350E+00
  2    2    2      Cl   17  --   2.42957996E+02  1.75988920E+01  5.74439251E+00  7.70719172E+00
  3    3    3      Cl   17  --   2.33259057E+02  1.73368378E+01  1.18476385E+00  7.69514932E+00
  4    4    4      Cl   17  --   2.51888928E+02  1.90998886E+01 -1.42517684E-02  7.66428671E+00
  5    5    5      Cl   17  --   2.22314377E+02  1.73946352E+01 -2.31623430E-01  7.60378258E+00
  6    6    6      Cl   17  --   2.52725068E+02  1.95287011E+01 -1.28665973E+00  7.71902422E+00
  7    7    7      Cl   17  --   2.47068079E+02  1.74281549E+01  4.63863578E-01  7.71650734E+00
  8    8    8      Cl   17  --   2.12007595E+02  1.71982228E+01  3.22531401E-01  7.61124329E+00
  9    9    9      Cl   17  --   2.21761047E+02  1.74249032E+01 -1.25184396E+00  7.61261674E+00
  10   10   10     Cl   17  --   2.49651174E+02  1.74648620E+01  2.00331741E+00  7.71394957E+00
  11   11   11     Cl   17  --   2.35218471E+02  1.71304211E+01  9.21293748E-01  7.70687118E+00
  12   12   12     Cl   17  --   2.36822170E+02  1.73194298E+01 -9.32789901E-02  7.67840534E+00
  13   13   13     Cl   17  --   2.00185796E+02  2.02458340E+01  1.67407682E+00  7.72814732E+00
  14   14   14     Cl   17  --   2.02412081E+02  1.73219742E+01 -2.58941713E+00  7.74611270E+00
  15   15   15     Cl   17  --   2.24085596E+02  1.74523937E+01 -7.11112578E-01  7.75697924E+00
  16   16   16     Cl   17  --   1.84073475E+02  1.79702889E+01 -1.59702851E+00  7.65675330E+00
  17   17   17     Cl   17  --   2.02389554E+02  1.79562675E+01 -4.35137886E+00  7.72812214E+00
  18   18   18     Cl   17  --   2.24580585E+02  1.71613972E+01  2.66698626E-01  7.61452264E+00
  19   19   19     Cl   17  --   2.16099983E+02  1.80216833E+01 -2.18514639E-01  7.61668520E+00
  20   20   20     Cl   17  --   2.15379523E+02  1.72828171E+01 -4.06457041E-01  7.64255958E+00
  21   21   21     Cl   17  --   2.21653497E+02  1.74314586E+01  4.95292698E-01  7.64126062E+00
  22   22   22     Cl   17  --   2.09550768E+02  1.72620365E+01 -9.13461031E-04  7.75085403E+00
  23   23   23     Cl   17  --   2.42235717E+02  1.74831273E+01 -1.29534633E-01  7.62216792E+00
  24   24   24     Cl   17  --   1.81739834E+02  1.77529356E+01 -4.74509202E-01  7.71073651E+00
  25   25   25     Co   27  --   8.55047648E+01  3.14203695E+01 -6.45216213E+00  1.57814302E+01
  26   26   26     Co   27  --   8.60795874E+01  2.47335605E+01 -5.96255685E-02  1.57796948E+01
  27   27   27     Co   27  --   7.06895424E+01  2.67665981E+01  2.74166641E-01  1.57322199E+01
  28   28   28     Co   27  --   6.84518839E+01  2.63699153E+01  2.64398513E+00  1.57367960E+01
  29   29   29     Rb   37  --   1.95507769E+02  3.56756482E+01  1.06302407E+00  8.12027871E+00
  30   30   30     Rb   37  --   1.92957727E+02  3.46947033E+01 -7.54031255E-02  8.12064440E+00
  31   31   31     Rb   37  --   1.99056507E+02  3.55925795E+01 -1.34633940E+00  8.11623025E+00
  32   32   32     Rb   37  --   1.88732046E+02  3.46279022E+01 -1.21608610E-01  8.12457740E+00
  33   33   33     Cs   55  --   2.46557737E+02  5.47785593E+01  2.67935079E+00  8.12546359E+00
  34   34   34     Cs   55  --   2.77782290E+02  5.16011963E+01  2.24051451E+00  8.11672484E+00
  35   35   35     Cs   55  --   2.49159138E+02  5.43218529E+01 -3.96943575E-01  8.12302874E+00
  36   36   36     Cs   55  --   2.71211483E+02  5.10818561E+01  2.16684968E+00  8.11824789E+00
  37   37   37     Tl   81  --   1.22619482E+02  8.38922255E+01 -7.14450673E-01  1.36294042E+01
  38   38   38     Tl   81  --   2.16157066E+02  7.64259032E+01 -3.00874243E-02  1.42380180E+01
  39   39   39     Tl   81  --   1.20569717E+02  8.60821499E+01  1.10343816E+00  1.36556922E+01
  40   40   40     Tl   81  --   2.18795679E+02  7.83673134E+01 -2.37212774E+00  1.42310319E+01
------------------------------------------------------------------------------------------------
  Sum                            8.15262176E+03  1.21225251E+03 -5.12287990E-11  3.68000006E+02
```

critic2 took 13.7 s, reading the grids included, with 16 threads (Intel(R) Xeon(R) Processor).

Then they were found with those settings in the hybrid HSE06, with no U.

```
       N       E                     dE             d eps       ncg     rms          rms(c)
DAV:   1    -0.192915466436E+03   -0.19292E+03   -0.53529E+00  2400   0.157E+01    0.232E+01
DAV:   2    -0.192964081637E+03   -0.48615E-01   -0.41588E-01  3210   0.614E+00    0.230E+01
DAV:   3    -0.192966332474E+03   -0.22508E-02   -0.51351E-02  3060   0.294E+00    0.181E+01
DAV:   4    -0.192966542463E+03   -0.20999E-03   -0.12792E-02  2310   0.590E-01    0.142E+01
DAV:   5    -0.192966259977E+03    0.28249E-03   -0.44106E-03  1620   0.719E-01    0.109E+01
DAV:   6    -0.192966094415E+03    0.16556E-03   -0.27272E-03  1680   0.507E-01    0.838E+00
DAV:   7    -0.192965977809E+03    0.11661E-03   -0.12348E-03  1500   0.384E-01    0.638E+00
DAV:   8    -0.192965906876E+03    0.70933E-04   -0.67249E-04  1200   0.347E-01    0.483E+00
DAV:   9    -0.192965956693E+03   -0.49817E-04   -0.11762E-03  1380   0.324E-01    0.365E+00
DAV:  10    -0.192966045767E+03   -0.89074E-04   -0.95049E-04  1350   0.303E-01    0.275E+00
DAV:  11    -0.192966102103E+03   -0.56336E-04   -0.36967E-04  1200   0.260E-01    0.208E+00
DAV:  12    -0.192966156453E+03   -0.54350E-04   -0.31964E-04  1200   0.250E-01    0.157E+00
DAV:  13    -0.192966208039E+03   -0.51586E-04   -0.28257E-04  1200   0.221E-01    0.119E+00
DAV:  14    -0.192966254149E+03   -0.46110E-04   -0.23615E-04  1200   0.212E-01
   1 F= -.19296625E+03 E0= -.19296625E+03  d E =-.185501E-24  mag=     6.0000
```

```
* Integrated atomic properties
# Integrable properties 1 to 4
# Id   cp   ncp   Name  Z   mult     Volume            Pop             Lap          electrons
  1    1    1      Cl   17  --   2.12771915E+02  1.75584183E+01 -3.39151058E-01  7.61209039E+00
  2    2    2      Cl   17  --   2.43035297E+02  1.76015424E+01  5.94117201E+00  7.70961818E+00
  3    3    3      Cl   17  --   2.33230751E+02  1.73408287E+01  1.15544696E+00  7.69881778E+00
  4    4    4      Cl   17  --   2.52007109E+02  1.91024308E+01  7.06080033E-03  7.66731273E+00
  5    5    5      Cl   17  --   2.22305262E+02  1.73998563E+01 -1.58621653E-01  7.60914095E+00
  6    6    6      Cl   17  --   2.52862620E+02  1.95317561E+01 -1.36479468E+00  7.72219698E+00
  7    7    7      Cl   17  --   2.47053709E+02  1.74297462E+01  4.76694329E-01  7.71829594E+00
  8    8    8      Cl   17  --   2.12061262E+02  1.72038287E+01  3.41851828E-01  7.61696522E+00
  9    9    9      Cl   17  --   2.21764601E+02  1.74302857E+01 -1.21527352E+00  7.61817338E+00
  10   10   10     Cl   17  --   2.49812503E+02  1.74685786E+01  1.48655860E+00  7.71749499E+00
  11   11   11     Cl   17  --   2.35123580E+02  1.71334192E+01  9.38751520E-01  7.71014752E+00
  12   12   12     Cl   17  --   2.36905173E+02  1.73221915E+01 -9.60037789E-02  7.68107014E+00
  13   13   13     Cl   17  --   2.00070559E+02  2.02453443E+01  1.65545952E+00  7.72718034E+00
  14   14   14     Cl   17  --   2.02442449E+02  1.73247447E+01 -2.47386518E+00  7.74826744E+00
  15   15   15     Cl   17  --   2.24110540E+02  1.74554396E+01 -8.36984124E-01  7.75957905E+00
  16   16   16     Cl   17  --   1.84055143E+02  1.79736786E+01 -1.63292207E+00  7.66008143E+00
  17   17   17     Cl   17  --   2.02275549E+02  1.79557162E+01 -4.27406555E+00  7.72709951E+00
  18   18   18     Cl   17  --   2.24711027E+02  1.71674269E+01  5.36120739E-01  7.62104716E+00
  19   19   19     Cl   17  --   2.16269563E+02  1.80278524E+01 -3.29992771E-01  7.62329185E+00
  20   20   20     Cl   17  --   2.15446278E+02  1.72868434E+01 -3.41877277E-01  7.64691320E+00
  21   21   21     Cl   17  --   2.21796529E+02  1.74358198E+01  4.19218346E-01  7.64599862E+00
  22   22   22     Cl   17  --   2.09567129E+02  1.72650468E+01 -3.09646731E-02  7.75327453E+00
  23   23   23     Cl   17  --   2.42413172E+02  1.74895825E+01 -2.40293539E-01  7.62911523E+00
  24   24   24     Cl   17  --   1.81528024E+02  1.77513565E+01 -4.38151283E-01  7.70864795E+00
  25   25   25     Co   27  --   8.59315206E+01  3.14270425E+01 -6.13620874E+00  1.57886576E+01
  26   26   26     Co   27  --   8.64901360E+01  2.47408823E+01 -7.13701993E-02  1.57864598E+01
  27   27   27     Co   27  --   7.11954069E+01  2.67731762E+01  3.02909638E-01  1.57390548E+01
  28   28   28     Co   27  --   6.89560973E+01  2.63790312E+01  2.60462523E+00  1.57449861E+01
  29   29   29     Rb   37  --   1.95894335E+02  3.56753410E+01  1.02428280E+00  8.11984342E+00
  30   30   30     Rb   37  --   1.93261060E+02  3.46945562E+01 -1.03186610E-01  8.12066029E+00
  31   31   31     Rb   37  --   1.99423765E+02  3.55922223E+01 -1.33723750E+00  8.11599917E+00
  32   32   32     Rb   37  --   1.88991378E+02  3.46278817E+01 -1.08942703E-01  8.12434924E+00
  33   33   33     Cs   55  --   2.46241397E+02  5.47756347E+01  2.51744441E+00  8.12213258E+00
  34   34   34     Cs   55  --   2.77634803E+02  5.15986290E+01  2.31355281E+00  8.11442003E+00
  35   35   35     Cs   55  --   2.48845720E+02  5.43187011E+01 -3.02492182E-01  8.11985876E+00
  36   36   36     Cs   55  --   2.71113761E+02  5.10792486E+01  1.96789035E+00  8.11550691E+00
  37   37   37     Tl   81  --   1.21887818E+02  8.38630117E+01 -8.02254726E-01  1.35999209E+01
  38   38   38     Tl   81  --   2.15331294E+02  7.64064615E+01  6.20205997E-02  1.42192693E+01
  39   39   39     Tl   81  --   1.19803086E+02  8.60506017E+01  1.22363498E+00  1.36243138E+01
  40   40   40     Tl   81  --   2.18000436E+02  7.83482452E+01 -2.34004164E+00  1.42127524E+01
------------------------------------------------------------------------------------------------
  Sum                            8.15262176E+03  1.21225240E+03 -6.97562008E-11  3.68000006E+02
```

The error bar is the root of the sum of the squares of the two changes in each element's mean. It covers the settings and the choice between these two functionals, and not the choice of how to divide space.

| Element | First run (e) | Lighter settings (e) | HSE06 (e) | ± |
| --- | --- | --- | --- | --- |
| Cs | +0.878 | +0.879 | +0.882 | 0.003 |
| Rb | +0.878 | +0.880 | +0.880 | 0.002 |
| Tl | +1.059 | +1.061 | +1.086 | 0.025 |
| Co | +1.241 | +1.242 | +1.235 | 0.008 |
| Cl | -0.676 | -0.677 | -0.680 | 0.004 |

Hirshfeld's rule divides space otherwise. It shares the density at each point among the atoms in proportion to their free, neutral densities, and usually gives smaller charges. Here it was applied to the smooth valence density of the first run.

```
* Integrated atomic properties
# Integrable properties 1 to 4
# Id   cp   ncp   Name  Z   mult     Volume            Pop             Lap          electrons
  1    1    1      Cl   17  --   1.66999676E+02  1.71503986E+01 -9.14289291E-01  7.19167342E+00
  2    2    2      Cl   17  --   1.71429793E+02  1.78301120E+01 -1.02289177E+00  7.18315733E+00
  3    3    3      Cl   17  --   1.67316634E+02  1.74894085E+01 -1.00742362E+00  7.17114015E+00
  4    4    4      Cl   17  --   1.78026358E+02  1.71590485E+01 -1.01492418E+00  7.14139491E+00
  5    5    5      Cl   17  --   1.71359131E+02  1.71791253E+01 -9.01117293E-01  7.19181685E+00
  6    6    6      Cl   17  --   1.76947237E+02  1.70145254E+01 -1.00816109E+00  7.20404715E+00
  7    7    7      Cl   17  --   1.73823367E+02  1.68632951E+01 -1.00871006E+00  7.19738747E+00
  8    8    8      Cl   17  --   1.66364742E+02  1.82677788E+01 -9.27140359E-01  7.19318285E+00
  9    9    9      Cl   17  --   1.70594128E+02  1.70609758E+01 -9.18076204E-01  7.19495445E+00
  10   10   10     Cl   17  --   1.76248626E+02  1.69714075E+01 -9.97898638E-01  7.19961046E+00
  11   11   11     Cl   17  --   1.69298443E+02  1.68677872E+01 -1.00445435E+00  7.18659750E+00
  12   12   12     Cl   17  --   1.69876666E+02  1.69411425E+01 -1.06084113E+00  7.14151750E+00
  13   13   13     Cl   17  --   1.53473339E+02  1.75400343E+01 -1.16316729E+00  7.15784739E+00
  14   14   14     Cl   17  --   1.55311418E+02  1.71798975E+01 -1.13134721E+00  7.21725250E+00
  15   15   15     Cl   17  --   1.64120360E+02  1.85045575E+01 -1.14171023E+00  7.22187805E+00
  16   16   16     Cl   17  --   1.46850938E+02  1.68919122E+01 -1.07424199E+00  7.13580451E+00
  17   17   17     Cl   17  --   1.54018870E+02  1.69407401E+01 -1.15658341E+00  7.15930656E+00
  18   18   18     Cl   17  --   1.70924704E+02  1.80251329E+01 -9.71653653E-01  7.17641210E+00
  19   19   19     Cl   17  --   1.66193592E+02  1.69506028E+01 -9.75602702E-01  7.17849691E+00
  20   20   20     Cl   17  --   1.64497697E+02  1.70014368E+01 -1.04527596E+00  7.14281498E+00
  21   21   21     Cl   17  --   1.67278853E+02  1.68777441E+01 -1.05017593E+00  7.14215784E+00
  22   22   22     Cl   17  --   1.58574451E+02  1.70015318E+01 -1.13169147E+00  7.22024982E+00
  23   23   23     Cl   17  --   1.76160004E+02  1.69675931E+01 -9.91832663E-01  7.17295699E+00
  24   24   24     Cl   17  --   1.43822635E+02  1.67817575E+01 -1.10402516E+00  7.13755685E+00
  25   25   25     Co   27  --   1.69425643E+02  2.57583976E+01  1.23328070E+00  1.67610987E+01
  26   26   26     Co   27  --   1.72199055E+02  2.60061287E+01  1.24707511E+00  1.67615508E+01
  27   27   27     Co   27  --   1.26686171E+02  2.63908184E+01  1.49749566E+00  1.67753115E+01
  28   28   28     Co   27  --   1.21851096E+02  3.01549503E+01  1.46867516E+00  1.67901082E+01
  29   29   29     Rb   37  --   2.98385448E+02  3.57534586E+01  1.74552262E+00  8.77305384E+00
  30   30   30     Rb   37  --   3.04955634E+02  3.62473174E+01  1.74672507E+00  8.77560032E+00
  31   31   31     Rb   37  --   3.14484503E+02  3.57849185E+01  1.76311066E+00  8.77014639E+00
  32   32   32     Rb   37  --   2.95183526E+02  3.55867408E+01  1.73892371E+00  8.78010441E+00
  33   33   33     Cs   55  --   3.29826321E+02  5.29420524E+01  1.93102116E+00  8.79329556E+00
  34   34   34     Cs   55  --   3.83166551E+02  5.62372737E+01  1.79268163E+00  8.75107065E+00
  35   35   35     Cs   55  --   3.35394967E+02  5.32467516E+01  1.93188134E+00  8.79070089E+00
  36   36   36     Cs   55  --   3.65088887E+02  5.34214849E+01  1.78931755E+00  8.75273938E+00
  37   37   37     Tl   81  --   1.97802098E+02  7.96353058E+01  1.49084182E+00  1.45528446E+01
  38   38   38     Tl   81  --   2.81117040E+02  7.62018211E+01  9.65643072E-01  1.46750612E+01
  39   39   39     Tl   81  --   1.92268486E+02  7.77525485E+01  1.39456782E+00  1.45685727E+01
  40   40   40     Tl   81  --   2.85274669E+02  8.35349612E+01  9.86472595E-01  1.46695263E+01
------------------------------------------------------------------------------------------------
  Sum                            8.15262176E+03  1.19811288E+03  2.38183029E-10  3.68000000E+02
```

critic2 took 60.0 s, reading the grids included, with 16 threads (Intel(R) Xeon(R) Processor).

| Element | Valence | Mean N | Hirshfeld charge (e) | Bader charge (e) |
| --- | --- | --- | --- | --- |
| Cs | 9 | 8.772 | +0.228 | +0.878 |
| Rb | 9 | 8.775 | +0.225 | +0.878 |
| Tl | 15 | 14.616 | +0.384 | +1.059 |
| Co | 17 | 16.772 | +0.228 | +1.241 |
| Cl | 7 | 7.177 | -0.177 | -0.676 |

The nominal charges are oxidation states that were assumed with the composition, and not calculated, so they need not be this structure's. Against them the mean Bader charges are Cs +0.88 for +1 (88%), Rb +0.88 for +1 (88%), Tl +1.06 for +1 (106%), Co +1.24 for +3 (41%) and Cl -0.68 for -1 (68%).

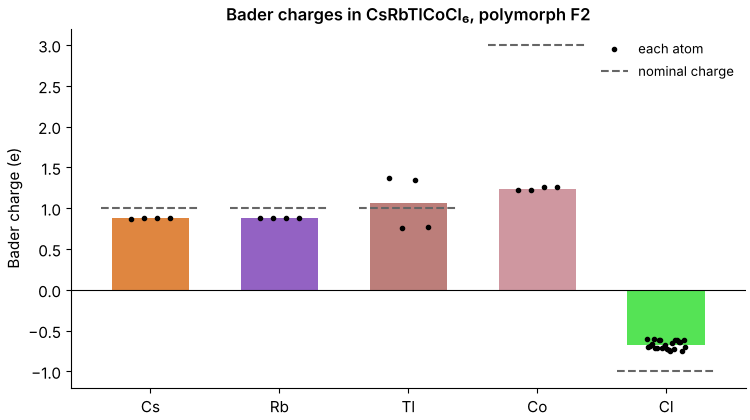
Ordering F2-1 (P1). The Bader charge of each atom (dots) and each element's mean (bars), with the assumed nominal charges (dashed).

Neighbours are pairs with no third atom in the sphere that they span, and within 1.2 times either atom's nearest distance, with each distance scaled by the two covalent radii. A contact with under a fifth of the density of the densest one between the same elements is left out, as is one whose line dips twice. Along each pair's straight line the density of all electrons was interpolated, and its least value found. That lies close to the bond critical point of an unbent bond. It is low where closed shells touch, and higher where electrons are shared. Its place divides the distance into two radii.

| Pair | Distance (Å) | In the cell | Least density (e/Å³) | First radius (Å) | Second radius (Å) |
| --- | --- | --- | --- | --- | --- |
| Co1–Cl3 | 2.240 | 1 | 0.514 | 1.01 | 1.23 |
| Co2–Cl11 | 2.248 | 1 | 0.507 | 1.01 | 1.24 |
| Co1–Cl10 | 2.255 | 1 | 0.499 | 1.01 | 1.24 |
| Co2–Cl6 | 2.259 | 1 | 0.493 | 1.02 | 1.24 |
| Co2–Cl7 | 2.261 | 1 | 0.490 | 1.02 | 1.24 |
| Co1–Cl2 | 2.263 | 1 | 0.488 | 1.02 | 1.24 |
| Co1–Cl12 | 2.280 | 1 | 0.470 | 1.00 | 1.28 |
| Co2–Cl4 | 2.282 | 1 | 0.467 | 1.00 | 1.28 |
| Co4–Cl24 | 2.341 | 1 | 0.420 | 1.05 | 1.29 |
| Co3–Cl22 | 2.379 | 1 | 0.388 | 1.05 | 1.33 |
| Co3–Cl14 | 2.380 | 1 | 0.384 | 1.05 | 1.33 |
| Co3–Cl15 | 2.386 | 1 | 0.380 | 1.05 | 1.34 |
| Co4–Cl17 | 2.418 | 1 | 0.352 | 1.06 | 1.35 |
| Co4–Cl16 | 2.422 | 1 | 0.350 | 1.07 | 1.36 |
| Co4–Cl13 | 2.441 | 1 | 0.337 | 1.07 | 1.37 |
| Co4–Cl20 | 2.503 | 1 | 0.295 | 1.10 | 1.40 |
| Co4–Cl21 | 2.529 | 1 | 0.277 | 1.11 | 1.42 |
| Co3–Cl24 | 2.536 | 1 | 0.276 | 1.12 | 1.42 |
| Co3–Cl13 | 2.549 | 1 | 0.264 | 1.12 | 1.43 |
| Co3–Cl17 | 2.570 | 1 | 0.255 | 1.13 | 1.44 |
| Tl1–Cl5 | 2.528 | 1 | 0.455 | 1.26 | 1.26 |
| Tl1–Cl1 | 2.534 | 1 | 0.449 | 1.27 | 1.27 |
| Tl3–Cl18 | 2.534 | 1 | 0.446 | 1.27 | 1.27 |
| Tl3–Cl23 | 2.534 | 1 | 0.444 | 1.27 | 1.27 |
| Tl1–Cl9 | 2.537 | 1 | 0.446 | 1.27 | 1.27 |
| Tl1–Cl8 | 2.538 | 1 | 0.445 | 1.27 | 1.27 |
| Tl3–Cl19 | 2.539 | 1 | 0.441 | 1.27 | 1.27 |
| Tl3–Cl21 | 2.663 | 1 | 0.344 | 1.30 | 1.36 |
| Tl3–Cl20 | 2.668 | 1 | 0.340 | 1.31 | 1.36 |
| Tl3–Cl16 | 2.713 | 1 | 0.309 | 1.33 | 1.38 |
| Tl1–Cl4 | 2.803 | 1 | 0.252 | 1.37 | 1.43 |
| Tl1–Cl12 | 2.867 | 1 | 0.220 | 1.40 | 1.46 |
| Tl2–Cl3 | 2.954 | 1 | 0.186 | 1.48 | 1.48 |
| Tl4–Cl2 | 3.014 | 1 | 0.168 | 1.51 | 1.51 |
| Tl4–Cl11 | 3.046 | 1 | 0.157 | 1.52 | 1.52 |
| Tl2–Cl23 | 3.073 | 1 | 0.143 | 1.57 | 1.51 |
| Tl2–Cl7 | 3.105 | 1 | 0.141 | 1.55 | 1.55 |
| Tl4–Cl15 | 3.123 | 1 | 0.132 | 1.56 | 1.56 |
| Tl2–Cl14 | 3.150 | 1 | 0.124 | 1.57 | 1.57 |
| Tl4–Cl10 | 3.157 | 1 | 0.127 | 1.58 | 1.58 |
| Tl4–Cl19 | 3.157 | 1 | 0.121 | 1.61 | 1.55 |
| Tl2–Cl22 | 3.177 | 1 | 0.118 | 1.59 | 1.59 |
| Tl2–Cl6 | 3.183 | 1 | 0.119 | 1.59 | 1.59 |
| Tl4–Cl18 | 3.197 | 1 | 0.111 | 1.63 | 1.57 |
| Co3–Co4 | 3.101 | 1 | 0.116 | 1.52 | 1.58 |
| Rb2–Cl7 | 3.154 | 1 | 0.101 | 1.55 | 1.61 |
| Rb4–Cl24 | 3.169 | 1 | 0.093 | 1.55 | 1.62 |
| Rb4–Cl2 | 3.170 | 1 | 0.097 | 1.55 | 1.62 |
| Rb3–Cl5 | 3.232 | 1 | 0.087 | 1.58 | 1.65 |
| Rb1–Cl2 | 3.247 | 1 | 0.083 | 1.59 | 1.66 |
| Rb3–Cl7 | 3.260 | 1 | 0.081 | 1.60 | 1.66 |
| Rb3–Cl1 | 3.275 | 1 | 0.080 | 1.60 | 1.67 |
| Rb2–Cl16 | 3.281 | 1 | 0.074 | 1.61 | 1.67 |
| Rb4–Cl6 | 3.281 | 1 | 0.076 | 1.61 | 1.67 |
| Rb1–Cl9 | 3.284 | 1 | 0.078 | 1.61 | 1.67 |
| Rb1–Cl8 | 3.310 | 1 | 0.074 | 1.62 | 1.69 |
| Rb2–Cl10 | 3.315 | 1 | 0.071 | 1.62 | 1.69 |
| Rb1–Cl17 | 3.395 | 1 | 0.063 | 1.66 | 1.73 |
| Rb1–Cl13 | 3.406 | 1 | 0.061 | 1.67 | 1.74 |
| Rb2–Cl9 | 3.429 | 1 | 0.055 | 1.68 | 1.75 |
| Rb4–Cl3 | 3.435 | 1 | 0.056 | 1.68 | 1.75 |
| Rb4–Cl14 | 3.436 | 1 | 0.058 | 1.68 | 1.75 |
| Rb4–Cl22 | 3.437 | 1 | 0.058 | 1.68 | 1.75 |
| Rb2–Cl11 | 3.459 | 1 | 0.054 | 1.69 | 1.76 |
| Rb1–Cl12 | 3.468 | 1 | 0.052 | 1.70 | 1.77 |
| Rb2–Cl8 | 3.469 | 1 | 0.050 | 1.70 | 1.77 |
| Rb4–Cl1 | 3.472 | 1 | 0.049 | 1.70 | 1.77 |
| Rb3–Cl4 | 3.473 | 1 | 0.052 | 1.70 | 1.77 |
| Rb4–Cl5 | 3.482 | 1 | 0.049 | 1.71 | 1.78 |
| Rb3–Cl20 | 3.488 | 1 | 0.051 | 1.71 | 1.78 |
| Rb3–Cl21 | 3.501 | 1 | 0.050 | 1.72 | 1.79 |
| Rb2–Cl19 | 3.539 | 1 | 0.048 | 1.73 | 1.80 |
| Rb1–Cl15 | 3.544 | 1 | 0.047 | 1.70 | 1.84 |
| Rb2–Cl18 | 3.553 | 1 | 0.046 | 1.71 | 1.85 |
| Rb1–Cl16 | 3.585 | 1 | 0.039 | 1.76 | 1.83 |
| Rb3–Cl23 | 3.612 | 1 | 0.040 | 1.77 | 1.84 |
| Rb3–Cl24 | 3.735 | 1 | 0.029 | 1.83 | 1.90 |
| Cs2–Cl6 | 3.460 | 1 | 0.078 | 1.76 | 1.70 |
| Cs4–Cl14 | 3.473 | 1 | 0.076 | 1.77 | 1.70 |
| Cs3–Cl8 | 3.477 | 1 | 0.075 | 1.77 | 1.70 |
| Cs3–Cl9 | 3.478 | 1 | 0.075 | 1.77 | 1.70 |
| Cs1–Cl1 | 3.491 | 1 | 0.073 | 1.78 | 1.71 |
| Cs4–Cl22 | 3.509 | 1 | 0.071 | 1.79 | 1.72 |
| Cs4–Cl10 | 3.515 | 1 | 0.071 | 1.79 | 1.72 |
| Cs1–Cl14 | 3.519 | 1 | 0.069 | 1.79 | 1.72 |
| Cs1–Cl5 | 3.524 | 1 | 0.069 | 1.80 | 1.73 |
| Cs4–Cl17 | 3.577 | 1 | 0.058 | 1.82 | 1.75 |
| Cs2–Cl19 | 3.580 | 1 | 0.061 | 1.83 | 1.75 |
| Cs1–Cl24 | 3.583 | 1 | 0.060 | 1.83 | 1.76 |
| Cs2–Cl22 | 3.586 | 1 | 0.061 | 1.83 | 1.76 |
| Cs3–Cl16 | 3.588 | 1 | 0.060 | 1.83 | 1.76 |
| Cs1–Cl22 | 3.592 | 1 | 0.060 | 1.83 | 1.76 |
| Cs4–Cl15 | 3.592 | 1 | 0.060 | 1.83 | 1.76 |
| Cs2–Cl14 | 3.600 | 1 | 0.059 | 1.84 | 1.76 |
| Cs1–Cl13 | 3.603 | 1 | 0.059 | 1.84 | 1.77 |
| Cs4–Cl15 | 3.603 | 1 | 0.060 | 1.84 | 1.77 |
| Cs1–Cl17 | 3.606 | 1 | 0.059 | 1.84 | 1.77 |
| Cs3–Cl16 | 3.607 | 1 | 0.058 | 1.84 | 1.77 |
| Cs3–Cl13 | 3.611 | 1 | 0.055 | 1.84 | 1.77 |
| Cs3–Cl19 | 3.613 | 1 | 0.057 | 1.84 | 1.77 |
| Cs3–Cl21 | 3.614 | 1 | 0.057 | 1.84 | 1.77 |
| Cs1–Cl24 | 3.615 | 1 | 0.057 | 1.84 | 1.77 |
| Cs2–Cl18 | 3.616 | 1 | 0.057 | 1.84 | 1.77 |
| Cs1–Cl20 | 3.628 | 1 | 0.052 | 1.89 | 1.74 |
| Cs3–Cl20 | 3.639 | 1 | 0.055 | 1.86 | 1.78 |
| Cs2–Cl15 | 3.660 | 1 | 0.053 | 1.87 | 1.79 |
| Cs4–Cl13 | 3.682 | 1 | 0.047 | 1.88 | 1.80 |
| Cs2–Cl23 | 3.696 | 1 | 0.049 | 1.88 | 1.81 |
| Cs2–Cl23 | 3.734 | 1 | 0.045 | 1.90 | 1.83 |
| Cs1–Cl3 | 3.745 | 1 | 0.043 | 1.91 | 1.84 |
| Cs3–Cl17 | 3.747 | 1 | 0.043 | 1.91 | 1.84 |
| Cs4–Cl12 | 3.762 | 1 | 0.042 | 1.92 | 1.84 |
| Cs3–Cl11 | 3.767 | 1 | 0.041 | 1.92 | 1.85 |
| Cs1–Cl21 | 3.776 | 1 | 0.038 | 1.93 | 1.85 |
| Cs3–Cl18 | 3.823 | 1 | 0.038 | 1.95 | 1.87 |
| Rb4–Co3 | 4.043 | 1 | 0.032 | 1.90 | 2.14 |
| Cs2–Co3 | 4.246 | 1 | 0.028 | 2.08 | 2.17 |
| Rb2–Tl3 | 4.184 | 1 | 0.025 | 1.92 | 2.26 |
| Rb4–Tl2 | 4.450 | 1 | 0.016 | 2.09 | 2.36 |
| Rb2–Tl4 | 4.538 | 1 | 0.015 | 2.13 | 2.41 |
| Rb4–Tl2 | 4.578 | 1 | 0.011 | 2.15 | 2.43 |
| Cs2–Tl2 | 4.577 | 1 | 0.015 | 2.24 | 2.33 |

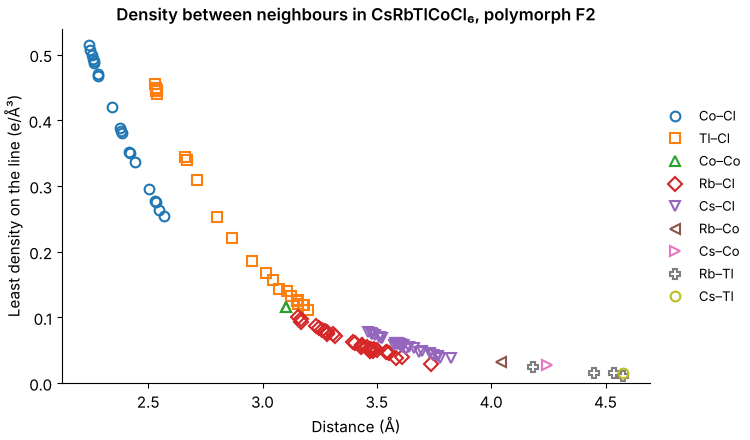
Ordering F2-1 (P1). The least electron density on the straight line between each pair of neighbours, against their distance.

This is the density in e/Å³ along the densest contact of each pair of elements, against the share of the way from the first atom to the second.

| Share | Co–Cl, 2.24 Å | Tl–Cl, 2.53 Å | Co–Co, 3.10 Å | Rb–Cl, 3.15 Å | Cs–Cl, 3.46 Å | Rb–Co, 4.04 Å | Cs–Co, 4.25 Å | Rb–Tl, 4.18 Å | Cs–Tl, 4.58 Å |
| --- | --- | --- | --- | --- | --- | --- | --- | --- | --- |
| 0.15 | 22.6 | 30 | 11.5 | 6.03 | 9.22 | 2.82 | 3.52 | 2.61 | 2.61 |
| 0.20 | 10.7 | 13.3 | 3.54 | 2.57 | 2.53 | 1.36 | 1.33 | 1.23 | 1.08 |
| 0.25 | 4.38 | 6.12 | 1.2 | 1.46 | 1.27 | 0.585 | 0.643 | 0.505 | 0.48 |
| 0.30 | 1.84 | 2.76 | 0.483 | 0.771 | 0.707 | 0.231 | 0.284 | 0.193 | 0.194 |
| 0.35 | 0.899 | 1.32 | 0.244 | 0.384 | 0.372 | 0.0932 | 0.12 | 0.0753 | 0.0761 |
| 0.40 | 0.578 | 0.736 | 0.157 | 0.195 | 0.192 | 0.0451 | 0.0542 | 0.0356 | 0.0323 |
| 0.45 | 0.514 | 0.509 | 0.124 | 0.117 | 0.107 | 0.0325 | 0.0319 | 0.0253 | 0.018 |
| 0.50 | 0.577 | 0.455 | 0.116 | 0.102 | 0.0785 | 0.0338 | 0.0282 | 0.0269 | 0.0153 |
| 0.55 | 0.727 | 0.508 | 0.128 | 0.136 | 0.0903 | 0.0426 | 0.0339 | 0.0363 | 0.0191 |
| 0.60 | 0.959 | 0.657 | 0.167 | 0.221 | 0.143 | 0.0583 | 0.047 | 0.0566 | 0.0314 |
| 0.65 | 1.27 | 0.907 | 0.257 | 0.387 | 0.26 | 0.0872 | 0.0708 | 0.102 | 0.0635 |
| 0.70 | 1.65 | 1.27 | 0.5 | 0.684 | 0.49 | 0.15 | 0.121 | 0.214 | 0.146 |
| 0.75 | 2.02 | 1.68 | 1.22 | 1.16 | 0.902 | 0.324 | 0.252 | 0.544 | 0.376 |
| 0.80 | 2.81 | 2.16 | 3.59 | 1.75 | 1.52 | 0.974 | 0.738 | 1.7 | 1.14 |
| 0.85 | 8.89 | 5.01 | 11.6 | 2.5 | 2.18 | 3.96 | 3.08 | 6.25 | 4.31 |

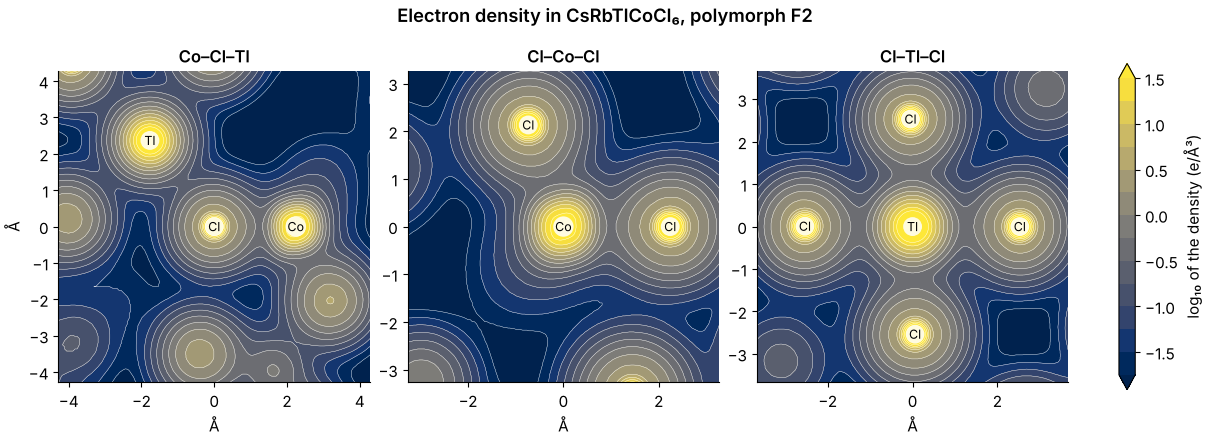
Ordering F2-1 (P1). The density of all electrons in planes through Co–Cl–Tl, Cl–Co–Cl and Cl–Tl–Cl, with contours a quarter of a decade apart. Atoms within 0.35 Å of a plane are labelled.

The electron localisation function, ELF, is near 1 where electrons pair, 0.5 in a uniform gas, and near 0 between closed shells. It was found from the smooth valence orbitals, as the mean of the two spins', on a grid of 48×80×84 points, so it is only qualitative near a nucleus, and means nothing inside the cores. These are its values along the same lines.

| Share | Co–Cl | Tl–Cl | Co–Co | Rb–Cl | Cs–Cl | Rb–Co | Cs–Co | Rb–Tl | Cs–Tl |
| --- | --- | --- | --- | --- | --- | --- | --- | --- | --- |
| 0.25 | 0.38 | 0.15 | 0.44 | 0.89 | 0.91 | 0.84 | 0.88 | 0.83 | 0.87 |
| 0.30 | 0.21 | 0.22 | 0.29 | 0.85 | 0.89 | 0.62 | 0.78 | 0.59 | 0.73 |
| 0.35 | 0.12 | 0.30 | 0.16 | 0.69 | 0.80 | 0.18 | 0.44 | 0.17 | 0.34 |
| 0.40 | 0.10 | 0.30 | 0.10 | 0.29 | 0.52 | 0.02 | 0.08 | 0.02 | 0.05 |
| 0.45 | 0.21 | 0.25 | 0.08 | 0.06 | 0.13 | 0.01 | 0.02 | 0.01 | 0.01 |
| 0.50 | 0.48 | 0.30 | 0.07 | 0.05 | 0.04 | 0.02 | 0.01 | 0.01 | 0.01 |
| 0.55 | 0.71 | 0.50 | 0.08 | 0.23 | 0.10 | 0.03 | 0.02 | 0.03 | 0.02 |
| 0.60 | 0.83 | 0.71 | 0.11 | 0.60 | 0.42 | 0.05 | 0.04 | 0.06 | 0.05 |
| 0.65 | 0.86 | 0.81 | 0.17 | 0.81 | 0.75 | 0.08 | 0.07 | 0.12 | 0.18 |
| 0.70 | 0.85 | 0.83 | 0.29 | 0.87 | 0.85 | 0.13 | 0.11 | 0.21 | 0.31 |
| 0.75 | 0.80 | 0.80 | 0.44 | 0.89 | 0.89 | 0.24 | 0.19 | 0.32 | 0.39 |

| Pair | Mean ELF where the density is least |
| --- | --- |
| Co–Cl | 0.17 |
| Tl–Cl | 0.17 |
| Co–Co | 0.07 |
| Rb–Cl | 0.03 |
| Cs–Cl | 0.03 |
| Rb–Co | 0.01 |
| Cs–Co | 0.01 |
| Rb–Tl | 0.01 |
| Cs–Tl | 0.01 |

Its maxima above 0.6 that lie over 0.45 Å from every nucleus mark bonding pairs, lone pairs, or the closed outer shell of an anion or a cation. One this close to a heavy atom can lie inside its core. In a void with almost no density the function is unreliable. Those over 0.5 Å beyond the nearest atom's covalent radius aren't listed. This is the highest beside each site.

| Nearest site | ELF | Fractional position | Distance (Å) | Next nearest | Its distance (Å) |
| --- | --- | --- | --- | --- | --- |
| Cs4 | 0.91 | 0.188 0.950 0.690 | 0.88 | Cl22 | 2.88 |
| Cs3 | 0.91 | 0.958 0.800 0.048 | 0.89 | Cl8 | 3.03 |
| Cs2 | 0.91 | 0.708 0.138 0.452 | 0.90 | Cl6 | 2.87 |
| Cs1 | 0.91 | 0.062 0.112 0.857 | 0.87 | Cl13 | 2.91 |
| Cl21 | 0.90 | 0.667 0.125 0.119 | 0.80 | Rb3 | 2.78 |
| Cl5 | 0.90 | 0.688 0.388 0.976 | 0.80 | Rb3 | 2.48 |
| Cl4 | 0.90 | 0.062 0.350 0.179 | 0.81 | Co2 | 2.66 |
| Cl20 | 0.90 | 0.229 0.125 0.107 | 0.78 | Rb3 | 2.77 |
| Cl9 | 0.90 | 0.312 0.612 0.024 | 0.75 | Rb1 | 2.59 |
| Cl8 | 0.90 | 0.646 0.588 0.048 | 0.78 | Tl1 | 2.76 |
| Cl12 | 0.90 | 0.958 0.675 0.821 | 0.77 | Co1 | 2.73 |
| Cl1 | 0.90 | 0.375 0.412 0.940 | 0.79 | Rb3 | 2.82 |
| Cl19 | 0.90 | 0.000 0.888 0.310 | 0.77 | Tl3 | 2.83 |
| Cl3 | 0.90 | 0.125 0.375 0.738 | 0.78 | Co1 | 2.63 |
| Cl16 | 0.90 | 0.354 0.812 0.107 | 0.79 | Co4 | 2.82 |
| Cl17 | 0.90 | 0.250 0.975 0.869 | 0.80 | Co4 | 2.81 |
| Cl18 | 0.90 | 0.667 0.850 0.310 | 0.81 | Tl3 | 2.80 |
| Cl11 | 0.90 | 0.875 0.638 0.262 | 0.79 | Co2 | 2.69 |
| Cl23 | 0.90 | 0.333 0.175 0.321 | 0.77 | Tl3 | 2.90 |
| Cl13 | 0.90 | 0.875 0.975 0.893 | 0.79 | Co4 | 2.68 |
| Rb3 | 0.90 | 0.438 0.275 0.071 | 0.76 | Cl1 | 2.85 |
| Rb1 | 0.90 | 0.583 0.650 0.881 | 0.78 | Cl2 | 2.94 |
| Cl24 | 0.90 | 0.458 0.188 0.893 | 0.82 | Co4 | 2.69 |
| Rb2 | 0.90 | 0.354 0.612 0.250 | 0.75 | Cl9 | 2.83 |
| Rb4 | 0.90 | 0.708 0.388 0.667 | 0.75 | Cl2 | 2.83 |
| Cl10 | 0.90 | 0.229 0.725 0.536 | 0.79 | Co1 | 2.65 |
| Cl6 | 0.90 | 0.792 0.362 0.512 | 0.78 | Rb4 | 2.54 |
| Cl2 | 0.90 | 0.562 0.600 0.738 | 0.81 | Rb1 | 2.49 |
| Cl7 | 0.89 | 0.458 0.388 0.274 | 0.75 | Rb3 | 2.51 |
| Cl22 | 0.89 | 0.333 0.100 0.667 | 0.81 | Co3 | 2.75 |
| Cl14 | 0.89 | 0.000 0.100 0.679 | 0.79 | Co3 | 2.71 |
| Cl15 | 0.89 | 0.667 0.838 0.690 | 0.83 | Co3 | 2.75 |

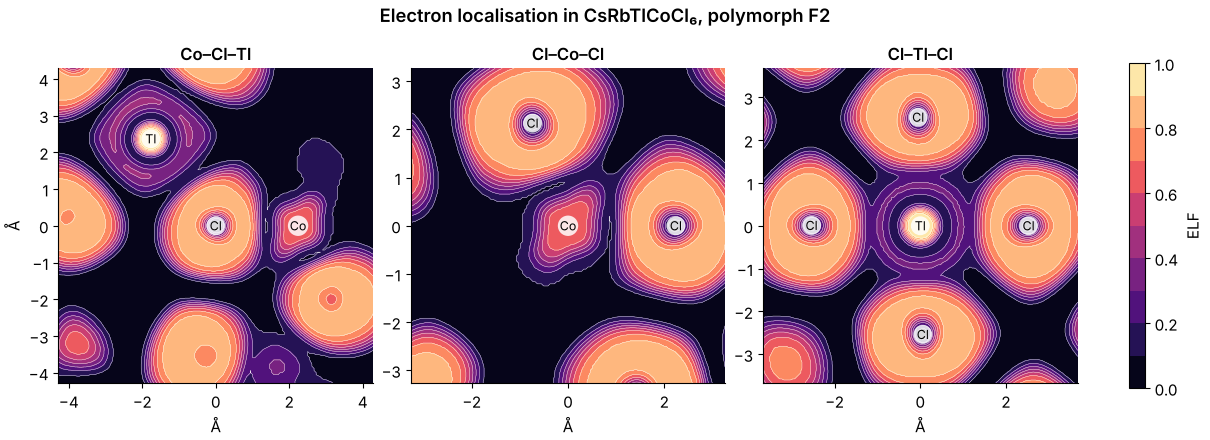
Ordering F2-1 (P1). The electron localisation function of the valence electrons in planes through Co–Cl–Tl, Cl–Co–Cl and Cl–Tl–Cl. Atoms within 0.35 Å of a plane are labelled, and values inside their cores mean nothing. Any specks or ragged edges where the density is low are numerical noise.

VASP averages an electron's electrostatic energy in the smooth density over a small sphere round each nucleus. Between atoms of one element, a lower energy tends to bind the core electrons more tightly. It isn't a core level, which also feels exchange and correlation, and the true shape of the atom's own shells inside its sphere. So calculated core levels can split by more or less. These are VASP's values in eV, with the atoms in order of atomic number.

```
 average (electrostatic) potential at core
       1-151.4209       2-151.6470       3-151.5298       4-151.8733       5-151.4243
       6-151.4670       7-151.5349       8-151.4441       9-151.4603      10-151.5685
      11-151.4515      12-151.9048      13-151.5989      14-151.2044      15-151.2936
      16-152.1346      17-151.5821      18-151.9726      19-151.9726      20-152.0365
      21-152.0433      22-151.1823      23-152.1081      24-151.7147      25 -94.7357
      26 -94.6680      27 -94.7391      28 -95.0232      29 -58.6779      30 -58.8258
      31 -58.7532      32 -58.6356      33 -75.7195      34 -76.1642      35 -75.8902
      36 -76.0339      37 -57.5353      38 -56.5466      39 -57.9357      40 -56.6366
```

| Site | Energy at the core (eV) | Below the element's mean (eV) | Madelung potential of the Bader charges (V) | Of the nominal charges (V) |
| --- | --- | --- | --- | --- |
| Cs1 | -75.719 | -0.23 | -6.46 | -6.37 |
| Cs2 | -76.164 | +0.21 | -5.67 | -7.55 |
| Cs3 | -75.890 | -0.06 | -6.03 | -9.60 |
| Cs4 | -76.034 | +0.08 | -5.97 | -4.83 |
| Rb1 | -58.678 | -0.05 | -6.64 | -7.84 |
| Rb2 | -58.826 | +0.10 | -6.63 | -9.68 |
| Rb3 | -58.753 | +0.03 | -6.50 | -10.38 |
| Rb4 | -58.636 | -0.09 | -7.07 | -6.39 |
| Tl1 | -57.535 | +0.37 | -11.44 | -14.43 |
| Tl2 | -56.547 | -0.62 | -6.50 | -6.99 |
| Tl3 | -57.936 | +0.77 | -10.06 | -13.05 |
| Tl4 | -56.637 | -0.53 | -6.40 | -7.93 |
| Co1 | -94.736 | -0.06 | -11.38 | -21.26 |
| Co2 | -94.668 | -0.12 | -11.41 | -22.74 |
| Co3 | -94.739 | -0.05 | -11.51 | -17.86 |
| Co4 | -95.023 | +0.23 | -10.49 | -20.14 |
| Cl1 | -151.421 | -0.23 | +4.55 | +4.32 |
| Cl2 | -151.647 | 0.00 | +6.31 | +12.76 |
| Cl3 | -151.530 | -0.12 | +5.73 | +12.15 |
| Cl4 | -151.873 | +0.22 | +6.12 | +8.33 |
| Cl5 | -151.424 | -0.22 | +4.45 | +3.80 |
| Cl6 | -151.467 | -0.18 | +6.10 | +12.55 |
| Cl7 | -151.535 | -0.11 | +6.40 | +11.22 |
| Cl8 | -151.444 | -0.20 | +4.72 | +3.34 |
| Cl9 | -151.460 | -0.19 | +4.70 | +3.03 |
| Cl10 | -151.569 | -0.08 | +6.21 | +12.18 |
| Cl11 | -151.452 | -0.20 | +5.92 | +9.81 |
| Cl12 | -151.905 | +0.26 | +6.24 | +10.46 |
| Cl13 | -151.599 | -0.05 | +6.79 | +15.06 |
| Cl14 | -151.204 | -0.44 | +6.01 | +12.69 |
| Cl15 | -151.294 | -0.36 | +6.44 | +12.74 |
| Cl16 | -152.135 | +0.49 | +6.66 | +8.35 |
| Cl17 | -151.582 | -0.07 | +6.84 | +15.21 |
| Cl18 | -151.973 | +0.32 | +5.47 | +4.24 |
| Cl19 | -151.973 | +0.32 | +5.47 | +3.98 |
| Cl20 | -152.036 | +0.39 | +6.35 | +8.20 |
| Cl21 | -152.043 | +0.39 | +6.35 | +8.11 |
| Cl22 | -151.182 | -0.47 | +6.15 | +12.93 |
| Cl23 | -152.108 | +0.46 | +5.83 | +5.46 |
| Cl24 | -151.715 | +0.07 | +6.71 | +14.67 |

The Madelung potentials are Ewald sums over point charges at the other nuclei. A higher one binds electrons more tightly, but it leaves out the atom's own charge and the shapes of its neighbours, so it need not follow small shifts. Their energy, E = ½ Σ qV, is -2.95 eV per atom with the Bader charges and -7.21 with the nominal ones.

### Ordering F2-143 (P1)

The cell has 40 atoms, and these vectors in Å, which fix the axes x, y and z and all fractional coordinates: a₁ = (7.1493, 0.0000, 0.0000); a₂ = (0.2204, 12.9702, 0.0000); a₃ = (3.3447, 1.3840, 13.1251). The density is that of r²SCAN+rVV10 in VASP at 600 eV, on a 3×2×2 mesh of k-points, and is tabulated on a grid of 120×240×240 points. A Hubbard U − J of 2.2 eV on the d shell of Co is added, as calculated in VASP for this composition, chosen within the range tried to match HSE06's moment, and the structure is kept as it was relaxed, without a U and with the relaxation's own spins. The spins are parallel, as in the relaxation, which need not be the lowest order.

```
       N       E                     dE             d eps       ncg     rms          rms(c)
DAV:   1     0.526816131251E+04    0.52682E+04   -0.17436E+05 13140   0.194E+03
DAV:   2     0.601506145350E+03   -0.46667E+04   -0.44048E+04 11970   0.760E+02
DAV:   3    -0.544029854592E+03   -0.11455E+04   -0.10747E+04 14880   0.409E+02
DAV:   4    -0.737102178496E+03   -0.19307E+03   -0.18846E+03 15360   0.204E+02
DAV:   5    -0.762161966924E+03   -0.25060E+02   -0.24631E+02 15330   0.932E+01
DAV:   6    -0.766807848567E+03   -0.46459E+01   -0.45872E+01 15360   0.358E+01    0.677E+02
DAV:   7    -0.638956335912E+03    0.12785E+03   -0.74682E+01 13800   0.765E+01    0.233E+02
DAV:   8    -0.630290520789E+03    0.86658E+01   -0.46561E+01 15360   0.597E+01    0.111E+02
DAV:   9    -0.629030981788E+03    0.12595E+01   -0.16051E+01 15075   0.320E+01    0.251E+01
DAV:  10    -0.629263929088E+03   -0.23295E+00   -0.88977E+00 14925   0.183E+01    0.251E+01
DAV:  11    -0.629635562565E+03   -0.37163E+00   -0.27080E+00 15090   0.101E+01    0.357E+01
DAV:  12    -0.629893376025E+03   -0.25781E+00   -0.16748E+00 15300   0.775E+00    0.390E+01
DAV:  13    -0.630322742848E+03   -0.42937E+00   -0.39867E-01 15360   0.546E+00    0.410E+01
DAV:  14    -0.631576049477E+03   -0.12533E+01   -0.38430E+00 15105   0.321E+01    0.212E+01
DAV:  15    -0.630418545433E+03    0.11575E+01   -0.54240E+00 15345   0.255E+01    0.116E+01
DAV:  16    -0.631125352045E+03   -0.70681E+00   -0.19659E+00 14865   0.193E+01    0.105E+01
DAV:  17    -0.631400639265E+03   -0.27529E+00   -0.52015E-01 15360   0.960E+00    0.102E+01
DAV:  18    -0.631662911826E+03   -0.26227E+00   -0.11987E-01 14640   0.795E+00    0.709E+00
DAV:  19    -0.632016354015E+03   -0.35344E+00   -0.45293E-01 14010   0.150E+01    0.870E+00
DAV:  20    -0.632010968118E+03    0.53859E-02   -0.17781E-01 15000   0.714E+00    0.397E+00
DAV:  21    -0.632049955973E+03   -0.38988E-01   -0.12953E-01 14715   0.802E+00    0.413E+00
DAV:  22    -0.632068840060E+03   -0.18884E-01   -0.32474E-02 15165   0.224E+00    0.333E+00
DAV:  23    -0.632080223190E+03   -0.11383E-01   -0.10964E-02 15285   0.224E+00    0.263E+00
DAV:  24    -0.632096743492E+03   -0.16520E-01   -0.14785E-02 14985   0.310E+00    0.247E+00
DAV:  25    -0.632106516513E+03   -0.97730E-02   -0.83187E-03 15090   0.158E+00    0.238E+00
DAV:  26    -0.632120022458E+03   -0.13506E-01   -0.23273E-02 15300   0.348E+00    0.211E+00
DAV:  27    -0.632123222959E+03   -0.32005E-02   -0.80155E-03 14985   0.931E-01    0.156E+00
DAV:  28    -0.632127681955E+03   -0.44590E-02   -0.53716E-03 14685   0.183E+00    0.168E+00
DAV:  29    -0.632131895790E+03   -0.42138E-02   -0.49838E-03 15210   0.160E+00    0.691E-01
DAV:  30    -0.632132033976E+03   -0.13819E-03   -0.10902E-03 14040   0.366E-01    0.576E-01
DAV:  31    -0.632134485886E+03   -0.24519E-02   -0.27259E-03 14640   0.108E+00    0.134E+00
DAV:  32    -0.632135808026E+03   -0.13221E-02   -0.15724E-03 14550   0.500E-01    0.142E+00
DAV:  33    -0.632138291649E+03   -0.24836E-02   -0.20316E-03 14190   0.127E+00    0.897E-01
DAV:  34    -0.632140687219E+03   -0.23956E-02   -0.25883E-03 13950   0.879E-01    0.373E-01
DAV:  35    -0.632141885077E+03   -0.11979E-02   -0.11086E-03 14565   0.601E-01    0.416E-01
DAV:  36    -0.632143804615E+03   -0.19195E-02   -0.19238E-03 14385   0.105E+00    0.694E-01
DAV:  37    -0.632144578370E+03   -0.77376E-03   -0.17555E-03 14685   0.678E-01    0.937E-01
DAV:  38    -0.632144507365E+03    0.71006E-04   -0.53754E-04 14145   0.338E-01    0.540E-01
DAV:  39    -0.632144765054E+03   -0.25769E-03   -0.34075E-04 12675   0.294E-01    0.507E-01
DAV:  40    -0.632144982070E+03   -0.21702E-03   -0.15334E-04 10215   0.185E-01    0.488E-01
DAV:  41    -0.632145914451E+03   -0.93238E-03   -0.56056E-04 12345   0.577E-01    0.339E-01
DAV:  42    -0.632146139712E+03   -0.22526E-03   -0.27387E-04 11970   0.190E-01    0.258E-01
DAV:  43    -0.632146276531E+03   -0.13682E-03   -0.68261E-05  9225   0.141E-01    0.239E-01
DAV:  44    -0.632146471404E+03   -0.19487E-03   -0.11133E-04  9165   0.223E-01    0.257E-01
DAV:  45    -0.632146882276E+03   -0.41087E-03   -0.60042E-04 13680   0.470E-01    0.384E-01
DAV:  46    -0.632147016366E+03   -0.13409E-03   -0.12431E-04 10020   0.144E-01    0.324E-01
DAV:  47    -0.632147069859E+03   -0.53493E-04   -0.62602E-05  8475   0.125E-01    0.193E-01
DAV:  48    -0.632147354575E+03   -0.28472E-03   -0.18409E-04 10695   0.276E-01    0.283E-01
DAV:  49    -0.632147526300E+03   -0.17173E-03   -0.12760E-04  9630   0.234E-01    0.191E-01
DAV:  50    -0.632147789434E+03   -0.26313E-03   -0.30213E-04 10890   0.335E-01    0.305E-01
DAV:  51    -0.632147979583E+03   -0.19015E-03   -0.20208E-04 10245   0.254E-01    0.277E-01
DAV:  52    -0.632148190538E+03   -0.21095E-03   -0.35118E-04 11715   0.375E-01    0.205E-01
DAV:  53    -0.632148305108E+03   -0.11457E-03   -0.14286E-04  9195   0.195E-01    0.171E-01
DAV:  54    -0.632148466902E+03   -0.16179E-03   -0.26459E-04 10680   0.333E-01    0.119E-01
DAV:  55    -0.632148543678E+03   -0.76776E-04   -0.12500E-04  8505   0.122E-01    0.130E-01
DAV:  56    -0.632148565062E+03   -0.21383E-04   -0.44525E-05  6900   0.538E-02    0.107E-01
DAV:  57    -0.632148612412E+03   -0.47350E-04   -0.60030E-05  8235   0.167E-01    0.213E-01
DAV:  58    -0.632148663203E+03   -0.50791E-04   -0.35141E-05  6645   0.121E-01    0.187E-01
DAV:  59    -0.632148722189E+03   -0.58986E-04   -0.45807E-05  7530   0.123E-01    0.132E-01
DAV:  60    -0.632148795587E+03   -0.73398E-04   -0.10316E-04  8355   0.166E-01    0.115E-01
DAV:  61    -0.632148827913E+03   -0.32325E-04   -0.16593E-04  8805   0.837E-02    0.716E-02
DAV:  62    -0.632148811471E+03    0.16441E-04   -0.13626E-05  4875   0.574E-02    0.607E-02
DAV:  63    -0.632148841379E+03   -0.29908E-04   -0.71035E-06  5070   0.783E-02    0.134E-01
DAV:  64    -0.632148847580E+03   -0.62006E-05   -0.17015E-05  5580   0.484E-02
   1 F= -.63214885E+03 E0= -.63214885E+03  d E =-.461210E-43  mag=    11.9993
```

This is critic2's table, with the atoms in order of atomic number. Volumes are in bohr³, each of 0.14818 Å³. The last column has the valence electrons in each basin, and the columns cp, ncp and mult, which label the sites, aren't used. Nor are Pop and Lap, the sums of the whole density and its Laplacian, which the cusps spoil.

```
* Integrated atomic properties
# Integrable properties 1 to 4
# Id   cp   ncp   Name  Z   mult     Volume            Pop             Lap          electrons
  1    1    1      Cl   17  --   2.12145199E+02  1.73087856E+01  4.87890702E-01  7.60119496E+00
  2    2    2      Cl   17  --   2.46279855E+02  1.74970146E+01 -3.07011195E-01  7.72995317E+00
  3    3    3      Cl   17  --   2.62038567E+02  1.79677949E+01 -3.57876554E-01  7.73025371E+00
  4    4    4      Cl   17  --   2.52528840E+02  1.76100912E+01  8.72550407E-02  7.66710226E+00
  5    5    5      Cl   17  --   2.20520823E+02  1.80281701E+01 -4.14554990E-01  7.60417053E+00
  6    6    6      Cl   17  --   2.60699606E+02  1.74345077E+01  6.47682952E-01  7.73949599E+00
  7    7    7      Cl   17  --   2.44513757E+02  1.77352895E+01 -1.49612568E+00  7.71178157E+00
  8    8    8      Cl   17  --   2.00719318E+02  1.73770740E+01 -1.72044751E-01  7.59607523E+00
  9    9    9      Cl   17  --   2.08445881E+02  1.73829058E+01  2.62216886E-01  7.60459778E+00
  10   10   10     Cl   17  --   2.62824437E+02  1.76678462E+01  5.35905824E-01  7.71690491E+00
  11   11   11     Cl   17  --   2.43120109E+02  1.78125628E+01  7.34859499E-01  7.70531928E+00
  12   12   12     Cl   17  --   2.24401344E+02  1.93727006E+01  2.54372450E-01  7.67954964E+00
  13   13   13     Cl   17  --   1.91113274E+02  1.77936442E+01 -7.85858131E-01  7.71624892E+00
  14   14   14     Cl   17  --   2.08880548E+02  1.83616311E+01  2.04770549E+00  7.74458545E+00
  15   15   15     Cl   17  --   2.31985731E+02  1.74855715E+01 -1.10543799E+00  7.75048698E+00
  16   16   16     Cl   17  --   1.80404498E+02  1.79580996E+01  1.52794015E-01  7.65366312E+00
  17   17   17     Cl   17  --   1.91688286E+02  1.73697890E+01 -1.38340071E-01  7.71697701E+00
  18   18   18     Cl   17  --   2.28510091E+02  1.74700036E+01 -1.02347909E+00  7.60736253E+00
  19   19   19     Cl   17  --   2.19277684E+02  1.81072692E+01 -2.01154032E-01  7.60910573E+00
  20   20   20     Cl   17  --   2.14833799E+02  1.76770539E+01 -5.24479851E-01  7.63507885E+00
  21   21   21     Cl   17  --   2.19606308E+02  1.75363328E+01 -2.00260212E-01  7.63727061E+00
  22   22   22     Cl   17  --   2.15657738E+02  1.96992275E+01  1.01540320E-01  7.74936646E+00
  23   23   23     Cl   17  --   2.62001123E+02  1.74294135E+01  2.08149456E+00  7.63599093E+00
  24   24   24     Cl   17  --   1.83050174E+02  1.86748150E+01 -6.82229329E-01  7.71551064E+00
  25   25   25     Co   27  --   8.66621511E+01  2.52128263E+01  7.52864070E-01  1.57811234E+01
  26   26   26     Co   27  --   8.59298407E+01  2.76535834E+01  1.46919832E+00  1.57730850E+01
  27   27   27     Co   27  --   7.04514321E+01  2.51565990E+01  5.18718352E-02  1.57336369E+01
  28   28   28     Co   27  --   6.82792274E+01  2.52332359E+01 -1.50680350E-01  1.57419436E+01
  29   29   29     Rb   37  --   1.98449847E+02  3.47101240E+01  6.46236234E-02  8.11661042E+00
  30   30   30     Rb   37  --   1.87737671E+02  3.45910601E+01  1.33763042E-03  8.13186447E+00
  31   31   31     Rb   37  --   1.95306295E+02  3.58501226E+01 -3.68102479E-01  8.13253318E+00
  32   32   32     Rb   37  --   1.92787281E+02  3.47908328E+01 -3.24145900E-01  8.13194167E+00
  33   33   33     Cs   55  --   2.52778618E+02  5.26198351E+01 -2.67186527E-01  8.12695874E+00
  34   34   34     Cs   55  --   2.49963387E+02  5.25182573E+01 -9.07532199E-01  8.12644022E+00
  35   35   35     Cs   55  --   2.80072774E+02  5.37930709E+01 -2.45107258E+00  8.12150946E+00
  36   36   36     Cs   55  --   2.48413190E+02  5.37782047E+01 -1.26360815E+00  8.12333205E+00
  37   37   37     Tl   81  --   2.24950646E+02  7.62277184E+01 -4.83433860E-01  1.42204560E+01
  38   38   38     Tl   81  --   2.43264560E+02  7.95158871E+01  4.31505889E+00  1.42183340E+01
  39   39   39     Tl   81  --   1.22958061E+02  7.76437199E+01 -1.69585227E-01  1.36384392E+01
  40   40   40     Tl   81  --   1.19849450E+02  7.64528910E+01 -2.54472967E-01  1.36237450E+01
------------------------------------------------------------------------------------------------
  Sum                            8.21310142E+03  1.19450556E+03 -4.56880089E-11  3.68000000E+02
```

critic2 took 13.4 s, reading the grids included, with 16 threads (AMD EPYC).

The basins hold 368.000 of the cell's 368 valence electrons, and fill 1217.06 of its 1217.06 Å³. An atom's charge is the valence count that the calculation gives it, less the electrons N in its basin. Its radius is that of a sphere of the basin's volume.

The moments are sums of VASP's spin density in soft-edged spheres round the atoms, as large as can be without overlapping (radii Co 1.02 Å). They miss the spin between the spheres, so they can lie below VASP's projected moments.

| Site | Atoms | Fractional position | Valence | N | Charge (e) | Volume (Å³) | Radius (Å) | Moment in a sphere (μB) |
| --- | --- | --- | --- | --- | --- | --- | --- | --- |
| Cs1 | 1 | 0.577 0.694 0.876 | 9 | 8.127 | +0.873 | 37.46 | 2.08 | 0.00 |
| Cs2 | 1 | 0.054 0.175 0.883 | 9 | 8.126 | +0.874 | 37.04 | 2.07 | 0.00 |
| Cs3 | 1 | 0.783 0.074 0.430 | 9 | 8.121 | +0.879 | 41.50 | 2.15 | 0.00 |
| Cs4 | 1 | 0.964 0.825 0.100 | 9 | 8.123 | +0.877 | 36.81 | 2.06 | 0.00 |
| Rb1 | 1 | 0.437 0.303 0.119 | 9 | 8.117 | +0.883 | 29.41 | 1.91 | 0.00 |
| Rb2 | 1 | 0.653 0.340 0.706 | 9 | 8.132 | +0.868 | 27.82 | 1.88 | 0.00 |
| Rb3 | 1 | 0.236 0.288 0.511 | 9 | 8.133 | +0.867 | 28.94 | 1.90 | 0.00 |
| Rb4 | 1 | 0.773 0.719 0.503 | 9 | 8.132 | +0.868 | 28.57 | 1.90 | 0.00 |
| Tl1 | 1 | 0.342 0.648 0.286 | 15 | 14.220 | +0.780 | 33.33 | 2.00 | 0.00 |
| Tl2 | 1 | 0.165 0.916 0.681 | 15 | 14.218 | +0.782 | 36.05 | 2.05 | 0.00 |
| Tl3 | 1 | 0.005 0.497 0.004 | 15 | 13.638 | +1.362 | 18.22 | 1.63 | 0.00 |
| Tl4 | 1 | 0.386 0.972 0.244 | 15 | 13.624 | +1.376 | 17.76 | 1.62 | 0.00 |
| Co1 | 1 | 0.219 0.588 0.688 | 17 | 15.781 | +1.219 | 12.84 | 1.45 | +2.59 |
| Co2 | 1 | 0.784 0.429 0.312 | 17 | 15.773 | +1.227 | 12.73 | 1.45 | +2.59 |
| Co3 | 1 | 0.626 0.032 0.752 | 17 | 15.734 | +1.266 | 10.44 | 1.36 | +2.64 |
| Co4 | 1 | 0.511 0.999 0.988 | 17 | 15.742 | +1.258 | 10.12 | 1.34 | +2.63 |
| Cl1 | 1 | 0.287 0.393 0.915 | 7 | 7.601 | -0.601 | 31.44 | 1.96 | 0.00 |
| Cl2 | 1 | 0.537 0.569 0.679 | 7 | 7.730 | -0.730 | 36.49 | 2.06 | +0.05 |
| Cl3 | 1 | 0.090 0.435 0.679 | 7 | 7.730 | -0.730 | 38.83 | 2.10 | +0.04 |
| Cl4 | 1 | 0.939 0.346 0.174 | 7 | 7.667 | -0.667 | 37.42 | 2.07 | +0.04 |
| Cl5 | 1 | 0.774 0.405 0.928 | 7 | 7.604 | -0.604 | 32.68 | 1.98 | 0.00 |
| Cl6 | 1 | 0.805 0.330 0.456 | 7 | 7.739 | -0.739 | 38.63 | 2.10 | +0.05 |
| Cl7 | 1 | 0.465 0.426 0.314 | 7 | 7.712 | -0.712 | 36.23 | 2.05 | +0.04 |
| Cl8 | 1 | 0.725 0.602 0.094 | 7 | 7.596 | -0.596 | 29.74 | 1.92 | 0.00 |
| Cl9 | 1 | 0.238 0.589 0.083 | 7 | 7.605 | -0.605 | 30.89 | 1.95 | 0.00 |
| Cl10 | 1 | 0.201 0.705 0.556 | 7 | 7.717 | -0.717 | 38.95 | 2.10 | +0.05 |
| Cl11 | 1 | 0.900 0.586 0.320 | 7 | 7.705 | -0.705 | 36.03 | 2.05 | +0.04 |
| Cl12 | 1 | 0.083 0.658 0.838 | 7 | 7.679 | -0.679 | 33.25 | 1.99 | +0.04 |
| Cl13 | 1 | 0.802 0.938 0.878 | 7 | 7.716 | -0.716 | 28.32 | 1.89 | +0.06 |
| Cl14 | 1 | 0.916 0.121 0.659 | 7 | 7.745 | -0.745 | 30.95 | 1.95 | +0.04 |
| Cl15 | 1 | 0.671 0.890 0.655 | 7 | 7.750 | -0.750 | 34.38 | 2.02 | +0.04 |
| Cl16 | 1 | 0.460 0.838 0.099 | 7 | 7.654 | -0.654 | 26.73 | 1.85 | +0.03 |
| Cl17 | 1 | 0.330 0.940 0.877 | 7 | 7.717 | -0.717 | 28.41 | 1.89 | +0.06 |
| Cl18 | 1 | 0.595 0.863 0.337 | 7 | 7.607 | -0.607 | 33.86 | 2.01 | 0.00 |
| Cl19 | 1 | 0.082 0.871 0.333 | 7 | 7.609 | -0.609 | 32.49 | 1.98 | 0.00 |
| Cl20 | 1 | 0.218 0.065 0.105 | 7 | 7.635 | -0.635 | 31.84 | 1.97 | +0.03 |
| Cl21 | 1 | 0.687 0.063 0.109 | 7 | 7.637 | -0.637 | 32.54 | 1.98 | +0.03 |
| Cl22 | 1 | 0.424 0.125 0.658 | 7 | 7.749 | -0.749 | 31.96 | 1.97 | +0.04 |
| Cl23 | 1 | 0.330 0.127 0.346 | 7 | 7.636 | -0.636 | 38.82 | 2.10 | 0.00 |
| Cl24 | 1 | 0.559 0.159 0.884 | 7 | 7.715 | -0.715 | 27.13 | 1.86 | +0.06 |

For an error bar the charges were found again in r²SCAN+U with lighter settings: 500 eV, a 2×1×1 mesh, a grid of 100×180×192 points and no rVV10.

```
* Integrated atomic properties
# Integrable properties 1 to 4
# Id   cp   ncp   Name  Z   mult     Volume            Pop             Lap          electrons
  1    1    1      Cl   17  --   2.12188521E+02  1.71896759E+01  1.09700336E-01  7.60273637E+00
  2    2    2      Cl   17  --   2.46239693E+02  1.71770704E+01  4.61621076E+00  7.73100786E+00
  3    3    3      Cl   17  --   2.61913943E+02  1.75806652E+01 -8.14439183E-01  7.73138278E+00
  4    4    4      Cl   17  --   2.52467650E+02  1.74014347E+01 -2.23703957E-01  7.66760224E+00
  5    5    5      Cl   17  --   2.20582902E+02  1.73449170E+01  4.42677265E-01  7.60558317E+00
  6    6    6      Cl   17  --   2.60605360E+02  1.70983992E+01  6.77998174E-01  7.74036618E+00
  7    7    7      Cl   17  --   2.44435580E+02  1.71837017E+01  8.94953756E-01  7.71280687E+00
  8    8    8      Cl   17  --   2.00898744E+02  1.70982805E+01  1.14651233E+00  7.59789863E+00
  9    9    9      Cl   17  --   2.08547011E+02  1.83931746E+01 -5.38919520E-01  7.60568629E+00
  10   10   10     Cl   17  --   2.63129137E+02  1.82031998E+01 -8.10105239E-01  7.71750561E+00
  11   11   11     Cl   17  --   2.42962168E+02  1.72003874E+01  2.83794963E-01  7.70705055E+00
  12   12   12     Cl   17  --   2.24384196E+02  1.72365404E+01 -1.85738053E+00  7.67996128E+00
  13   13   13     Cl   17  --   1.91421509E+02  1.78072630E+01  2.04725274E+00  7.72216184E+00
  14   14   14     Cl   17  --   2.09007163E+02  1.71543470E+01 -1.14304637E+00  7.74843858E+00
  15   15   15     Cl   17  --   2.31729636E+02  1.81357468E+01 -4.95293732E-01  7.75257758E+00
  16   16   16     Cl   17  --   1.80035906E+02  2.07051178E+01 -1.46451456E+00  7.65173634E+00
  17   17   17     Cl   17  --   1.91959373E+02  1.79875122E+01 -1.49380928E+00  7.72042570E+00
  18   18   18     Cl   17  --   2.28729419E+02  1.70045481E+01  3.94207293E-01  7.60891526E+00
  19   19   19     Cl   17  --   2.19377245E+02  1.92061210E+01 -1.99979081E+00  7.61051272E+00
  20   20   20     Cl   17  --   2.14888309E+02  1.76907997E+01  1.09521708E+00  7.63786716E+00
  21   21   21     Cl   17  --   2.19799860E+02  1.75390945E+01 -4.49269863E-01  7.63948550E+00
  22   22   22     Cl   17  --   2.15889488E+02  1.70648934E+01 -1.98259396E-02  7.75244198E+00
  23   23   23     Cl   17  --   2.61809341E+02  1.74880659E+01  5.33062465E-01  7.63575538E+00
  24   24   24     Cl   17  --   1.82752778E+02  1.72842232E+01 -2.43809423E-01  7.71287680E+00
  25   25   25     Co   27  --   8.63467614E+01  3.15560406E+01 -3.05668831E+00  1.57812251E+01
  26   26   26     Co   27  --   8.57595299E+01  2.55229513E+01 -5.75484117E-01  1.57732519E+01
  27   27   27     Co   27  --   7.02026294E+01  2.46937730E+01  3.67004200E-01  1.57279413E+01
  28   28   28     Co   27  --   6.80469293E+01  2.77251592E+01 -5.81722985E-01  1.57360499E+01
  29   29   29     Rb   37  --   1.98419028E+02  3.45944220E+01  1.48049888E-01  8.11464848E+00
  30   30   30     Rb   37  --   1.87607334E+02  3.47078330E+01 -4.55898408E-01  8.12935120E+00
  31   31   31     Rb   37  --   1.95727986E+02  3.50326956E+01 -3.04974016E-01  8.13099168E+00
  32   32   32     Rb   37  --   1.93232651E+02  3.45163760E+01  3.84898268E-01  8.13031027E+00
  33   33   33     Cs   55  --   2.52678949E+02  5.69119279E+01  5.96269524E-01  8.12451081E+00
  34   34   34     Cs   55  --   2.49990576E+02  5.08327183E+01  2.25980763E-01  8.12512441E+00
  35   35   35     Cs   55  --   2.80282051E+02  5.17457910E+01  1.01696616E-01  8.11939026E+00
  36   36   36     Cs   55  --   2.48517420E+02  5.12412823E+01  2.43435275E+00  8.12165794E+00
  37   37   37     Tl   81  --   2.24715913E+02  7.72542498E+01 -1.69289368E-01  1.42169552E+01
  38   38   38     Tl   81  --   2.43129666E+02  7.55289254E+01 -7.11354703E-01  1.42150552E+01
  39   39   39     Tl   81  --   1.22989528E+02  7.27669371E+01 -1.89075957E-01  1.36377463E+01
  40   40   40     Tl   81  --   1.19699535E+02  7.68675402E+01  1.09855709E+00  1.36230095E+01
------------------------------------------------------------------------------------------------
  Sum                            8.21310142E+03  1.18567380E+03 -1.11839427E-11  3.68000002E+02
```

critic2 took 8.9 s, reading the grids included, with 16 threads (Intel(R) Xeon(R) Processor).

Then they were found with those settings in the hybrid HSE06, with no U.

```
       N       E                     dE             d eps       ncg     rms          rms(c)
DAV:   1    -0.192720306776E+03   -0.19272E+03   -0.53538E+00  2400   0.150E+01    0.238E+01
DAV:   2    -0.192768634306E+03   -0.48328E-01   -0.40710E-01  3210   0.572E+00    0.227E+01
DAV:   3    -0.192770952331E+03   -0.23180E-02   -0.54523E-02  3060   0.287E+00    0.180E+01
DAV:   4    -0.192770884087E+03    0.68244E-04   -0.11618E-02  2340   0.580E-01    0.140E+01
DAV:   5    -0.192770499300E+03    0.38479E-03   -0.49822E-03  1770   0.677E-01    0.107E+01
DAV:   6    -0.192770174650E+03    0.32465E-03   -0.18252E-03  1560   0.475E-01    0.825E+00
DAV:   7    -0.192769976653E+03    0.19800E-03   -0.14589E-03  1530   0.348E-01    0.630E+00
DAV:   8    -0.192769906449E+03    0.70204E-04   -0.12650E-03  1380   0.302E-01    0.475E+00
DAV:   9    -0.192769888961E+03    0.17487E-04   -0.71161E-04  1260   0.269E-01    0.360E+00
DAV:  10    -0.192769907707E+03   -0.18746E-04   -0.59084E-04  1260   0.274E-01    0.271E+00
DAV:  11    -0.192769931904E+03   -0.24197E-04   -0.35459E-04  1200   0.232E-01    0.205E+00
DAV:  12    -0.192769963644E+03   -0.31740E-04   -0.30604E-04  1200   0.224E-01    0.155E+00
DAV:  13    -0.192769996191E+03   -0.32547E-04   -0.26024E-04  1200   0.199E-01    0.118E+00
DAV:  14    -0.192770026109E+03   -0.29918E-04   -0.21800E-04  1200   0.190E-01
   1 F= -.19277003E+03 E0= -.19277003E+03  d E =-.637619-121  mag=    12.0000
```

```
* Integrated atomic properties
# Integrable properties 1 to 4
# Id   cp   ncp   Name  Z   mult     Volume            Pop             Lap          electrons
  1    1    1      Cl   17  --   2.12260647E+02  1.71947836E+01  9.82918595E-02  7.60786854E+00
  2    2    2      Cl   17  --   2.46062530E+02  1.71751180E+01  4.72545364E+00  7.72920415E+00
  3    3    3      Cl   17  --   2.61701197E+02  1.75799468E+01 -6.76050638E-01  7.73076751E+00
  4    4    4      Cl   17  --   2.52589361E+02  1.74042201E+01 -2.15928500E-01  7.67058995E+00
  5    5    5      Cl   17  --   2.20638791E+02  1.73500874E+01  4.28173060E-01  7.61078634E+00
  6    6    6      Cl   17  --   2.60308648E+02  1.70976913E+01  6.69977961E-01  7.73968914E+00
  7    7    7      Cl   17  --   2.44455752E+02  1.71850034E+01  8.87764122E-01  7.71447268E+00
  8    8    8      Cl   17  --   2.01114513E+02  1.71056288E+01  1.15018151E+00  7.60522786E+00
  9    9    9      Cl   17  --   2.08763757E+02  1.84009793E+01 -5.25472554E-01  7.61353348E+00
  10   10   10     Cl   17  --   2.63074483E+02  1.82073099E+01 -7.59374884E-01  7.72194822E+00
  11   11   11     Cl   17  --   2.42918387E+02  1.72034136E+01  3.53675609E-01  7.71034267E+00
  12   12   12     Cl   17  --   2.24529369E+02  1.72406809E+01 -1.96935245E+00  7.68418154E+00
  13   13   13     Cl   17  --   1.91399634E+02  1.78082609E+01  1.93155407E+00  7.72267302E+00
  14   14   14     Cl   17  --   2.08963232E+02  1.71570010E+01 -1.08462113E+00  7.75080812E+00
  15   15   15     Cl   17  --   2.31749589E+02  1.81389127E+01 -6.57558480E-01  7.75562033E+00
  16   16   16     Cl   17  --   1.80186331E+02  2.07118421E+01 -1.42188767E+00  7.65805100E+00
  17   17   17     Cl   17  --   1.91959463E+02  1.79892635E+01 -1.37964401E+00  7.72170808E+00
  18   18   18     Cl   17  --   2.28853358E+02  1.70111262E+01  1.96499023E-01  7.61573048E+00
  19   19   19     Cl   17  --   2.19558790E+02  1.92130921E+01 -2.01405544E+00  7.61769891E+00
  20   20   20     Cl   17  --   2.14957724E+02  1.76950964E+01  1.09392021E+00  7.64190027E+00
  21   21   21     Cl   17  --   2.19950840E+02  1.75442660E+01 -4.23795962E-01  7.64439323E+00
  22   22   22     Cl   17  --   2.15763027E+02  1.70670669E+01 -1.02273311E-02  7.75430331E+00
  23   23   23     Cl   17  --   2.61909331E+02  1.74926666E+01  4.03328575E-01  7.64071715E+00
  24   24   24     Cl   17  --   1.82580567E+02  1.72838552E+01 -2.50887422E-01  7.71190195E+00
  25   25   25     Co   27  --   8.67933394E+01  3.15631971E+01 -3.28215462E+00  1.57883395E+01
  26   26   26     Co   27  --   8.61728536E+01  2.55296492E+01 -5.75743062E-01  1.57798374E+01
  27   27   27     Co   27  --   7.06762061E+01  2.47004958E+01  3.93498123E-01  1.57345012E+01
  28   28   28     Co   27  --   6.85477544E+01  2.77340152E+01 -6.43197025E-01  1.57447585E+01
  29   29   29     Rb   37  --   1.98759425E+02  3.45938769E+01  1.33125057E-01  8.11412015E+00
  30   30   30     Rb   37  --   1.87884296E+02  3.47077627E+01 -4.75705426E-01  8.12904471E+00
  31   31   31     Rb   37  --   1.96051049E+02  3.50328945E+01 -2.92307702E-01  8.13111071E+00
  32   32   32     Rb   37  --   1.93540935E+02  3.45169529E+01  3.71868207E-01  8.13086521E+00
  33   33   33     Cs   55  --   2.52376494E+02  5.69092178E+01  7.15050522E-01  8.12153024E+00
  34   34   34     Cs   55  --   2.49672969E+02  5.08298562E+01  2.15817057E-01  8.12180523E+00
  35   35   35     Cs   55  --   2.80093423E+02  5.17432448E+01  3.36455345E-02  8.11692452E+00
  36   36   36     Cs   55  --   2.48197537E+02  5.12382981E+01  2.38068784E+00  8.11849961E+00
  37   37   37     Tl   81  --   2.24043923E+02  7.72334098E+01 -1.98040202E-01  1.41972307E+01
  38   38   38     Tl   81  --   2.42834006E+02  7.55074034E+01 -2.52275325E-01  1.41945925E+01
  39   39   39     Tl   81  --   1.22252970E+02  7.27371202E+01 -2.13237844E-01  1.36081370E+01
  40   40   40     Tl   81  --   1.18954916E+02  7.68388971E+01  1.13900570E+00  1.35945870E+01
------------------------------------------------------------------------------------------------
  Sum                            8.21310142E+03  1.18567360E+03 -1.77220461E-11  3.68000002E+02
```

The error bar is the root of the sum of the squares of the two changes in each element's mean. It covers the settings and the choice between these two functionals, and not the choice of how to divide space.

| Element | First run (e) | Lighter settings (e) | HSE06 (e) | ± |
| --- | --- | --- | --- | --- |
| Cs | +0.875 | +0.877 | +0.880 | 0.004 |
| Rb | +0.872 | +0.874 | +0.874 | 0.002 |
| Tl | +1.075 | +1.077 | +1.101 | 0.025 |
| Co | +1.243 | +1.245 | +1.238 | 0.008 |
| Cl | -0.677 | -0.679 | -0.682 | 0.004 |

Hirshfeld's rule divides space otherwise. It shares the density at each point among the atoms in proportion to their free, neutral densities, and usually gives smaller charges. Here it was applied to the smooth valence density of the first run.

```
* Integrated atomic properties
# Integrable properties 1 to 4
# Id   cp   ncp   Name  Z   mult     Volume            Pop             Lap          electrons
  1    1    1      Cl   17  --   1.66733830E+02  1.68906020E+01 -9.25060081E-01  7.18272865E+00
  2    2    2      Cl   17  --   1.72173102E+02  1.69686065E+01 -1.02437862E+00  7.20845491E+00
  3    3    3      Cl   17  --   1.77445360E+02  1.74311031E+01 -1.03411429E+00  7.20048572E+00
  4    4    4      Cl   17  --   1.78605624E+02  1.70824779E+01 -1.01826699E+00  7.14425584E+00
  5    5    5      Cl   17  --   1.70961647E+02  1.76094947E+01 -9.25071500E-01  7.18527469E+00
  6    6    6      Cl   17  --   1.77795764E+02  1.68894125E+01 -1.07937287E+00  7.20111982E+00
  7    7    7      Cl   17  --   1.71712614E+02  1.72088300E+01 -1.01776263E+00  7.19105010E+00
  8    8    8      Cl   17  --   1.61242375E+02  1.69746496E+01 -8.94757923E-01  7.19284384E+00
  9    9    9      Cl   17  --   1.64666372E+02  1.69738277E+01 -9.05784215E-01  7.19481730E+00
  10   10   10     Cl   17  --   1.82899358E+02  1.71520948E+01 -9.85926564E-01  7.20702237E+00
  11   11   11     Cl   17  --   1.72360255E+02  1.73039871E+01 -9.56884084E-01  7.20285690E+00
  12   12   12     Cl   17  --   1.65316505E+02  1.88375590E+01 -1.07418327E+00  7.14937261E+00
  13   13   13     Cl   17  --   1.49139550E+02  1.72297503E+01 -1.13876252E+00  7.15866181E+00
  14   14   14     Cl   17  --   1.57440637E+02  1.78221101E+01 -1.14564592E+00  7.21065867E+00
  15   15   15     Cl   17  --   1.68064516E+02  1.69604143E+01 -1.07562134E+00  7.23090485E+00
  16   16   16     Cl   17  --   1.45208207E+02  1.74452902E+01 -1.04833098E+00  7.14436363E+00
  17   17   17     Cl   17  --   1.49117172E+02  1.68061204E+01 -1.13303237E+00  7.15951578E+00
  18   18   18     Cl   17  --   1.73960085E+02  1.70489726E+01 -9.22090665E-01  7.18567967E+00
  19   19   19     Cl   17  --   1.68959696E+02  1.76841010E+01 -9.38366702E-01  7.18540998E+00
  20   20   20     Cl   17  --   1.64833425E+02  1.71803957E+01 -1.03297029E+00  7.14110413E+00
  21   21   21     Cl   17  --   1.66892909E+02  1.70387341E+01 -1.03843445E+00  7.14226209E+00
  22   22   22     Cl   17  --   1.60239133E+02  1.91585985E+01 -1.14951670E+00  7.21439299E+00
  23   23   23     Cl   17  --   1.84796310E+02  1.69795579E+01 -9.94775882E-01  7.18596879E+00
  24   24   24     Cl   17  --   1.44219420E+02  1.80982678E+01 -1.11951137E+00  7.14662467E+00
  25   25   25     Co   27  --   1.70643360E+02  2.62076610E+01  1.21261974E+00  1.67571006E+01
  26   26   26     Co   27  --   1.71227771E+02  2.86532960E+01  1.24745347E+00  1.67543024E+01
  27   27   27     Co   27  --   1.25357939E+02  2.62236627E+01  1.53496383E+00  1.67839953E+01
  28   28   28     Co   27  --   1.21482450E+02  2.63043358E+01  1.49945828E+00  1.67947007E+01
  29   29   29     Rb   37  --   3.10745401E+02  3.53718362E+01  1.77112515E+00  8.77118130E+00
  30   30   30     Rb   37  --   2.90619230E+02  3.52276562E+01  1.65206355E+00  8.76263358E+00
  31   31   31     Rb   37  --   3.23280240E+02  3.64691870E+01  1.57931140E+00  8.74601751E+00
  32   32   32     Rb   37  --   3.25420910E+02  3.54396382E+01  1.67239580E+00  8.77425167E+00
  33   33   33     Cs   55  --   3.46538412E+02  5.32996586E+01  1.93759648E+00  8.80006251E+00
  34   34   34     Cs   55  --   3.32941245E+02  5.31819126E+01  1.91378662E+00  8.78414392E+00
  35   35   35     Cs   55  --   3.95524984E+02  5.44170081E+01  1.75416020E+00  8.73998369E+00
  36   36   36     Cs   55  --   3.33443437E+02  5.44659646E+01  1.96535284E+00  8.80283078E+00
  37   37   37     Tl   81  --   2.85428724E+02  7.66478656E+01  1.02000690E+00  1.46426654E+01
  38   38   38     Tl   81  --   2.95439028E+02  7.99000543E+01  9.06594011E-01  1.46050295E+01
  39   39   39     Tl   81  --   1.95245230E+02  7.85474475E+01  1.46875970E+00  1.45558869E+01
  40   40   40     Tl   81  --   1.94979193E+02  7.73734206E+01  1.44297425E+00  1.45593840E+01
------------------------------------------------------------------------------------------------
  Sum                            8.21310142E+03  1.19450556E+03  1.40893519E-10  3.68000000E+02
```

critic2 took 23.0 s, reading the grids included, with 16 threads (AMD EPYC).

| Element | Valence | Mean N | Hirshfeld charge (e) | Bader charge (e) |
| --- | --- | --- | --- | --- |
| Cs | 9 | 8.782 | +0.218 | +0.875 |
| Rb | 9 | 8.764 | +0.236 | +0.872 |
| Tl | 15 | 14.591 | +0.409 | +1.075 |
| Co | 17 | 16.773 | +0.227 | +1.243 |
| Cl | 7 | 7.182 | -0.182 | -0.677 |

The nominal charges are oxidation states that were assumed with the composition, and not calculated, so they need not be this structure's. Against them the mean Bader charges are Cs +0.88 for +1 (88%), Rb +0.87 for +1 (87%), Tl +1.07 for +1 (107%), Co +1.24 for +3 (41%) and Cl -0.68 for -1 (68%).

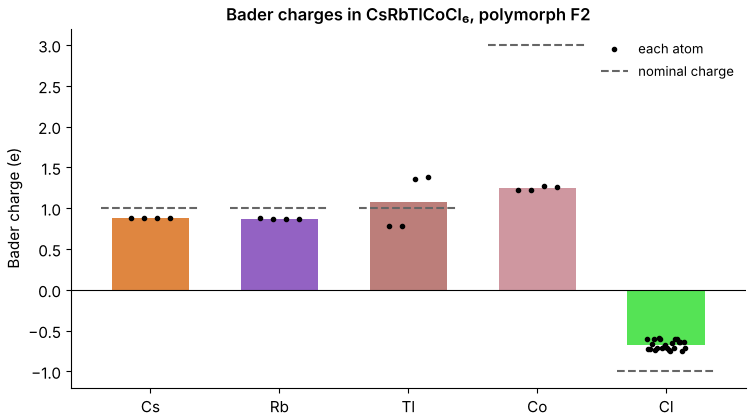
Ordering F2-143 (P1). The Bader charge of each atom (dots) and each element's mean (bars), with the assumed nominal charges (dashed).

Neighbours are pairs with no third atom in the sphere that they span, and within 1.2 times either atom's nearest distance, with each distance scaled by the two covalent radii. A contact with under a fifth of the density of the densest one between the same elements is left out, as is one whose line dips twice. Along each pair's straight line the density of all electrons was interpolated, and its least value found. That lies close to the bond critical point of an unbent bond. It is low where closed shells touch, and higher where electrons are shared. Its place divides the distance into two radii.

| Pair | Distance (Å) | In the cell | Least density (e/Å³) | First radius (Å) | Second radius (Å) |
| --- | --- | --- | --- | --- | --- |
| Co1–Cl3 | 2.240 | 1 | 0.514 | 1.01 | 1.23 |
| Co2–Cl11 | 2.241 | 1 | 0.514 | 1.01 | 1.23 |
| Co1–Cl2 | 2.252 | 1 | 0.500 | 1.01 | 1.24 |
| Co1–Cl10 | 2.257 | 1 | 0.500 | 1.02 | 1.24 |
| Co2–Cl6 | 2.267 | 1 | 0.486 | 1.02 | 1.25 |
| Co2–Cl7 | 2.277 | 1 | 0.474 | 1.00 | 1.28 |
| Co2–Cl4 | 2.290 | 1 | 0.459 | 1.01 | 1.28 |
| Co1–Cl12 | 2.303 | 1 | 0.444 | 1.01 | 1.29 |
| Co3–Cl15 | 2.348 | 1 | 0.410 | 1.03 | 1.31 |
| Co4–Cl24 | 2.369 | 1 | 0.390 | 1.04 | 1.33 |
| Co3–Cl22 | 2.379 | 1 | 0.383 | 1.05 | 1.33 |
| Co3–Cl14 | 2.386 | 1 | 0.377 | 1.05 | 1.34 |
| Co4–Cl17 | 2.417 | 1 | 0.354 | 1.06 | 1.35 |
| Co4–Cl16 | 2.418 | 1 | 0.349 | 1.06 | 1.35 |
| Co4–Cl13 | 2.422 | 1 | 0.354 | 1.07 | 1.36 |
| Co4–Cl20 | 2.494 | 1 | 0.306 | 1.10 | 1.40 |
| Co4–Cl21 | 2.508 | 1 | 0.293 | 1.10 | 1.40 |
| Co3–Cl24 | 2.522 | 1 | 0.284 | 1.11 | 1.41 |
| Co3–Cl13 | 2.572 | 1 | 0.256 | 1.13 | 1.44 |
| Co3–Cl17 | 2.585 | 1 | 0.249 | 1.14 | 1.45 |
| Tl4–Cl18 | 2.514 | 1 | 0.463 | 1.26 | 1.26 |
| Tl4–Cl19 | 2.522 | 1 | 0.456 | 1.26 | 1.26 |
| Tl3–Cl1 | 2.527 | 1 | 0.455 | 1.26 | 1.26 |
| Tl3–Cl5 | 2.531 | 1 | 0.452 | 1.27 | 1.27 |
| Tl3–Cl8 | 2.533 | 1 | 0.449 | 1.27 | 1.27 |
| Tl4–Cl23 | 2.534 | 1 | 0.443 | 1.27 | 1.27 |
| Tl3–Cl9 | 2.551 | 1 | 0.433 | 1.28 | 1.28 |
| Tl4–Cl20 | 2.663 | 1 | 0.344 | 1.30 | 1.36 |
| Tl4–Cl21 | 2.665 | 1 | 0.342 | 1.31 | 1.36 |
| Tl4–Cl16 | 2.715 | 1 | 0.307 | 1.33 | 1.38 |
| Tl3–Cl4 | 2.820 | 1 | 0.244 | 1.38 | 1.44 |
| Tl3–Cl12 | 2.871 | 1 | 0.220 | 1.41 | 1.46 |
| Tl1–Cl7 | 3.010 | 1 | 0.167 | 1.50 | 1.50 |
| Tl1–Cl11 | 3.183 | 1 | 0.119 | 1.59 | 1.59 |
| Tl2–Cl14 | 3.196 | 1 | 0.118 | 1.60 | 1.60 |
| Tl1–Cl9 | 3.203 | 1 | 0.109 | 1.60 | 1.60 |
| Tl2–Cl17 | 3.216 | 1 | 0.108 | 1.61 | 1.61 |
| Tl2–Cl22 | 3.257 | 1 | 0.105 | 1.63 | 1.63 |
| Tl2–Cl13 | 3.279 | 1 | 0.095 | 1.64 | 1.64 |
| Co3–Co4 | 3.111 | 1 | 0.107 | 1.46 | 1.65 |
| Tl4–Co4 | 3.356 | 1 | 0.099 | 1.75 | 1.61 |
| Rb4–Cl2 | 3.085 | 1 | 0.117 | 1.51 | 1.57 |
| Rb2–Cl2 | 3.090 | 1 | 0.115 | 1.51 | 1.58 |
| Rb3–Cl3 | 3.103 | 1 | 0.113 | 1.52 | 1.58 |
| Rb4–Cl11 | 3.124 | 1 | 0.108 | 1.53 | 1.59 |
| Rb2–Cl24 | 3.140 | 1 | 0.099 | 1.54 | 1.60 |
| Rb4–Cl15 | 3.141 | 1 | 0.100 | 1.54 | 1.60 |
| Rb3–Cl7 | 3.169 | 1 | 0.099 | 1.55 | 1.62 |
| Rb3–Cl23 | 3.170 | 1 | 0.091 | 1.58 | 1.58 |
| Rb1–Cl5 | 3.251 | 1 | 0.084 | 1.59 | 1.66 |
| Rb3–Cl22 | 3.255 | 1 | 0.080 | 1.59 | 1.66 |
| Rb4–Cl18 | 3.259 | 1 | 0.075 | 1.60 | 1.66 |
| Rb1–Cl7 | 3.280 | 1 | 0.078 | 1.61 | 1.67 |
| Rb4–Cl19 | 3.283 | 1 | 0.072 | 1.61 | 1.67 |
| Rb2–Cl3 | 3.301 | 1 | 0.073 | 1.62 | 1.68 |
| Rb1–Cl1 | 3.307 | 1 | 0.075 | 1.62 | 1.69 |
| Rb4–Cl10 | 3.311 | 1 | 0.074 | 1.62 | 1.69 |
| Rb3–Cl14 | 3.314 | 1 | 0.071 | 1.62 | 1.69 |
| Rb2–Cl6 | 3.317 | 1 | 0.071 | 1.63 | 1.69 |
| Rb3–Cl6 | 3.372 | 1 | 0.065 | 1.65 | 1.72 |
| Rb2–Cl14 | 3.406 | 1 | 0.062 | 1.67 | 1.74 |
| Rb2–Cl22 | 3.448 | 1 | 0.057 | 1.69 | 1.76 |
| Rb2–Cl1 | 3.489 | 1 | 0.047 | 1.71 | 1.78 |
| Rb1–Cl4 | 3.502 | 1 | 0.049 | 1.72 | 1.79 |
| Rb2–Cl5 | 3.537 | 1 | 0.043 | 1.73 | 1.80 |
| Rb1–Cl20 | 3.539 | 1 | 0.046 | 1.73 | 1.80 |
| Rb1–Cl21 | 3.571 | 1 | 0.044 | 1.71 | 1.86 |
| Rb1–Cl23 | 3.582 | 1 | 0.043 | 1.76 | 1.83 |
| Rb1–Cl24 | 3.792 | 1 | 0.026 | 1.86 | 1.93 |
| Cs1–Cl2 | 3.347 | 1 | 0.096 | 1.71 | 1.64 |
| Cs3–Cl6 | 3.391 | 1 | 0.089 | 1.73 | 1.66 |
| Cs4–Cl8 | 3.402 | 1 | 0.087 | 1.74 | 1.67 |
| Cs1–Cl9 | 3.415 | 1 | 0.084 | 1.74 | 1.67 |
| Cs2–Cl1 | 3.428 | 1 | 0.083 | 1.75 | 1.68 |
| Cs1–Cl8 | 3.478 | 1 | 0.075 | 1.77 | 1.70 |
| Cs3–Cl19 | 3.511 | 1 | 0.070 | 1.79 | 1.72 |
| Cs3–Cl18 | 3.541 | 1 | 0.067 | 1.81 | 1.74 |
| Cs2–Cl24 | 3.546 | 1 | 0.066 | 1.81 | 1.74 |
| Cs4–Cl16 | 3.551 | 1 | 0.065 | 1.81 | 1.74 |
| Cs1–Cl12 | 3.558 | 1 | 0.063 | 1.81 | 1.74 |
| Cs2–Cl14 | 3.560 | 1 | 0.064 | 1.82 | 1.74 |
| Cs1–Cl13 | 3.583 | 1 | 0.061 | 1.83 | 1.76 |
| Cs4–Cl19 | 3.586 | 1 | 0.060 | 1.83 | 1.76 |
| Cs2–Cl5 | 3.588 | 1 | 0.061 | 1.83 | 1.76 |
| Cs3–Cl14 | 3.590 | 1 | 0.060 | 1.83 | 1.76 |
| Cs2–Cl13 | 3.597 | 1 | 0.059 | 1.83 | 1.76 |
| Cs2–Cl17 | 3.599 | 1 | 0.059 | 1.84 | 1.76 |
| Cs3–Cl15 | 3.605 | 1 | 0.059 | 1.84 | 1.77 |
| Cs4–Cl16 | 3.606 | 1 | 0.058 | 1.84 | 1.77 |
| Cs4–Cl9 | 3.608 | 1 | 0.059 | 1.84 | 1.77 |
| Cs2–Cl24 | 3.616 | 1 | 0.057 | 1.84 | 1.77 |
| Cs1–Cl17 | 3.618 | 1 | 0.057 | 1.85 | 1.77 |
| Cs2–Cl22 | 3.625 | 1 | 0.056 | 1.85 | 1.78 |
| Cs3–Cl22 | 3.626 | 1 | 0.057 | 1.85 | 1.78 |
| Cs4–Cl21 | 3.632 | 1 | 0.055 | 1.85 | 1.78 |
| Cs4–Cl20 | 3.641 | 1 | 0.054 | 1.86 | 1.78 |
| Cs2–Cl20 | 3.647 | 1 | 0.050 | 1.86 | 1.79 |
| Cs1–Cl16 | 3.653 | 1 | 0.050 | 1.86 | 1.79 |
| Cs4–Cl13 | 3.653 | 1 | 0.051 | 1.86 | 1.79 |
| Cs1–Cl15 | 3.658 | 1 | 0.053 | 1.87 | 1.79 |
| Cs4–Cl17 | 3.688 | 1 | 0.048 | 1.88 | 1.81 |
| Cs2–Cl21 | 3.702 | 1 | 0.044 | 1.89 | 1.81 |
| Cs4–Cl18 | 3.702 | 1 | 0.048 | 1.89 | 1.81 |
| Cs3–Cl23 | 3.719 | 1 | 0.047 | 1.90 | 1.82 |
| Cs1–Cl12 | 3.735 | 1 | 0.045 | 1.90 | 1.83 |
| Cs3–Cl23 | 3.848 | 1 | 0.037 | 1.96 | 1.89 |
| Cs4–Cl11 | 4.027 | 1 | 0.025 | 2.05 | 1.97 |
| Cs1–Cl5 | 4.042 | 1 | 0.025 | 2.06 | 1.98 |
| Rb2–Co3 | 3.975 | 1 | 0.033 | 1.87 | 2.11 |
| Cs3–Co3 | 4.221 | 1 | 0.029 | 2.07 | 2.15 |
| Cs2–Tl2 | 4.501 | 1 | 0.015 | 2.25 | 2.25 |
| Cs4–Tl1 | 4.568 | 1 | 0.014 | 2.28 | 2.28 |
| Cs2–Rb2 | 4.546 | 1 | 0.011 | 2.36 | 2.18 |
| Cs3–Rb4 | 4.595 | 1 | 0.011 | 2.39 | 2.21 |
| Rb2–Rb3 | 4.438 | 1 | 0.012 | 2.22 | 2.22 |
| Rb2–Rb3 | 4.547 | 1 | 0.007 | 2.27 | 2.27 |

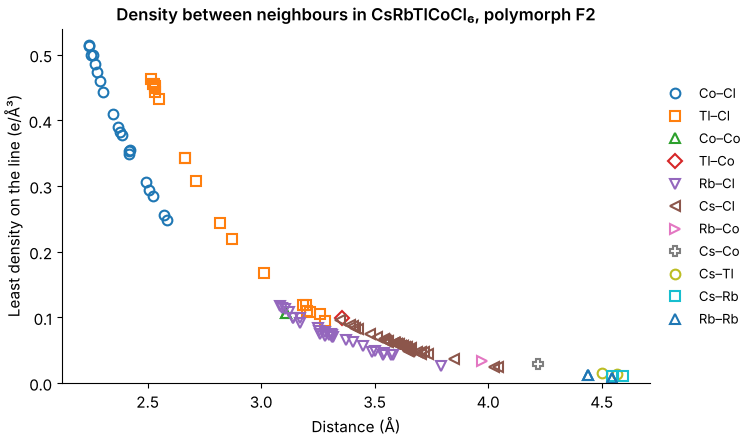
Ordering F2-143 (P1). The least electron density on the straight line between each pair of neighbours, against their distance.

This is the density in e/Å³ along the densest contact of each pair of elements, against the share of the way from the first atom to the second.

| Share | Co–Cl, 2.24 Å | Tl–Cl, 2.51 Å | Co–Co, 3.11 Å | Tl–Co, 3.36 Å | Rb–Cl, 3.08 Å | Cs–Cl, 3.35 Å | Rb–Co, 3.97 Å | Cs–Co, 4.22 Å | Cs–Tl, 4.50 Å | Cs–Rb, 4.59 Å | Rb–Rb, 4.44 Å |
| --- | --- | --- | --- | --- | --- | --- | --- | --- | --- | --- | --- |
| 0.15 | 22.6 | 30.6 | 9.13 | 13.4 | 6.63 | 10.8 | 2.93 | 3.61 | 2.78 | 2.57 | 2.28 |
| 0.20 | 10.7 | 13.5 | 2.61 | 4.75 | 2.7 | 2.86 | 1.44 | 1.35 | 1.13 | 1.07 | 0.994 |
| 0.25 | 4.37 | 6.27 | 0.805 | 1.67 | 1.56 | 1.39 | 0.634 | 0.658 | 0.517 | 0.476 | 0.372 |
| 0.30 | 1.83 | 2.83 | 0.312 | 0.661 | 0.843 | 0.793 | 0.256 | 0.293 | 0.214 | 0.193 | 0.132 |
| 0.35 | 0.896 | 1.36 | 0.168 | 0.307 | 0.43 | 0.432 | 0.105 | 0.125 | 0.0856 | 0.0753 | 0.0483 |
| 0.40 | 0.578 | 0.753 | 0.123 | 0.171 | 0.223 | 0.231 | 0.05 | 0.0566 | 0.0361 | 0.0314 | 0.0217 |
| 0.45 | 0.514 | 0.519 | 0.108 | 0.118 | 0.135 | 0.132 | 0.0344 | 0.033 | 0.0192 | 0.0162 | 0.0139 |
| 0.50 | 0.577 | 0.463 | 0.11 | 0.0998 | 0.118 | 0.0967 | 0.0344 | 0.0286 | 0.0154 | 0.0118 | 0.0123 |
| 0.55 | 0.727 | 0.517 | 0.126 | 0.102 | 0.154 | 0.109 | 0.0426 | 0.0334 | 0.0187 | 0.012 | 0.0141 |
| 0.60 | 0.958 | 0.669 | 0.166 | 0.127 | 0.248 | 0.169 | 0.0575 | 0.0442 | 0.0312 | 0.0178 | 0.022 |
| 0.65 | 1.27 | 0.922 | 0.256 | 0.188 | 0.428 | 0.3 | 0.0853 | 0.0617 | 0.065 | 0.0387 | 0.0482 |
| 0.70 | 1.65 | 1.28 | 0.495 | 0.349 | 0.741 | 0.552 | 0.145 | 0.0944 | 0.154 | 0.107 | 0.131 |
| 0.75 | 2.02 | 1.7 | 1.2 | 0.827 | 1.23 | 0.986 | 0.314 | 0.176 | 0.407 | 0.313 | 0.371 |
| 0.80 | 2.81 | 2.18 | 3.53 | 2.5 | 1.81 | 1.6 | 0.958 | 0.512 | 1.24 | 0.876 | 0.993 |
| 0.85 | 8.86 | 5.14 | 11.4 | 8.73 | 2.62 | 2.27 | 3.96 | 2.38 | 4.65 | 2.1 | 2.28 |

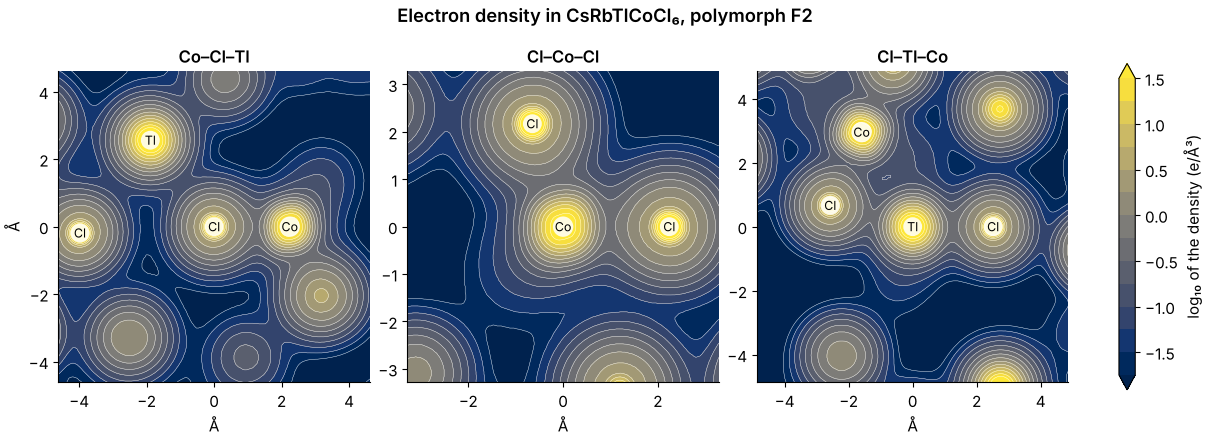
Ordering F2-143 (P1). The density of all electrons in planes through Co–Cl–Tl, Cl–Co–Cl and Cl–Tl–Co, with contours a quarter of a decade apart. Atoms within 0.35 Å of a plane are labelled.

The electron localisation function, ELF, is near 1 where electrons pair, 0.5 in a uniform gas, and near 0 between closed shells. It was found from the smooth valence orbitals, as the mean of the two spins', on a grid of 48×80×84 points, so it is only qualitative near a nucleus, and means nothing inside the cores. These are its values along the same lines.

| Share | Co–Cl | Tl–Cl | Co–Co | Tl–Co | Rb–Cl | Cs–Cl | Rb–Co | Cs–Co | Cs–Tl | Cs–Rb | Rb–Rb |
| --- | --- | --- | --- | --- | --- | --- | --- | --- | --- | --- | --- |
| 0.25 | 0.38 | 0.15 | 0.15 | 0.26 | 0.89 | 0.90 | 0.84 | 0.88 | 0.87 | 0.87 | 0.78 |
| 0.30 | 0.22 | 0.21 | 0.08 | 0.30 | 0.85 | 0.89 | 0.64 | 0.78 | 0.75 | 0.74 | 0.49 |
| 0.35 | 0.12 | 0.30 | 0.05 | 0.21 | 0.70 | 0.81 | 0.23 | 0.45 | 0.41 | 0.37 | 0.10 |
| 0.40 | 0.10 | 0.30 | 0.05 | 0.12 | 0.32 | 0.55 | 0.03 | 0.09 | 0.07 | 0.06 | 0.01 |
| 0.45 | 0.22 | 0.25 | 0.07 | 0.07 | 0.07 | 0.16 | 0.01 | 0.02 | 0.01 | 0.01 | 0.01 |
| 0.50 | 0.48 | 0.29 | 0.08 | 0.06 | 0.06 | 0.05 | 0.02 | 0.01 | 0.01 | 0.01 | 0.01 |
| 0.55 | 0.72 | 0.50 | 0.09 | 0.06 | 0.23 | 0.10 | 0.03 | 0.02 | 0.01 | 0.01 | 0.01 |
| 0.60 | 0.83 | 0.71 | 0.12 | 0.09 | 0.62 | 0.42 | 0.05 | 0.03 | 0.05 | 0.01 | 0.01 |
| 0.65 | 0.86 | 0.80 | 0.17 | 0.14 | 0.82 | 0.75 | 0.07 | 0.04 | 0.17 | 0.07 | 0.09 |
| 0.70 | 0.85 | 0.83 | 0.29 | 0.25 | 0.88 | 0.85 | 0.10 | 0.05 | 0.31 | 0.41 | 0.46 |
| 0.75 | 0.80 | 0.80 | 0.44 | 0.41 | 0.89 | 0.89 | 0.17 | 0.07 | 0.40 | 0.75 | 0.78 |

| Pair | Mean ELF where the density is least |
| --- | --- |
| Co–Cl | 0.17 |
| Tl–Cl | 0.19 |
| Co–Co | 0.07 |
| Tl–Co | 0.06 |
| Rb–Cl | 0.03 |
| Cs–Cl | 0.03 |
| Rb–Co | 0.01 |
| Cs–Co | 0.01 |
| Cs–Tl | 0.01 |
| Cs–Rb | 0.00 |
| Rb–Rb | 0.00 |

Its maxima above 0.6 that lie over 0.45 Å from every nucleus mark bonding pairs, lone pairs, or the closed outer shell of an anion or a cation. One this close to a heavy atom can lie inside its core. In a void with almost no density the function is unreliable. Those over 0.5 Å beyond the nearest atom's covalent radius aren't listed. This is the highest beside each site.

| Nearest site | ELF | Fractional position | Distance (Å) | Next nearest | Its distance (Å) |
| --- | --- | --- | --- | --- | --- |
| Cs1 | 0.91 | 0.562 0.625 0.893 | 0.91 | Cl9 | 3.02 |
| Cs3 | 0.91 | 0.688 0.112 0.464 | 0.91 | Cl22 | 2.86 |
| Cs4 | 0.91 | 0.000 0.788 0.048 | 0.89 | Cl8 | 3.04 |
| Cs2 | 0.91 | 0.042 0.225 0.833 | 0.90 | Cl14 | 3.17 |
| Cl21 | 0.90 | 0.771 0.025 0.119 | 0.80 | Tl4 | 2.91 |
| Cl20 | 0.90 | 0.229 0.125 0.107 | 0.79 | Rb1 | 2.81 |
| Cl4 | 0.90 | 0.042 0.325 0.179 | 0.79 | Co2 | 2.70 |
| Cl9 | 0.90 | 0.333 0.600 0.036 | 0.82 | Cs1 | 2.63 |
| Cl16 | 0.90 | 0.562 0.812 0.095 | 0.79 | Co4 | 2.76 |
| Cl5 | 0.90 | 0.688 0.400 0.976 | 0.78 | Rb1 | 2.53 |
| Cl24 | 0.90 | 0.458 0.188 0.881 | 0.81 | Co4 | 2.78 |
| Cl8 | 0.90 | 0.646 0.600 0.060 | 0.82 | Cs1 | 2.82 |
| Cl1 | 0.90 | 0.354 0.388 0.952 | 0.78 | Rb1 | 2.61 |
| Cl12 | 0.90 | 0.979 0.675 0.833 | 0.79 | Co1 | 2.62 |
| Cl11 | 0.90 | 0.896 0.625 0.274 | 0.77 | Co2 | 2.64 |
| Cl19 | 0.90 | 0.042 0.862 0.286 | 0.79 | Tl4 | 2.77 |
| Cl18 | 0.90 | 0.688 0.850 0.298 | 0.77 | Tl4 | 2.85 |
| Cl13 | 0.90 | 0.792 0.875 0.881 | 0.82 | Co4 | 2.78 |
| Cl17 | 0.90 | 0.333 0.875 0.881 | 0.84 | Co4 | 2.80 |
| Rb1 | 0.90 | 0.438 0.362 0.107 | 0.76 | Cl5 | 2.98 |
| Cl23 | 0.90 | 0.312 0.175 0.310 | 0.79 | Tl4 | 2.87 |
| Rb3 | 0.90 | 0.188 0.338 0.500 | 0.75 | Cl3 | 2.79 |
| Rb4 | 0.90 | 0.667 0.712 0.500 | 0.78 | Cl2 | 2.87 |
| Rb2 | 0.90 | 0.708 0.388 0.679 | 0.75 | Cl2 | 2.64 |
| Cl7 | 0.90 | 0.396 0.412 0.369 | 0.80 | Rb3 | 2.45 |
| Cl10 | 0.90 | 0.292 0.700 0.512 | 0.77 | Co1 | 2.61 |
| Cl3 | 0.90 | 0.979 0.438 0.690 | 0.77 | Co1 | 2.62 |
| Cl2 | 0.90 | 0.562 0.538 0.726 | 0.79 | Rb2 | 2.66 |
| Cl6 | 0.89 | 0.750 0.362 0.500 | 0.79 | Co2 | 2.57 |
| Cl15 | 0.89 | 0.667 0.838 0.690 | 0.79 | Co3 | 2.73 |
| Cl22 | 0.89 | 0.354 0.162 0.690 | 0.78 | Co3 | 2.78 |
| Cl14 | 0.89 | 0.938 0.175 0.679 | 0.81 | Co3 | 2.84 |

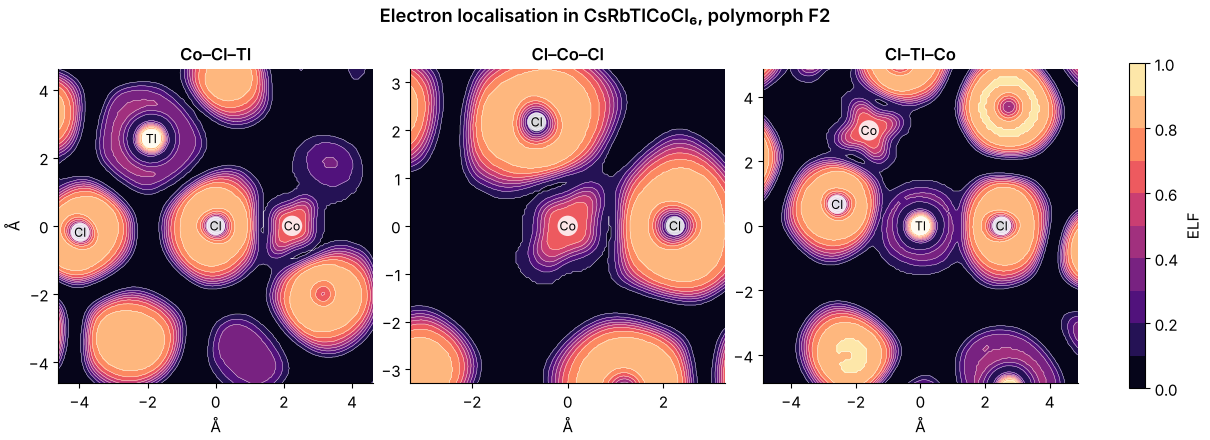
Ordering F2-143 (P1). The electron localisation function of the valence electrons in planes through Co–Cl–Tl, Cl–Co–Cl and Cl–Tl–Co. Atoms within 0.35 Å of a plane are labelled, and values inside their cores mean nothing. Any specks or ragged edges where the density is low are numerical noise.

VASP averages an electron's electrostatic energy in the smooth density over a small sphere round each nucleus. Between atoms of one element, a lower energy tends to bind the core electrons more tightly. It isn't a core level, which also feels exchange and correlation, and the true shape of the atom's own shells inside its sphere. So calculated core levels can split by more or less. These are VASP's values in eV, with the atoms in order of atomic number.

```
 average (electrostatic) potential at core
       1-151.5741       2-151.4047       3-151.2899       4-151.9313       5-151.5345
       6-151.4925       7-151.6728       8-151.5821       9-151.5791      10-151.3804
      11-151.4134      12-151.9451      13-151.7633      14-151.3903      15-151.2927
      16-152.1323      17-151.7450      18-151.9608      19-151.9849      20-152.1006
      21-152.0899      22-151.3682      23-152.0885      24-151.7584      25 -94.6068
      26 -94.7491      27 -94.8165      28 -95.1150      29 -58.8618      30 -58.6905
      31 -58.8443      32 -58.6587      33 -75.7328      34 -75.8932      35 -76.1893
      36 -75.9443      37 -56.8341      38 -56.9289      39 -57.6520      40 -58.0129
```

| Site | Energy at the core (eV) | Below the element's mean (eV) | Madelung potential of the Bader charges (V) | Of the nominal charges (V) |
| --- | --- | --- | --- | --- |
| Cs1 | -75.733 | -0.21 | -6.26 | -7.26 |
| Cs2 | -75.893 | -0.05 | -6.24 | -6.17 |
| Cs3 | -76.189 | +0.25 | -5.70 | -7.74 |
| Cs4 | -75.944 | 0.00 | -6.00 | -9.67 |
| Rb1 | -58.862 | +0.10 | -6.47 | -10.54 |
| Rb2 | -58.691 | -0.07 | -7.03 | -6.43 |
| Rb3 | -58.844 | +0.08 | -6.69 | -6.59 |
| Rb4 | -58.659 | -0.11 | -6.83 | -7.62 |
| Tl1 | -56.834 | -0.52 | -6.40 | -10.36 |
| Tl2 | -56.929 | -0.43 | -5.96 | -4.43 |
| Tl3 | -57.652 | +0.30 | -11.25 | -14.38 |
| Tl4 | -58.013 | +0.66 | -10.40 | -13.45 |
| Co1 | -94.607 | -0.22 | -11.53 | -21.00 |
| Co2 | -94.749 | -0.07 | -11.58 | -23.10 |
| Co3 | -94.817 | -0.01 | -11.41 | -17.50 |
| Co4 | -95.115 | +0.29 | -10.44 | -20.17 |
| Cl1 | -151.574 | -0.11 | +4.63 | +4.43 |
| Cl2 | -151.405 | -0.28 | +6.41 | +13.00 |
| Cl3 | -151.290 | -0.40 | +5.96 | +12.18 |
| Cl4 | -151.931 | +0.24 | +6.09 | +8.04 |
| Cl5 | -151.535 | -0.15 | +4.56 | +3.84 |
| Cl6 | -151.493 | -0.19 | +6.31 | +12.27 |
| Cl7 | -151.673 | -0.01 | +6.26 | +10.74 |
| Cl8 | -151.582 | -0.10 | +4.64 | +3.39 |
| Cl9 | -151.579 | -0.11 | +4.59 | +2.88 |
| Cl10 | -151.380 | -0.31 | +6.00 | +12.08 |
| Cl11 | -151.413 | -0.27 | +5.78 | +9.67 |
| Cl12 | -151.945 | +0.26 | +6.32 | +10.75 |
| Cl13 | -151.763 | +0.08 | +6.84 | +15.49 |
| Cl14 | -151.390 | -0.30 | +6.23 | +13.04 |
| Cl15 | -151.293 | -0.39 | +6.43 | +13.37 |
| Cl16 | -152.132 | +0.45 | +6.61 | +8.27 |
| Cl17 | -151.745 | +0.06 | +6.85 | +15.54 |
| Cl18 | -151.961 | +0.27 | +5.41 | +3.80 |
| Cl19 | -151.985 | +0.30 | +5.43 | +3.66 |
| Cl20 | -152.101 | +0.41 | +6.28 | +7.98 |
| Cl21 | -152.090 | +0.40 | +6.31 | +7.97 |
| Cl22 | -151.368 | -0.32 | +6.31 | +13.17 |
| Cl23 | -152.089 | +0.40 | +5.89 | +5.08 |
| Cl24 | -151.758 | +0.07 | +6.89 | +14.82 |

The Madelung potentials are Ewald sums over point charges at the other nuclei. A higher one binds electrons more tightly, but it leaves out the atom's own charge and the shapes of its neighbours, so it need not follow small shifts. Their energy, E = ½ Σ qV, is -2.97 eV per atom with the Bader charges and -7.19 with the nominal ones.

### Means over the orderings

The weights are scaled to add to one: 0.552, 0.369 and 0.079. The spread is the weighted standard deviation.

| Element | Bader charge (e) | Spread between orderings (e) | Volume (Å³) |
| --- | --- | --- | --- |
| Cs | +0.877 | 0.001 | 38.88 |
| Rb | +0.878 | 0.002 | 28.82 |
| Tl | +1.060 | 0.004 | 25.21 |
| Co | +1.240 | 0.001 | 11.54 |
| Cl | -0.676 | 0.000 | 33.07 |

| Pair | Distance (Å) | Least density (e/Å³) | Orderings that have it |
| --- | --- | --- | --- |
| Co–Cl | 2.377 | 0.396 | F2-20 (P1), F2-1 (P1) and F2-143 (P1) |
| Tl–Cl | 2.860 | 0.263 | F2-20 (P1), F2-1 (P1) and F2-143 (P1) |
| Co–Co | 3.104 | 0.114 | F2-20 (P1), F2-1 (P1) and F2-143 (P1) |
| Cs–Cl | 3.602 | 0.059 | F2-20 (P1), F2-1 (P1) and F2-143 (P1) |
| Rb–Cl | 3.418 | 0.061 | F2-20 (P1), F2-1 (P1) and F2-143 (P1) |
| Rb–Co | 4.047 | 0.032 | F2-20 (P1), F2-1 (P1) and F2-143 (P1) |
| Cs–Co | 4.251 | 0.028 | F2-20 (P1), F2-1 (P1) and F2-143 (P1) |
| Cs–Tl | 4.519 | 0.017 | F2-20 (P1), F2-1 (P1) and F2-143 (P1) |
| Rb–Tl | 4.457 | 0.017 | F2-20 (P1) and F2-1 (P1) |
| Tl–Co | 3.356 | 0.099 | F2-143 (P1) |
| Cs–Rb | 4.571 | 0.011 | F2-143 (P1) |
| Rb–Rb | 4.493 | 0.010 | F2-143 (P1) |

## Inelastic neutron scattering of polymorph F2

The phonons here are calculated in the learned interatomic potential that was used for the structure search.

A neutron that creates a phonon loses that phonon's energy, so the scattering at each momentum transfer Q maps the spectrum. For one mode of angular frequency ω and eigenvector e, the strength is |Σ b·exp(−Q·U·Q/2)·(Q·e)/√m|²·(n + 1)·ħ/(2ω). Σ runs over the primitive cell's N atoms, b is the natural element's coherent scattering length in pymatgen's table, U the atom's mean square displacement, m its mass and n the mode's occupation. The dynamical matrix is taken at Q with the atoms' positions in its phases, so e already holds the phase factor through which the atoms interfere. S(Q, E) is the sum of the strengths in an energy bin, averaged over the directions of Q, and divided by N and by the bin's width. Modes under 0.1 THz are left out.

Polymorph F2 is an ensemble of orderings. This covers ordering F2-20 (P1, 40 atoms), ordering F2-1 (P1, 40 atoms) and ordering F2-143 (P1, 40 atoms), which stand for 55%, 37% and 8% of its weight at 300 K, each for itself and for any uncalculated orderings that are assigned to it.

### Ordering F2-20

The phonons are the learned potential's, from a supercell of 1320 atoms. In each of 40 shells of Q, 0.25 1/Å thick, 100 vectors were drawn at random. The table gives S(Q, E) in thousandths of fm² per meV and atom, averaged over ranges of Q in 1/Å. Empty rows are skipped. Below the optical modes the scattering comes from few of the vectors, and is the least sure. Warming fills the low modes, but its thermal factor also weakens every one-phonon line, so the warm spectrum can lie under the cold one at high energies.

| Energy (meV) | 20 K, Q 0 to 2 | 20 K, Q 2 to 4 | 20 K, Q 4 to 6 | 20 K, Q 6 to 8 | 20 K, Q 8 to 10 | 300 K, Q 2 to 10 |
| --- | --- | --- | --- | --- | --- | --- |
| 0.0 to 1.1 | 10.7 | 127.9 | 362.4 | 620.1 | 752.0 | 1141.5 |
| 1.1 to 2.1 | 22.1 | 268.9 | 670.3 | 975.2 | 1331.4 | 1631.5 |
| 2.1 to 3.2 | 21.5 | 241.8 | 566.5 | 915.6 | 1222.1 | 1163.8 |
| 3.2 to 4.3 | 23.5 | 256.6 | 593.2 | 1002.1 | 1381.5 | 1054.8 |
| 4.3 to 5.4 | 20.4 | 198.5 | 469.2 | 771.3 | 1060.1 | 704.1 |
| 5.4 to 6.4 | 19.3 | 177.2 | 414.4 | 689.8 | 978.4 | 536.8 |
| 6.4 to 7.5 | 16.9 | 145.8 | 352.5 | 560.6 | 785.7 | 408.7 |
| 7.5 to 8.6 | 16.1 | 132.7 | 306.4 | 511.9 | 691.7 | 310.8 |
| 8.6 to 9.6 | 16.6 | 123.5 | 295.7 | 480.6 | 664.2 | 285.4 |
| 9.6 to 10.7 | 19.7 | 144.2 | 353.3 | 588.8 | 805.2 | 331.6 |
| 10.7 to 11.8 | 15.2 | 102.6 | 254.1 | 422.6 | 569.2 | 203.8 |
| 11.8 to 12.9 | 14.6 | 99.9 | 245.7 | 418.9 | 564.4 | 189.2 |
| 12.9 to 13.9 | 22.1 | 157.6 | 378.9 | 663.0 | 885.4 | 285.8 |
| 13.9 to 15.0 | 15.5 | 109.9 | 268.8 | 475.7 | 653.5 | 204.0 |
| 15.0 to 16.1 | 7.7 | 53.7 | 132.6 | 227.0 | 305.5 | 85.6 |
| 16.1 to 17.1 | 12.6 | 81.0 | 202.8 | 338.3 | 489.0 | 139.9 |
| 17.1 to 18.2 | 13.9 | 90.6 | 219.5 | 376.8 | 517.9 | 140.7 |
| 18.2 to 19.3 | 6.2 | 39.2 | 99.7 | 170.5 | 244.4 | 64.6 |
| 19.3 to 20.4 | 10.1 | 63.8 | 161.5 | 278.9 | 391.9 | 109.1 |
| 20.4 to 21.4 | 9.3 | 55.8 | 136.8 | 247.9 | 343.3 | 96.9 |
| 21.4 to 22.5 | 3.1 | 20.0 | 50.5 | 97.3 | 135.9 | 37.9 |
| 22.5 to 23.6 | 2.7 | 19.0 | 46.5 | 73.7 | 109.4 | 33.0 |
| 23.6 to 24.6 | 2.4 | 15.7 | 40.7 | 71.2 | 94.0 | 28.6 |
| 24.6 to 25.7 | 2.1 | 12.6 | 32.8 | 51.9 | 82.7 | 22.4 |
| 25.7 to 26.8 | 1.3 | 8.2 | 20.2 | 38.2 | 52.2 | 14.1 |
| 26.8 to 27.8 | 2.6 | 14.1 | 36.6 | 62.7 | 93.6 | 23.9 |
| 27.8 to 28.9 | 2.2 | 12.6 | 32.3 | 55.0 | 84.0 | 21.0 |
| 28.9 to 30.0 | 0.6 | 3.4 | 10.2 | 14.0 | 20.7 | 5.8 |
| 30.0 to 31.1 | 2.1 | 10.5 | 26.9 | 50.4 | 70.0 | 17.2 |
| 31.1 to 32.1 | 3.1 | 16.1 | 40.9 | 71.2 | 101.4 | 22.6 |
| 32.1 to 33.2 | 4.9 | 22.3 | 62.0 | 103.8 | 143.2 | 33.2 |
| 33.2 to 34.3 | 3.5 | 19.2 | 47.0 | 90.4 | 124.0 | 27.6 |
| 34.3 to 35.3 | 5.2 | 26.8 | 74.5 | 126.3 | 177.0 | 35.1 |
| 35.3 to 36.4 | 3.4 | 15.3 | 43.4 | 75.9 | 110.1 | 21.0 |
| 36.4 to 37.5 | 1.6 | 8.7 | 23.0 | 40.0 | 52.8 | 9.2 |
| 37.5 to 38.6 | 2.7 | 14.9 | 39.3 | 64.3 | 85.6 | 14.6 |
| 38.6 to 39.6 | 1.1 | 5.6 | 15.0 | 25.4 | 32.8 | 6.1 |
| 39.6 to 40.7 | 0.8 | 4.3 | 10.9 | 20.0 | 25.5 | 4.2 |
| 40.7 to 41.8 | 0.2 | 0.8 | 2.2 | 3.1 | 5.2 | 0.8 |

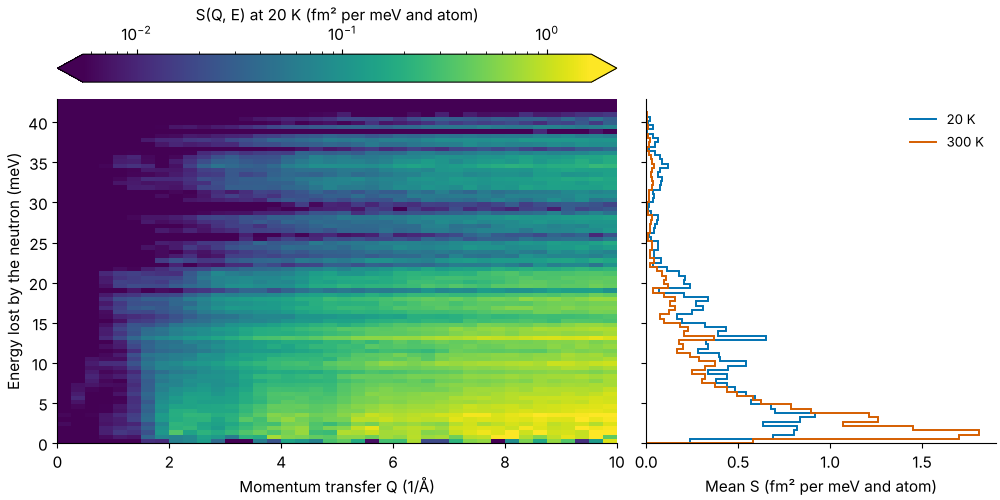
The coherent one-phonon scattering by a powder of ordering F2-20 at 20 K (left, on a logarithmic scale), and its mean over Q from 2 to 10 1/Å at two temperatures (right). The speckle comes from sampling 100 vectors in each shell of Q.

These are the peaks of the mean spectrum at 20 K. A peak is a bin, 0.54 meV wide, that stands over three combined standard errors above the dip between it and any higher one. The search starts after the first bin that lies wholly above 0.1 THz, and at most the ten highest are listed.

| Energy (meV) | THz | S (fm² per meV and atom) | Standard error of S over ten batches of directions |
| --- | --- | --- | --- |
| 3.5 | 0.84 | 0.9155 | ±0.0146 |
| 8.3 | 2.01 | 0.4401 | ±0.0058 |
| 9.9 | 2.40 | 0.5446 | ±0.0053 |
| 13.1 | 3.17 | 0.6523 | ±0.0079 |
| 14.2 | 3.43 | 0.4326 | ±0.0039 |
| 16.9 | 4.08 | 0.3078 | ±0.0048 |
| 17.9 | 4.34 | 0.3338 | ±0.0062 |
| 19.5 | 4.73 | 0.2402 | ±0.0044 |
| 32.9 | 7.96 | 0.0873 | ±0.0024 |
| 34.5 | 8.35 | 0.1173 | ±0.0021 |

### Ordering F2-1

The phonons are the learned potential's, from a supercell of 240 atoms. In each of 40 shells of Q, 0.25 1/Å thick, 100 vectors were drawn at random. The table gives S(Q, E) in thousandths of fm² per meV and atom, averaged over ranges of Q in 1/Å. Empty rows are skipped. Below the optical modes the scattering comes from few of the vectors, and is the least sure. Warming fills the low modes, but its thermal factor also weakens every one-phonon line, so the warm spectrum can lie under the cold one at high energies.

| Energy (meV) | 20 K, Q 0 to 2 | 20 K, Q 2 to 4 | 20 K, Q 4 to 6 | 20 K, Q 6 to 8 | 20 K, Q 8 to 10 | 300 K, Q 2 to 10 |
| --- | --- | --- | --- | --- | --- | --- |
| 0.0 to 1.1 | 7.4 | 120.9 | 386.7 | 448.9 | 535.4 | 1107.2 |
| 1.1 to 2.1 | 18.1 | 228.5 | 587.5 | 821.7 | 1208.7 | 1547.1 |
| 2.1 to 3.2 | 18.0 | 224.9 | 538.7 | 871.3 | 1134.6 | 1179.2 |
| 3.2 to 4.2 | 21.5 | 235.2 | 545.0 | 931.5 | 1264.3 | 1045.0 |
| 4.2 to 5.3 | 22.1 | 221.7 | 515.0 | 848.3 | 1218.5 | 824.2 |
| 5.3 to 6.3 | 17.0 | 162.2 | 387.9 | 636.8 | 894.1 | 529.3 |
| 6.3 to 7.4 | 19.6 | 167.8 | 397.0 | 647.5 | 908.4 | 475.5 |
| 7.4 to 8.4 | 16.7 | 128.1 | 302.8 | 505.9 | 720.2 | 329.9 |
| 8.4 to 9.5 | 16.8 | 128.3 | 310.3 | 518.2 | 700.5 | 313.6 |
| 9.5 to 10.6 | 19.4 | 142.8 | 350.7 | 589.2 | 795.0 | 344.2 |
| 10.6 to 11.6 | 16.2 | 116.6 | 275.3 | 469.7 | 613.3 | 250.8 |
| 11.6 to 12.7 | 13.9 | 94.9 | 244.1 | 396.4 | 550.0 | 194.3 |
| 12.7 to 13.7 | 21.8 | 153.9 | 371.2 | 667.8 | 894.7 | 314.7 |
| 13.7 to 14.8 | 14.4 | 99.7 | 246.0 | 413.1 | 575.9 | 180.0 |
| 14.8 to 15.8 | 11.1 | 81.8 | 202.2 | 365.9 | 498.5 | 163.9 |
| 15.8 to 16.9 | 8.0 | 52.8 | 131.0 | 223.2 | 327.3 | 96.9 |
| 16.9 to 17.9 | 13.2 | 91.5 | 214.4 | 370.6 | 511.1 | 153.9 |
| 17.9 to 19.0 | 11.5 | 69.3 | 177.2 | 305.0 | 427.8 | 116.1 |
| 19.0 to 20.1 | 7.0 | 45.0 | 119.0 | 199.4 | 273.3 | 86.3 |
| 20.1 to 21.1 | 11.5 | 68.3 | 170.9 | 310.9 | 436.0 | 131.3 |
| 21.1 to 22.2 | 5.6 | 32.8 | 82.5 | 153.2 | 220.5 | 63.1 |
| 22.2 to 23.2 | 2.7 | 20.3 | 46.1 | 76.5 | 118.7 | 37.5 |
| 23.2 to 24.3 | 2.0 | 12.6 | 33.2 | 56.3 | 76.6 | 25.3 |
| 24.3 to 25.3 | 2.8 | 17.1 | 43.6 | 71.1 | 105.7 | 33.2 |
| 25.3 to 26.4 | 1.2 | 7.2 | 18.3 | 33.5 | 47.5 | 13.8 |
| 26.4 to 27.4 | 1.8 | 9.6 | 26.7 | 45.9 | 70.7 | 19.1 |
| 27.4 to 28.5 | 3.2 | 17.7 | 43.7 | 78.1 | 113.2 | 31.7 |
| 28.5 to 29.6 | 0.8 | 4.3 | 12.3 | 17.5 | 26.5 | 7.8 |
| 29.6 to 30.6 | 1.0 | 5.7 | 14.2 | 27.7 | 37.1 | 10.6 |
| 30.6 to 31.7 | 3.4 | 16.7 | 45.9 | 77.5 | 113.6 | 29.3 |
| 31.7 to 32.7 | 4.0 | 18.6 | 50.2 | 87.3 | 122.2 | 31.8 |
| 32.7 to 33.8 | 4.4 | 23.1 | 59.7 | 108.8 | 150.2 | 33.5 |
| 33.8 to 34.8 | 4.6 | 23.1 | 63.6 | 111.0 | 154.0 | 32.5 |
| 34.8 to 35.9 | 3.8 | 18.5 | 51.7 | 87.9 | 127.6 | 26.5 |
| 35.9 to 37.0 | 2.9 | 14.5 | 39.5 | 69.8 | 96.4 | 19.4 |
| 37.0 to 38.0 | 2.1 | 11.9 | 30.3 | 49.1 | 64.8 | 11.3 |
| 38.0 to 39.1 | 1.0 | 5.6 | 15.2 | 23.3 | 34.5 | 5.2 |
| 39.1 to 40.1 | 1.3 | 7.3 | 19.4 | 34.3 | 44.6 | 7.6 |
| 40.1 to 41.2 | 0.7 | 3.2 | 7.9 | 13.3 | 18.1 | 2.9 |

These are the peaks of the mean spectrum at 20 K. A peak is a bin, 0.53 meV wide, that stands over three combined standard errors above the dip between it and any higher one. The search starts after the first bin that lies wholly above 0.1 THz, and at most the ten highest are listed.

| Energy (meV) | THz | S (fm² per meV and atom) | Standard error of S over ten batches of directions |
| --- | --- | --- | --- |
| 2.9 | 0.70 | 0.7954 | ±0.0101 |
| 6.6 | 1.60 | 0.5672 | ±0.0068 |
| 9.8 | 2.36 | 0.4757 | ±0.0085 |
| 12.9 | 3.13 | 0.5449 | ±0.0060 |
| 16.6 | 4.02 | 0.3253 | ±0.0034 |
| 18.2 | 4.40 | 0.3409 | ±0.0089 |
| 20.3 | 4.91 | 0.2472 | ±0.0052 |
| 24.5 | 5.94 | 0.0716 | ±0.0019 |
| 31.4 | 7.59 | 0.0778 | ±0.0018 |
| 34.0 | 8.23 | 0.0961 | ±0.0030 |

### Ordering F2-143

The phonons are the learned potential's, from a supercell of 1320 atoms. In each of 40 shells of Q, 0.25 1/Å thick, 100 vectors were drawn at random. The table gives S(Q, E) in thousandths of fm² per meV and atom, averaged over ranges of Q in 1/Å. Empty rows are skipped. Below the optical modes the scattering comes from few of the vectors, and is the least sure. Warming fills the low modes, but its thermal factor also weakens every one-phonon line, so the warm spectrum can lie under the cold one at high energies.

| Energy (meV) | 20 K, Q 0 to 2 | 20 K, Q 2 to 4 | 20 K, Q 4 to 6 | 20 K, Q 6 to 8 | 20 K, Q 8 to 10 | 300 K, Q 2 to 10 |
| --- | --- | --- | --- | --- | --- | --- |
| 0.0 to 1.1 | 13.8 | 145.8 | 310.3 | 510.6 | 568.6 | 1085.2 |
| 1.1 to 2.1 | 27.8 | 301.0 | 720.1 | 1062.1 | 1472.0 | 1672.1 |
| 2.1 to 3.2 | 25.1 | 272.1 | 650.5 | 1033.7 | 1401.1 | 1233.4 |
| 3.2 to 4.3 | 23.4 | 246.1 | 542.5 | 890.9 | 1221.2 | 908.6 |
| 4.3 to 5.4 | 22.8 | 208.4 | 473.8 | 805.1 | 1112.9 | 670.0 |
| 5.4 to 6.4 | 17.6 | 158.4 | 381.4 | 624.4 | 856.3 | 473.8 |
| 6.4 to 7.5 | 19.7 | 175.4 | 414.1 | 657.9 | 888.1 | 446.6 |
| 7.5 to 8.6 | 16.8 | 138.2 | 336.0 | 558.3 | 767.0 | 330.6 |
| 8.6 to 9.6 | 15.9 | 124.2 | 297.7 | 505.0 | 671.2 | 293.5 |
| 9.6 to 10.7 | 13.8 | 106.4 | 261.2 | 416.7 | 580.5 | 240.0 |
| 10.7 to 11.8 | 15.3 | 108.6 | 259.7 | 443.3 | 581.1 | 210.7 |
| 11.8 to 12.8 | 15.7 | 108.6 | 280.7 | 451.3 | 635.4 | 216.3 |
| 12.8 to 13.9 | 18.0 | 129.7 | 316.5 | 566.7 | 736.5 | 247.3 |
| 13.9 to 15.0 | 15.6 | 105.6 | 259.4 | 445.9 | 620.9 | 184.7 |
| 15.0 to 16.1 | 10.5 | 72.9 | 180.7 | 331.7 | 429.2 | 139.3 |
| 16.1 to 17.1 | 7.6 | 50.6 | 115.2 | 193.4 | 293.9 | 83.3 |
| 17.1 to 18.2 | 12.9 | 87.9 | 211.9 | 359.4 | 517.8 | 142.3 |
| 18.2 to 19.3 | 9.0 | 56.3 | 136.7 | 251.7 | 334.5 | 90.5 |
| 19.3 to 20.3 | 8.4 | 57.4 | 145.7 | 245.7 | 336.4 | 99.5 |
| 20.3 to 21.4 | 10.9 | 62.3 | 157.4 | 284.5 | 392.1 | 115.9 |
| 21.4 to 22.5 | 5.3 | 31.3 | 77.2 | 132.9 | 198.9 | 51.7 |
| 22.5 to 23.5 | 3.5 | 22.0 | 54.6 | 89.2 | 138.1 | 36.9 |
| 23.5 to 24.6 | 3.0 | 20.3 | 52.1 | 89.0 | 120.6 | 39.7 |
| 24.6 to 25.7 | 1.6 | 9.1 | 23.7 | 41.3 | 59.7 | 17.1 |
| 25.7 to 26.8 | 1.4 | 6.4 | 19.0 | 29.8 | 46.3 | 13.0 |
| 26.8 to 27.8 | 2.0 | 11.5 | 28.2 | 49.8 | 79.2 | 20.4 |
| 27.8 to 28.9 | 0.9 | 5.4 | 15.0 | 24.9 | 33.6 | 9.8 |
| 28.9 to 30.0 | 1.1 | 6.5 | 17.3 | 29.5 | 43.4 | 11.3 |
| 30.0 to 31.0 | 2.7 | 13.3 | 34.9 | 62.5 | 89.9 | 23.1 |
| 31.0 to 32.1 | 3.3 | 15.0 | 41.2 | 69.5 | 100.0 | 26.3 |
| 32.1 to 33.2 | 4.1 | 21.6 | 59.0 | 104.1 | 140.0 | 30.5 |
| 33.2 to 34.3 | 6.2 | 30.4 | 80.9 | 143.7 | 196.0 | 41.1 |
| 34.3 to 35.3 | 3.6 | 18.9 | 49.2 | 86.9 | 120.0 | 25.6 |
| 35.3 to 36.4 | 2.9 | 14.5 | 38.3 | 66.1 | 92.5 | 19.3 |
| 36.4 to 37.5 | 3.3 | 16.6 | 45.6 | 77.0 | 111.4 | 18.5 |
| 37.5 to 38.5 | 1.7 | 9.5 | 24.1 | 36.3 | 51.3 | 7.4 |
| 38.5 to 39.6 | 0.1 | 0.8 | 1.6 | 3.4 | 4.8 | 0.5 |
| 39.6 to 40.7 | 1.7 | 8.9 | 23.3 | 40.9 | 51.6 | 7.3 |
| 40.7 to 41.7 | 0.2 | 1.0 | 3.1 | 4.0 | 6.3 | 0.8 |

These are the peaks of the mean spectrum at 20 K. A peak is a bin, 0.54 meV wide, that stands over three combined standard errors above the dip between it and any higher one. The search starts after the first bin that lies wholly above 0.1 THz, and at most the ten highest are listed.

| Energy (meV) | THz | S (fm² per meV and atom) | Standard error of S over ten batches of directions |
| --- | --- | --- | --- |
| 1.3 | 0.32 | 0.9453 | ±0.0407 |
| 2.9 | 0.71 | 0.8829 | ±0.0109 |
| 7.2 | 1.75 | 0.5508 | ±0.0062 |
| 9.4 | 2.26 | 0.4282 | ±0.0050 |
| 10.4 | 2.52 | 0.3628 | ±0.0068 |
| 12.0 | 2.91 | 0.4226 | ±0.0074 |
| 13.6 | 3.30 | 0.4585 | ±0.0081 |
| 14.7 | 3.56 | 0.4032 | ±0.0076 |
| 17.4 | 4.21 | 0.3085 | ±0.0030 |
| 20.6 | 4.98 | 0.2344 | ±0.0030 |

### Limits

As a test, six supercells were drawn from the harmonic phonons' own distribution of displacements, with zero-point motion. This is the rms force that the harmonic constants miss in them, as a share of the whole, at the first of 100, 300 and 600 K where it passes 40%. A large share need not shift an element's mean frequency much.

| T (K) | All atoms of ordering F2-20 | Cl | Co | Rb | Cs | Tl |
| --- | --- | --- | --- | --- | --- | --- |
| 300 | 44% | 44% | 34% | 64% | 51% | 41% |

| T (K) | All atoms of ordering F2-1 | Cl | Co | Rb | Cs | Tl |
| --- | --- | --- | --- | --- | --- | --- |
| 300 | 43% | 43% | 37% | 60% | 53% | 35% |

| T (K) | All atoms of ordering F2-143 | Cl | Co | Rb | Cs | Tl |
| --- | --- | --- | --- | --- | --- | --- |
| 300 | 66% | 65% | 39% | 51% | 46% | 80% |

The bars cover the sampling alone. Incoherent scattering, absorption, scattering by several phonons and the modes' widths are left out, as is which Q and E an instrument can reach. With the force constants interpolated between the supercell's own wave vectors, ordering F2-20 has imaginary modes down to 0.25i THz, which are left out of any sum that meets them. At q = (1/2, 0, 1/2) in the conventional cell's reciprocal axes, interpolation gives 0.25i THz, and a supercell that holds that wave vector gives 0.24i THz. So the potential has a weak instability there, and values that hang on the lowest modes are unsure. With the force constants interpolated between the supercell's own wave vectors, ordering F2-1 has imaginary modes down to 0.26i THz, which are left out of any sum that meets them. At q = (1/2, 1/2, 0) in the conventional cell's reciprocal axes, interpolation gives 0.26i THz, and a supercell that holds that wave vector gives 0.17i THz. So the potential has a weak instability there, and values that hang on the lowest modes are unsure. With the force constants interpolated between the supercell's own wave vectors, ordering F2-143 has imaginary modes down to 0.31i THz, which are left out of any sum that meets them. At q = (1/2, 1/2, 0) in the conventional cell's reciprocal axes, interpolation gives 0.31i THz, and a supercell that holds that wave vector gives 0.31i THz. So the structure may distort when cold, and values that hang on the lowest modes are unsure. In ordering F2-20 44% of the rms force at 300 K isn't harmonic, so its values at that temperature and above are rough. In ordering F2-1 43% of the rms force at 300 K isn't harmonic, so its values at that temperature and above are rough. In ordering F2-143 66% of the rms force at 300 K isn't harmonic, so its values at that temperature and above are rough. No separate long-range electric term is added to the phonons, so the splitting of longitudinal from transverse optical modes is missing at Γ and rough near it. The potential has no spins, and magnetic scattering is left out.

## Powder patterns and thermal motion of polymorph F2

DFT here is VASP in r²SCAN+rVV10.

The phonons here are calculated in the learned interatomic potential that was used for the structure search.

A powder pattern is how a laboratory would recognise the phase. The lines' places follow from the cell by Bragg's law, λ = 2d sin θ, and their strengths from the structure factor F = Σ f·exp(−2π² g·U·g)·exp(2πi g·r), summed over the atoms. Here g is the reciprocal vector of length 1/d, r an atom's place, U its tensor of mean square displacements, and f its scattering strength. For X-rays f starts at the atomic number and falls with sin θ/λ, and for neutrons it's a fixed length, which doesn't grow with the atomic number. Both come from standard tables for neutral, natural atoms. The wavelength is set to λ = 1.5406 Å (copper Kα₁) throughout.

Polymorph F2 is an ensemble of orderings. Patterns were simulated for ordering F2-20 (P1, 40 atoms), ordering F2-1 (P1, 40 atoms) and ordering F2-143 (P1, 40 atoms), which stand for 55%, 37% and 8% of its weight at 300 K, each for itself and for any uncalculated orderings that are assigned to it. The drawn pattern is their sum with those weights. Each is a periodic ordering, so disorder within a crystal isn't included.

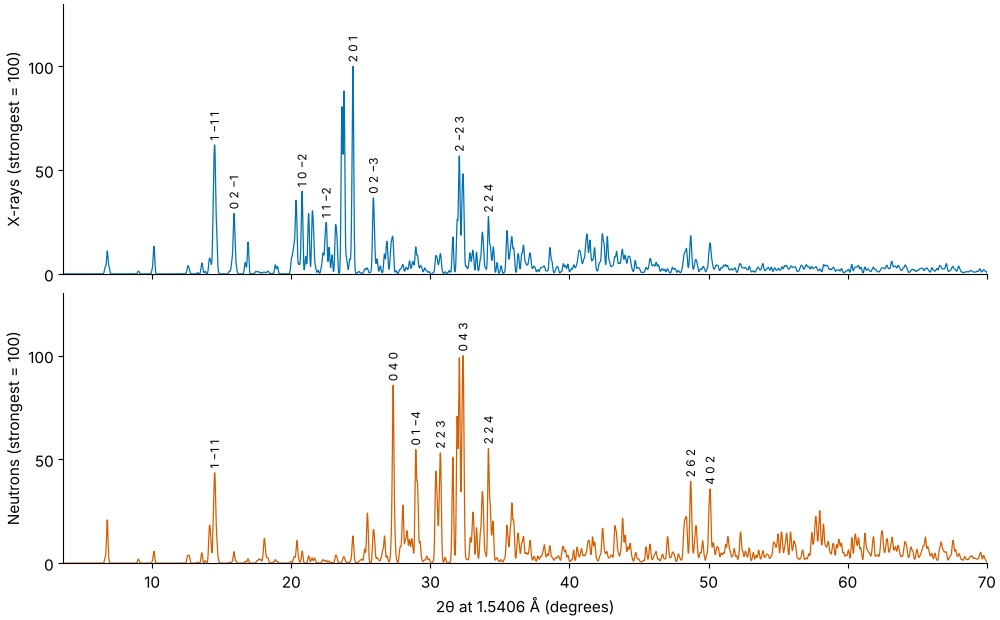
The calculated powder pattern of ordering F2-20, ordering F2-1 and ordering F2-143, added by their weights as separate crystallites, for X-rays (top) and neutrons (bottom). Lines are given a full width of 0.12°, and some strong peaks are labelled, in the conventional cell of ordering F2-20, by the reflection that adds the most at their top.

### Ordering F2-20

DFT's static cell, in P1, has a = 7.196, b = 12.946 and c = 13.521 Å, with α = 83.2°, β = 75.9° and γ = 89.5°. The thermal strain comes from the learned potential's phonons in twelve strained cells. To first order it is the elastic compliance times Σ E·γ/V, where E is a mode's energy with its zero-point part, γ its Grüneisen tensor and V the volume. At 300 K that gives 1.10%, 1.45% and 0.61% along a, b and c. The cell then has a = 7.275, b = 13.133 and c = 13.604 Å, with α = 83.6°, β = 75.2° and γ = 90.3°, which is 2.9% larger in volume. The fractional coordinates are left as DFT's.

#### Thermal motion

An atom of mass m has U = Σ E·e·e*/(m·ω²), averaged over the mesh's wave vectors and summed over the branches, where E is a mode's energy with its zero-point part and e the atom's part of its eigenvector. These come from the learned potential's harmonic phonons, on a mesh of 12×6×6. A finite mesh misses a little of the longest waves' motion. At 300 K the distinct sites have the following, in Å², with B = 8π²U for the mean.

| Element and Wyckoff letter | x | y | z | Least U | Middle | Greatest | Mean U | B |
| --- | --- | --- | --- | --- | --- | --- | --- | --- |
| Cl a | 0.2976 | 0.4055 | 0.9178 | 0.0190 | 0.0351 | 0.0465 | 0.0335 | 2.65 |
| Cl a | 0.5314 | 0.5842 | 0.6837 | 0.0295 | 0.0436 | 0.0728 | 0.0486 | 3.84 |
| Cl a | 0.1263 | 0.4070 | 0.6878 | 0.0226 | 0.0432 | 0.1026 | 0.0561 | 4.43 |
| Cl a | 0.9789 | 0.3616 | 0.1756 | 0.0238 | 0.0285 | 0.0802 | 0.0441 | 3.48 |
| Cl a | 0.7900 | 0.3928 | 0.9317 | 0.0208 | 0.0360 | 0.0635 | 0.0401 | 3.17 |
| Cl a | 0.8559 | 0.3470 | 0.4588 | 0.0239 | 0.0563 | 0.1228 | 0.0676 | 5.34 |
| Cl a | 0.4943 | 0.3901 | 0.3143 | 0.0257 | 0.0440 | 0.0550 | 0.0415 | 3.28 |
| Cl a | 0.7161 | 0.6082 | 0.0757 | 0.0188 | 0.0333 | 0.0547 | 0.0356 | 2.81 |
| Cl a | 0.2159 | 0.6236 | 0.0641 | 0.0204 | 0.0373 | 0.0588 | 0.0388 | 3.07 |
| Cl a | 0.1657 | 0.6697 | 0.5484 | 0.0244 | 0.0461 | 0.1753 | 0.0819 | 6.47 |
| Cl a | 0.8440 | 0.6023 | 0.3146 | 0.0235 | 0.0419 | 0.0504 | 0.0386 | 3.05 |
| Cl a | 0.0551 | 0.6540 | 0.8233 | 0.0230 | 0.0267 | 0.0695 | 0.0397 | 3.14 |
| Cl a | 0.8022 | 0.9370 | 0.8835 | 0.0195 | 0.0293 | 0.0301 | 0.0263 | 2.08 |
| Cl a | 0.9163 | 0.1271 | 0.6615 | 0.0210 | 0.0294 | 0.0324 | 0.0276 | 2.18 |
| Cl a | 0.6853 | 0.8917 | 0.6514 | 0.0202 | 0.0321 | 0.0433 | 0.0319 | 2.52 |
| Cl a | 0.4574 | 0.8389 | 0.1043 | 0.0198 | 0.0287 | 0.0414 | 0.0300 | 2.37 |
| Cl a | 0.3419 | 0.9378 | 0.8748 | 0.0202 | 0.0281 | 0.0335 | 0.0273 | 2.15 |
| Cl a | 0.5464 | 0.8644 | 0.3656 | 0.0278 | 0.0450 | 0.1295 | 0.0674 | 5.32 |
| Cl a | 0.0498 | 0.8701 | 0.3282 | 0.0221 | 0.0401 | 0.0594 | 0.0406 | 3.20 |
| Cl a | 0.2146 | 0.0633 | 0.1027 | 0.0203 | 0.0316 | 0.0352 | 0.0290 | 2.29 |
| Cl a | 0.6780 | 0.0605 | 0.1218 | 0.0198 | 0.0324 | 0.0416 | 0.0313 | 2.47 |
| Cl a | 0.4390 | 0.1309 | 0.6592 | 0.0216 | 0.0345 | 0.0368 | 0.0310 | 2.45 |
| Cl a | 0.2949 | 0.1193 | 0.3572 | 0.0212 | 0.0576 | 0.0939 | 0.0576 | 4.54 |
| Cl a | 0.5677 | 0.1602 | 0.8879 | 0.0208 | 0.0263 | 0.0291 | 0.0254 | 2.00 |
| Co a | 0.2155 | 0.5722 | 0.6889 | 0.0219 | 0.0271 | 0.0522 | 0.0337 | 2.66 |
| Co a | 0.7984 | 0.4313 | 0.3137 | 0.0229 | 0.0276 | 0.0394 | 0.0300 | 2.37 |
| Co a | 0.6342 | 0.0324 | 0.7533 | 0.0197 | 0.0203 | 0.0262 | 0.0221 | 1.74 |
| Co a | 0.5125 | 0.9997 | 0.9916 | 0.0218 | 0.0233 | 0.0246 | 0.0232 | 1.83 |
| Rb a | 0.5727 | 0.7094 | 0.8726 | 0.0351 | 0.0405 | 0.0520 | 0.0426 | 3.36 |
| Rb a | 0.4425 | 0.2906 | 0.1146 | 0.0356 | 0.0387 | 0.0471 | 0.0405 | 3.20 |
| Rb a | 0.6568 | 0.3481 | 0.7069 | 0.0270 | 0.0438 | 0.0675 | 0.0461 | 3.64 |
| Rb a | 0.9456 | 0.8305 | 0.1012 | 0.0340 | 0.0402 | 0.1088 | 0.0610 | 4.82 |
| Cs a | 0.3424 | 0.6341 | 0.2960 | 0.0301 | 0.0341 | 0.0397 | 0.0346 | 2.73 |
| Cs a | 0.0698 | 0.1744 | 0.8803 | 0.0242 | 0.0293 | 0.0391 | 0.0309 | 2.44 |
| Cs a | 0.7730 | 0.0889 | 0.4250 | 0.0353 | 0.0388 | 0.0626 | 0.0456 | 3.60 |
| Cs a | 0.1847 | 0.9031 | 0.6515 | 0.0260 | 0.0319 | 0.0664 | 0.0414 | 3.27 |
| Tl a | 0.0055 | 0.5042 | 0.0002 | 0.0178 | 0.0214 | 0.0297 | 0.0230 | 1.81 |
| Tl a | 0.2366 | 0.2768 | 0.5163 | 0.0267 | 0.0326 | 0.0638 | 0.0410 | 3.24 |
| Tl a | 0.3652 | 0.9686 | 0.2505 | 0.0212 | 0.0227 | 0.0309 | 0.0249 | 1.97 |
| Tl a | 0.7692 | 0.7214 | 0.5026 | 0.0256 | 0.0324 | 0.1030 | 0.0537 | 4.24 |

| T (K) | Mean U of Cl | Mean U of Co | Mean U of Rb | Mean U of Cs | Mean U of Tl |
| --- | --- | --- | --- | --- | --- |
| 0 | 0.0048 | 0.0029 | 0.0040 | 0.0029 | 0.0021 |
| 100 | 0.0147 | 0.0096 | 0.0163 | 0.0130 | 0.0121 |
| 200 | 0.0279 | 0.0183 | 0.0318 | 0.0255 | 0.0238 |
| 300 | 0.0413 | 0.0272 | 0.0475 | 0.0381 | 0.0357 |
| 400 | 0.0549 | 0.0362 | 0.0633 | 0.0508 | 0.0475 |
| 600 | 0.0821 | 0.0542 | 0.0948 | 0.0761 | 0.0712 |
| 900 | 0.1230 | 0.0811 | 0.1422 | 0.1141 | 0.1068 |

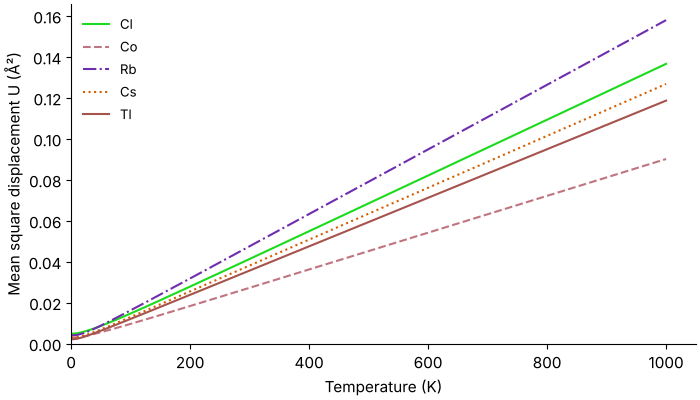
The harmonic mean square displacement along one direction in ordering F2-20, averaged over directions and over each element's atoms. What remains at 0 K is zero-point motion.

#### The strongest X-ray line, worked through

For 2 0 1, d = 3.6373 Å, so 2θ = 24.45° and sin θ/λ = 0.1375 per Å. Each element's sum is over its atoms in the calculated cell of 40, and holds their phases and thermal factors.

| Element | f (electrons) | Sum, real part | Imaginary part |
| --- | --- | --- | --- |
| Cl | 14.02 | −3.737 | 0.229 |
| Co | 23.36 | 3.396 | 0.361 |
| Rb | 32.23 | 3.695 | 0.174 |
| Cs | 48.14 | 3.775 | −0.039 |
| Tl | 73.93 | 3.665 | 0.113 |

Adding f times each sum gives |F| = 599.2 electrons. The line's strength is |F|² times the number of equivalent reflections, 2, times the Lorentz and polarisation factor (1 + cos²2θ)/(sin²θ·cos θ) = 41.7. Neutrons have the same form without the factor 1 + cos²2θ.

#### Lines

From 2θ = 3.1° to 70°, 602 distinct reflections reach 1% of the strongest for X-rays or for neutrons. These are the 150 strongest. Reflections that overlap are listed apart.

| h k l | d (Å) | 2θ (°) | Equivalents | X-ray F (electrons) | X-ray strength (strongest = 100) | Neutron F (fm) | Neutron strength (strongest = 100) |
| --- | --- | --- | --- | --- | --- | --- | --- |
| 0 0 1 | 13.0622 | 6.76 | 2 | 27.3 | 2.8 | 20.6 | 23.3 |
| 0 1 0 | 13.0418 | 6.77 | 2 | 40.2 | 6.2 | 5.3 | 1.5 |
| 0 1 −1 | 8.7310 | 10.12 | 2 | 85.3 | 12.3 | 15.3 | 5.7 |
| 1 −1 0 | 6.2820 | 14.09 | 2 | 70.3 | 4.3 | 27.3 | 9.5 |
| 1 1 1 | 6.2300 | 14.20 | 2 | 79.1 | 5.3 | 32.8 | 13.6 |
| 0 2 1 | 6.1288 | 14.44 | 2 | 196.5 | 31.9 | 45.3 | 25.0 |
| 1 1 0 | 6.0977 | 14.51 | 2 | 184.4 | 27.8 | 39.6 | 18.9 |
| 1 −1 1 | 6.0897 | 14.53 | 2 | 219.0 | 39.1 | 50.4 | 30.6 |
| 1 0 −1 | 5.6155 | 15.77 | 2 | 96.8 | 6.5 | 4.1 | 0.2 |
| 0 1 −2 | 5.5833 | 15.86 | 2 | 125.8 | 10.8 | 14.4 | 2.1 |
| 0 2 −1 | 5.5785 | 15.87 | 2 | 152.8 | 15.9 | 16.0 | 2.6 |
| 1 0 2 | 5.5508 | 15.95 | 2 | 113.2 | 8.6 | 8.6 | 0.7 |
| −1 1 1 | 5.3123 | 16.68 | 2 | 98.5 | 6.0 | 9.0 | 0.7 |
| 1 1 2 | 5.2445 | 16.89 | 2 | 171.0 | 17.5 | 13.8 | 1.7 |
| 0 2 2 | 4.9118 | 18.05 | 2 | 46.8 | 1.1 | 42.1 | 13.9 |
| 1 −2 1 | 4.7034 | 18.85 | 2 | 114.2 | 6.2 | 15.4 | 1.7 |
| −1 2 1 | 4.4316 | 20.02 | 2 | 151.0 | 9.6 | 6.4 | 0.3 |
| 1 2 2 | 4.3846 | 20.24 | 2 | 172.6 | 12.3 | 23.3 | 3.4 |
| 0 2 −2 | 4.3655 | 20.33 | 2 | 271.3 | 30.1 | 9.7 | 0.6 |
| 0 3 0 | 4.3473 | 20.41 | 2 | 145.3 | 8.6 | 34.2 | 7.2 |
| 0 1 3 | 4.2838 | 20.72 | 2 | 131.1 | 6.8 | 8.0 | 0.4 |
| 0 3 1 | 4.2780 | 20.75 | 2 | 136.6 | 7.3 | 5.9 | 0.2 |
| 1 0 −2 | 4.2676 | 20.80 | 2 | 260.5 | 26.5 | 29.6 | 5.2 |
| 1 0 3 | 4.2202 | 21.03 | 2 | 185.6 | 13.1 | 4.0 | 0.1 |
| −1 1 2 | 4.1793 | 21.24 | 2 | 244.5 | 22.3 | 25.4 | 3.7 |
| 1 1 3 | 4.1285 | 21.51 | 2 | 330.4 | 39.7 | 9.9 | 0.5 |
| 0 3 −1 | 3.9870 | 22.28 | 2 | 148.9 | 7.5 | 8.1 | 0.3 |
| 1 1 −2 | 3.9430 | 22.53 | 2 | 320.4 | 33.9 | 20.4 | 2.1 |
| 1 −1 3 | 3.9108 | 22.72 | 2 | 249.0 | 20.1 | 18.3 | 1.7 |
| 0 2 3 | 3.8349 | 23.18 | 2 | 301.0 | 28.2 | 28.3 | 3.9 |
| 1 −3 0 | 3.7577 | 23.66 | 2 | 522.5 | 81.5 | 10.9 | 0.6 |
| 1 3 1 | 3.7372 | 23.79 | 2 | 536.9 | 85.1 | 17.5 | 1.4 |
| 2 0 1 | 3.6373 | 24.45 | 2 | 599.2 | 100.0 | 51.7 | 11.7 |
| 2 1 1 | 3.4998 | 25.43 | 2 | 21.2 | 0.1 | 43.1 | 7.5 |
| 2 0 2 | 3.4933 | 25.48 | 2 | 91.4 | 2.1 | 71.2 | 20.4 |
| 0 2 −3 | 3.4394 | 25.88 | 2 | 342.5 | 29.0 | 70.1 | 19.2 |
| 0 3 −2 | 3.4376 | 25.90 | 2 | 201.5 | 10.0 | 9.4 | 0.3 |
| 1 2 −2 | 3.4201 | 26.03 | 2 | 166.2 | 6.7 | 13.0 | 0.7 |
| 1 −2 3 | 3.4025 | 26.17 | 2 | 212.2 | 10.9 | 25.9 | 2.6 |
| 2 −1 2 | 3.3516 | 26.57 | 2 | 30.4 | 0.2 | 49.7 | 9.2 |
| 1 0 −3 | 3.3366 | 26.70 | 2 | 160.3 | 5.9 | 28.8 | 3.1 |
| −1 1 3 | 3.3187 | 26.84 | 2 | 262.9 | 15.8 | 14.9 | 0.8 |
| 1 1 4 | 3.2843 | 27.13 | 2 | 224.5 | 11.3 | 22.3 | 1.8 |
| 0 3 3 | 3.2745 | 27.21 | 2 | 275.9 | 16.9 | 68.5 | 16.6 |
| 0 0 4 | 3.2656 | 27.29 | 2 | 40.8 | 0.4 | 81.6 | 23.5 |
| 0 4 0 | 3.2604 | 27.33 | 2 | 89.8 | 1.8 | 131.5 | 60.9 |
| 0 4 1 | 3.2544 | 27.38 | 2 | 4.9 | 0.0 | 47.7 | 8.0 |
| 2 −2 1 | 3.1822 | 28.02 | 2 | 98.8 | 2.0 | 88.5 | 26.3 |
| 1 3 3 | 3.1783 | 28.05 | 2 | 120.1 | 3.0 | 61.2 | 12.5 |
| −2 1 1 | 3.1468 | 28.34 | 2 | 48.5 | 0.5 | 55.2 | 10.0 |
| 1 −1 4 | 3.1284 | 28.51 | 2 | 201.4 | 8.2 | 68.2 | 15.1 |
| 2 2 2 | 3.1150 | 28.63 | 2 | 103.3 | 2.1 | 54.6 | 9.6 |
| 2 1 3 | 3.1110 | 28.67 | 2 | 52.5 | 0.5 | 42.6 | 5.8 |
| 0 1 −4 | 3.0836 | 28.93 | 2 | 254.4 | 12.6 | 135.9 | 58.3 |
| 0 4 −1 | 3.0796 | 28.97 | 2 | 127.4 | 3.2 | 74.4 | 17.5 |
| 0 2 4 | 3.0676 | 29.09 | 2 | 86.6 | 1.4 | 55.7 | 9.7 |
| 2 2 0 | 3.0489 | 29.27 | 2 | 87.0 | 1.4 | 49.9 | 7.7 |
| −2 2 1 | 2.9400 | 30.38 | 2 | 252.1 | 11.2 | 143.8 | 59.6 |
| 0 3 −3 | 2.9103 | 30.70 | 2 | 52.4 | 0.5 | 52.2 | 7.7 |
| 2 2 3 | 2.9064 | 30.74 | 2 | 197.6 | 6.7 | 122.2 | 42.1 |
| 1 3 −2 | 2.9059 | 30.74 | 2 | 126.5 | 2.7 | 65.8 | 12.2 |
| 2 2 −1 | 2.8014 | 31.92 | 2 | 458.6 | 33.2 | 195.1 | 100.0 |
| 0 4 −2 | 2.7893 | 32.06 | 2 | 373.0 | 21.8 | 110.9 | 32.0 |
| 2 −2 3 | 2.7875 | 32.08 | 2 | 483.6 | 36.5 | 179.0 | 83.4 |
| 2 −3 0 | 2.7821 | 32.15 | 2 | 190.1 | 5.6 | 57.1 | 8.5 |
| 0 3 4 | 2.7719 | 32.27 | 2 | 263.5 | 10.7 | 89.5 | 20.6 |
| 0 4 3 | 2.7705 | 32.29 | 2 | 468.0 | 33.8 | 166.8 | 71.5 |
| 2 3 2 | 2.7602 | 32.41 | 2 | 205.4 | 6.5 | 80.7 | 16.6 |
| −1 4 2 | 2.7232 | 32.86 | 2 | 216.3 | 6.9 | 59.9 | 8.9 |
| 1 0 −4 | 2.7070 | 33.06 | 2 | 86.1 | 1.1 | 61.4 | 9.3 |
| 1 4 3 | 2.7038 | 33.11 | 2 | 209.6 | 6.4 | 67.8 | 11.3 |
| 2 −3 2 | 2.6874 | 33.31 | 2 | 220.8 | 7.0 | 78.5 | 14.9 |
| 2 3 0 | 2.6867 | 33.32 | 2 | 208.2 | 6.2 | 55.4 | 7.4 |
| −2 2 2 | 2.6561 | 33.72 | 2 | 408.9 | 23.5 | 132.4 | 41.5 |
| 2 2 4 | 2.6223 | 34.17 | 2 | 404.1 | 22.3 | 152.0 | 53.4 |
| 0 0 5 | 2.6124 | 34.30 | 2 | 348.3 | 16.4 | 132.5 | 40.4 |
| −1 2 4 | 2.6046 | 34.40 | 2 | 116.2 | 1.8 | 63.4 | 9.2 |
| 1 1 −4 | 2.5938 | 34.55 | 2 | 217.7 | 6.3 | 21.1 | 1.0 |
| 1 −1 5 | 2.5761 | 34.80 | 2 | 254.9 | 8.5 | 38.0 | 3.2 |
| 0 5 2 | 2.5266 | 35.50 | 2 | 259.0 | 8.4 | 59.9 | 7.7 |
| 1 3 −3 | 2.5200 | 35.60 | 2 | 230.2 | 6.6 | 67.2 | 9.7 |
| 1 −3 4 | 2.5104 | 35.74 | 2 | 280.9 | 9.8 | 100.3 | 21.4 |
| 2 2 −2 | 2.5080 | 35.77 | 2 | 222.9 | 6.1 | 19.1 | 0.8 |
| 0 5 −1 | 2.5021 | 35.86 | 2 | 250.8 | 7.7 | 90.6 | 17.4 |
| 2 3 −1 | 2.5019 | 35.86 | 2 | 286.7 | 10.1 | 74.9 | 11.9 |
| 2 −3 3 | 2.4948 | 35.97 | 2 | 272.4 | 9.0 | 90.3 | 17.2 |
| 0 4 4 | 2.4559 | 36.56 | 2 | 327.0 | 12.6 | 71.9 | 10.6 |
| −2 3 2 | 2.4483 | 36.68 | 2 | 221.9 | 5.8 | 38.6 | 3.0 |
| −2 4 1 | 2.3546 | 38.19 | 2 | 117.5 | 1.5 | 67.8 | 8.7 |
| 0 2 −5 | 2.3324 | 38.57 | 2 | 277.1 | 8.0 | 41.1 | 3.1 |
| −1 1 5 | 2.2760 | 39.56 | 2 | 246.6 | 6.0 | 62.7 | 7.0 |
| 2 2 −3 | 2.2235 | 40.54 | 2 | 163.9 | 2.5 | 76.7 | 10.0 |
| 2 −2 5 | 2.2058 | 40.88 | 2 | 176.4 | 2.9 | 64.4 | 6.9 |
| 0 6 1 | 2.1861 | 41.26 | 2 | 363.2 | 11.9 | 12.4 | 0.3 |
| 0 4 −4 | 2.1827 | 41.33 | 2 | 246.2 | 5.4 | 78.7 | 10.2 |
| 3 1 4 | 2.1757 | 41.47 | 2 | 292.9 | 7.6 | 36.7 | 2.2 |
| 0 4 5 | 2.1666 | 41.65 | 2 | 219.5 | 4.2 | 85.5 | 11.8 |
| 0 5 4 | 2.1657 | 41.67 | 2 | 181.4 | 2.9 | 60.9 | 6.0 |
| 3 1 −1 | 2.1595 | 41.80 | 2 | 277.3 | 6.7 | 40.7 | 2.7 |
| 0 5 −3 | 2.1301 | 42.40 | 2 | 189.9 | 3.1 | 71.0 | 7.9 |
| 3 −3 1 | 2.1262 | 42.48 | 2 | 405.5 | 13.9 | 24.5 | 0.9 |
| 3 3 2 | 2.1150 | 42.72 | 2 | 436.2 | 15.8 | 40.7 | 2.6 |
| −2 2 4 | 2.0896 | 43.26 | 2 | 281.8 | 6.4 | 109.0 | 17.9 |
| −2 5 1 | 2.0835 | 43.40 | 2 | 253.4 | 5.2 | 76.0 | 8.7 |
| 2 2 6 | 2.0642 | 43.82 | 2 | 358.3 | 10.1 | 124.3 | 22.8 |
| 2 −3 5 | 2.0401 | 44.37 | 2 | 187.8 | 2.7 | 71.8 | 7.5 |
| −1 5 4 | 1.9920 | 45.50 | 2 | 197.5 | 2.8 | 69.4 | 6.7 |
| 0 5 −4 | 1.9305 | 47.03 | 2 | 156.9 | 1.6 | 94.5 | 11.7 |
| −2 1 5 | 1.8863 | 48.20 | 2 | 337.7 | 7.2 | 105.1 | 13.9 |
| 2 −6 0 | 1.8789 | 48.41 | 2 | 450.7 | 12.7 | 136.8 | 23.3 |
| 2 −6 1 | 1.8693 | 48.67 | 2 | 179.9 | 2.0 | 94.3 | 11.0 |
| 2 6 2 | 1.8686 | 48.69 | 2 | 488.8 | 14.8 | 166.0 | 34.0 |
| 2 1 7 | 1.8655 | 48.78 | 2 | 288.9 | 5.1 | 123.4 | 18.7 |
| −3 2 3 | 1.8381 | 49.55 | 2 | 131.1 | 1.0 | 77.8 | 7.2 |
| 4 0 2 | 1.8186 | 50.12 | 2 | 544.2 | 17.2 | 185.6 | 40.5 |
| 1 −7 0 | 1.8170 | 50.17 | 2 | 156.7 | 1.4 | 85.8 | 8.6 |
| 1 7 1 | 1.8126 | 50.30 | 2 | 146.3 | 1.2 | 74.1 | 6.4 |
| 4 0 3 | 1.7984 | 50.72 | 2 | 146.6 | 1.2 | 72.4 | 6.0 |
| 4 1 1 | 1.7822 | 51.22 | 2 | 171.7 | 1.6 | 75.2 | 6.4 |
| 0 6 5 | 1.7766 | 51.39 | 2 | 152.1 | 1.3 | 87.6 | 8.7 |
| 2 6 −1 | 1.7480 | 52.30 | 2 | 93.6 | 0.5 | 79.1 | 6.8 |
| 0 5 −5 | 1.7462 | 52.35 | 2 | 157.2 | 1.3 | 73.3 | 5.9 |
| 0 4 7 | 1.7083 | 53.61 | 2 | 101.9 | 0.5 | 75.8 | 6.0 |
| −2 1 6 | 1.6775 | 54.67 | 2 | 97.6 | 0.5 | 91.1 | 8.5 |
| 2 −7 0 | 1.6710 | 54.90 | 2 | 107.3 | 0.5 | 78.9 | 6.3 |
| 2 0 −6 | 1.6683 | 55.00 | 2 | 152.4 | 1.1 | 82.2 | 6.8 |
| 2 7 2 | 1.6629 | 55.19 | 2 | 150.5 | 1.1 | 91.5 | 8.4 |
| 2 3 −5 | 1.6624 | 55.21 | 2 | 60.9 | 0.2 | 88.6 | 7.9 |
| 2 1 8 | 1.6606 | 55.28 | 2 | 153.2 | 1.1 | 78.3 | 6.1 |
| 2 −3 7 | 1.6513 | 55.61 | 2 | 101.7 | 0.5 | 125.2 | 15.6 |
| −2 6 4 | 1.6036 | 57.42 | 2 | 61.5 | 0.2 | 87.3 | 7.2 |
| 0 1 −8 | 1.5972 | 57.67 | 2 | 154.5 | 1.0 | 105.7 | 10.5 |
| 4 0 −2 | 1.5969 | 57.68 | 2 | 30.9 | 0.0 | 100.4 | 9.4 |
| 0 8 −1 | 1.5948 | 57.76 | 2 | 116.3 | 0.6 | 79.7 | 5.9 |
| 0 8 3 | 1.5892 | 57.99 | 2 | 188.7 | 1.5 | 117.2 | 12.8 |
| 2 6 6 | 1.5892 | 57.99 | 2 | 18.9 | 0.0 | 94.1 | 8.2 |
| 0 5 −6 | 1.5825 | 58.26 | 2 | 245.4 | 2.5 | 78.9 | 5.7 |
| 4 1 −2 | 1.5735 | 58.62 | 2 | 94.8 | 0.4 | 85.4 | 6.7 |
| 4 −1 6 | 1.5596 | 59.20 | 2 | 198.9 | 1.6 | 110.6 | 11.0 |
| 0 4 8 | 1.5338 | 60.29 | 2 | 327.6 | 4.1 | 128.2 | 14.4 |
| −4 4 1 | 1.5281 | 60.54 | 2 | 188.4 | 1.3 | 101.0 | 8.9 |
| 4 −4 4 | 1.5224 | 60.79 | 2 | 179.8 | 1.2 | 82.5 | 5.9 |
| 4 4 5 | 1.5127 | 61.22 | 2 | 288.0 | 3.1 | 117.1 | 11.7 |
| 2 7 −2 | 1.4989 | 61.85 | 2 | 193.7 | 1.4 | 93.0 | 7.3 |
| 2 −7 4 | 1.4980 | 61.89 | 2 | 228.7 | 1.9 | 98.8 | 8.2 |
| 2 6 7 | 1.4863 | 62.43 | 2 | 179.2 | 1.1 | 100.8 | 8.4 |
| 4 0 7 | 1.4844 | 62.52 | 2 | 174.3 | 1.1 | 98.3 | 8.0 |
| 0 9 −1 | 1.4221 | 65.60 | 2 | 224.3 | 1.6 | 109.2 | 9.2 |
| 2 −7 5 | 1.4188 | 65.77 | 2 | 120.8 | 0.5 | 91.3 | 6.4 |
| 4 4 −2 | 1.4007 | 66.73 | 2 | 208.4 | 1.3 | 106.7 | 8.6 |

### Ordering F2-1

DFT's static cell, in P1, has a = 7.189, b = 12.986 and c = 13.454 Å, with α = 83.3°, β = 75.6° and γ = 89.4°. The thermal strain comes from the learned potential's phonons in twelve strained cells. To first order it is the elastic compliance times Σ E·γ/V, where E is a mode's energy with its zero-point part, γ its Grüneisen tensor and V the volume. At 300 K that gives 1.40%, 1.14% and 0.41% along a, b and c. The cell then has a = 7.290, b = 13.134 and c = 13.510 Å, with α = 83.4°, β = 75.5° and γ = 89.4°, which is 2.9% larger in volume. The fractional coordinates are left as DFT's.

#### Thermal motion

An atom of mass m has U = Σ E·e·e*/(m·ω²), averaged over the mesh's wave vectors and summed over the branches, where E is a mode's energy with its zero-point part and e the atom's part of its eigenvector. These come from the learned potential's harmonic phonons, on a mesh of 12×6×6. A finite mesh misses a little of the longest waves' motion. At 300 K the distinct sites have the following, in Å², with B = 8π²U for the mean.

| Element and Wyckoff letter | x | y | z | Least U | Middle | Greatest | Mean U | B |
| --- | --- | --- | --- | --- | --- | --- | --- | --- |
| Cl a | 0.2895 | 0.3959 | 0.9184 | 0.0186 | 0.0343 | 0.0448 | 0.0326 | 2.57 |
| Cl a | 0.5345 | 0.5827 | 0.6879 | 0.0300 | 0.0433 | 0.0744 | 0.0492 | 3.89 |
| Cl a | 0.1240 | 0.4094 | 0.6869 | 0.0234 | 0.0419 | 0.1057 | 0.0570 | 4.50 |
| Cl a | 0.9505 | 0.3544 | 0.1770 | 0.0249 | 0.0283 | 0.0718 | 0.0417 | 3.29 |
| Cl a | 0.7821 | 0.3937 | 0.9297 | 0.0194 | 0.0341 | 0.0635 | 0.0390 | 3.08 |
| Cl a | 0.8388 | 0.3447 | 0.4577 | 0.0245 | 0.0534 | 0.1372 | 0.0717 | 5.66 |
| Cl a | 0.4714 | 0.4136 | 0.3186 | 0.0282 | 0.0464 | 0.0662 | 0.0469 | 3.71 |
| Cl a | 0.7153 | 0.6041 | 0.0795 | 0.0185 | 0.0343 | 0.0433 | 0.0320 | 2.53 |
| Cl a | 0.2258 | 0.6068 | 0.0681 | 0.0190 | 0.0340 | 0.0550 | 0.0360 | 2.84 |
| Cl a | 0.1865 | 0.6684 | 0.5415 | 0.0254 | 0.0471 | 0.1791 | 0.0839 | 6.62 |
| Cl a | 0.8643 | 0.6016 | 0.3147 | 0.0239 | 0.0376 | 0.0890 | 0.0502 | 3.96 |
| Cl a | 0.0572 | 0.6525 | 0.8236 | 0.0248 | 0.0276 | 0.0657 | 0.0394 | 3.11 |
| Cl a | 0.7993 | 0.9382 | 0.8802 | 0.0188 | 0.0283 | 0.0286 | 0.0253 | 1.99 |
| Cl a | 0.9151 | 0.1271 | 0.6585 | 0.0204 | 0.0290 | 0.0331 | 0.0275 | 2.17 |
| Cl a | 0.6822 | 0.8917 | 0.6502 | 0.0208 | 0.0313 | 0.0442 | 0.0321 | 2.53 |
| Cl a | 0.4534 | 0.8389 | 0.1045 | 0.0200 | 0.0251 | 0.0296 | 0.0249 | 1.97 |
| Cl a | 0.3367 | 0.9381 | 0.8760 | 0.0189 | 0.0283 | 0.0313 | 0.0262 | 2.07 |
| Cl a | 0.5752 | 0.8629 | 0.3549 | 0.0253 | 0.0498 | 0.0683 | 0.0478 | 3.77 |
| Cl a | 0.0708 | 0.8706 | 0.3431 | 0.0229 | 0.0402 | 0.0511 | 0.0381 | 3.01 |
| Cl a | 0.2140 | 0.0651 | 0.1083 | 0.0193 | 0.0308 | 0.0323 | 0.0275 | 2.17 |
| Cl a | 0.6809 | 0.0641 | 0.1155 | 0.0188 | 0.0306 | 0.0393 | 0.0296 | 2.34 |
| Cl a | 0.4360 | 0.1302 | 0.6565 | 0.0214 | 0.0355 | 0.0368 | 0.0312 | 2.47 |
| Cl a | 0.3183 | 0.1228 | 0.3568 | 0.0212 | 0.0553 | 0.0853 | 0.0539 | 4.26 |
| Cl a | 0.5628 | 0.1597 | 0.8859 | 0.0204 | 0.0259 | 0.0308 | 0.0257 | 2.03 |
| Co a | 0.2211 | 0.5727 | 0.6866 | 0.0233 | 0.0266 | 0.0564 | 0.0354 | 2.80 |
| Co a | 0.7855 | 0.4348 | 0.3136 | 0.0235 | 0.0257 | 0.0473 | 0.0322 | 2.54 |
| Co a | 0.6306 | 0.0332 | 0.7516 | 0.0191 | 0.0211 | 0.0270 | 0.0224 | 1.77 |
| Co a | 0.5082 | 0.0007 | 0.9911 | 0.0218 | 0.0227 | 0.0240 | 0.0228 | 1.80 |
| Rb a | 0.5730 | 0.7103 | 0.8757 | 0.0361 | 0.0413 | 0.0491 | 0.0422 | 3.33 |
| Rb a | 0.3472 | 0.6469 | 0.2917 | 0.0310 | 0.0415 | 0.0693 | 0.0472 | 3.73 |
| Rb a | 0.4366 | 0.2989 | 0.1208 | 0.0365 | 0.0478 | 0.0582 | 0.0475 | 3.75 |
| Rb a | 0.6524 | 0.3466 | 0.7062 | 0.0269 | 0.0430 | 0.0671 | 0.0457 | 3.60 |
| Cs a | 0.0629 | 0.1725 | 0.8804 | 0.0235 | 0.0287 | 0.0384 | 0.0302 | 2.39 |
| Cs a | 0.7850 | 0.0876 | 0.4239 | 0.0343 | 0.0364 | 0.0593 | 0.0433 | 3.42 |
| Cs a | 0.9518 | 0.8278 | 0.1054 | 0.0231 | 0.0306 | 0.0471 | 0.0336 | 2.65 |
| Cs a | 0.1834 | 0.9028 | 0.6487 | 0.0259 | 0.0320 | 0.0715 | 0.0431 | 3.40 |
| Tl a | 0.0026 | 0.4991 | 0.0003 | 0.0169 | 0.0204 | 0.0313 | 0.0229 | 1.81 |
| Tl a | 0.2317 | 0.2809 | 0.5147 | 0.0269 | 0.0330 | 0.0759 | 0.0453 | 3.57 |
| Tl a | 0.3782 | 0.9711 | 0.2510 | 0.0208 | 0.0213 | 0.0322 | 0.0248 | 1.95 |
| Tl a | 0.7761 | 0.7174 | 0.5048 | 0.0264 | 0.0336 | 0.1113 | 0.0571 | 4.51 |

| T (K) | Mean U of Cl | Mean U of Co | Mean U of Rb | Mean U of Cs | Mean U of Tl |
| --- | --- | --- | --- | --- | --- |
| 0 | 0.0047 | 0.0029 | 0.0039 | 0.0029 | 0.0021 |
| 100 | 0.0144 | 0.0099 | 0.0156 | 0.0128 | 0.0127 |
| 200 | 0.0272 | 0.0190 | 0.0306 | 0.0251 | 0.0251 |
| 300 | 0.0404 | 0.0282 | 0.0456 | 0.0376 | 0.0375 |
| 400 | 0.0536 | 0.0375 | 0.0608 | 0.0500 | 0.0500 |
| 600 | 0.0802 | 0.0561 | 0.0911 | 0.0750 | 0.0749 |
| 900 | 0.1202 | 0.0840 | 0.1365 | 0.1124 | 0.1123 |

#### The strongest X-ray line, worked through

For 2 0 1, d = 3.6439 Å, so 2θ = 24.41° and sin θ/λ = 0.1372 per Å. Each element's sum is over its atoms in the calculated cell of 40, and holds their phases and thermal factors.

| Element | f (electrons) | Sum, real part | Imaginary part |
| --- | --- | --- | --- |
| Cl | 14.02 | −3.190 | −0.029 |
| Co | 23.37 | 3.269 | 0.171 |
| Rb | 32.24 | 3.656 | 0.077 |
| Cs | 48.16 | 3.834 | 0.150 |
| Tl | 73.95 | 3.620 | 0.252 |

Adding f times each sum gives |F| = 602.7 electrons. The line's strength is |F|² times the number of equivalent reflections, 2, times the Lorentz and polarisation factor (1 + cos²2θ)/(sin²θ·cos θ) = 41.9. Neutrons have the same form without the factor 1 + cos²2θ.

#### Lines

From 2θ = 3.1° to 70°, 591 distinct reflections reach 1% of the strongest for X-rays or for neutrons. These are the 150 strongest. Reflections that overlap are listed apart.

| h k l | d (Å) | 2θ (°) | Equivalents | X-ray F (electrons) | X-ray strength (strongest = 100) | Neutron F (fm) | Neutron strength (strongest = 100) |
| --- | --- | --- | --- | --- | --- | --- | --- |
| 0 1 0 | 13.0452 | 6.77 | 2 | 54.5 | 11.1 | 2.0 | 0.2 |
| 0 0 1 | 12.9898 | 6.80 | 2 | 16.7 | 1.0 | 17.4 | 15.8 |
| 0 1 −1 | 8.7141 | 10.14 | 2 | 88.1 | 12.9 | 14.9 | 5.3 |
| 1 1 1 | 6.2680 | 14.12 | 2 | 70.4 | 4.2 | 33.5 | 13.7 |
| 1 −1 0 | 6.2559 | 14.15 | 2 | 62.5 | 3.3 | 28.3 | 9.8 |
| 1 1 0 | 6.1572 | 14.37 | 2 | 190.0 | 29.6 | 35.9 | 15.2 |
| 0 2 1 | 6.1201 | 14.46 | 2 | 207.1 | 34.8 | 42.5 | 21.0 |
| 1 −1 1 | 6.0456 | 14.64 | 2 | 226.7 | 40.6 | 46.8 | 24.9 |
| 0 2 −1 | 5.5759 | 15.88 | 2 | 127.1 | 10.8 | 20.8 | 4.2 |
| 0 1 −2 | 5.5628 | 15.92 | 2 | 156.2 | 16.2 | 10.1 | 1.0 |
| 1 0 2 | 5.5194 | 16.05 | 2 | 105.3 | 7.3 | 13.0 | 1.6 |
| 1 1 2 | 5.2427 | 16.90 | 2 | 128.3 | 9.7 | 16.9 | 2.4 |
| 0 2 2 | 4.8944 | 18.11 | 2 | 36.6 | 0.7 | 42.0 | 13.2 |
| 1 −2 1 | 4.6654 | 19.01 | 2 | 127.2 | 7.5 | 15.1 | 1.6 |
| −1 2 1 | 4.4089 | 20.12 | 2 | 152.5 | 9.6 | 4.5 | 0.1 |
| 1 2 2 | 4.3984 | 20.17 | 2 | 186.1 | 14.2 | 22.9 | 3.2 |
| 0 2 −2 | 4.3570 | 20.37 | 2 | 273.5 | 30.0 | 4.4 | 0.1 |
| 0 3 0 | 4.3484 | 20.41 | 2 | 116.0 | 5.4 | 33.2 | 6.6 |
| 0 3 1 | 4.2752 | 20.76 | 2 | 165.4 | 10.5 | 4.1 | 0.1 |
| 1 0 −2 | 4.2733 | 20.77 | 2 | 271.8 | 28.5 | 30.0 | 5.2 |
| 1 0 3 | 4.1895 | 21.19 | 2 | 168.4 | 10.5 | 7.2 | 0.3 |
| −1 1 2 | 4.1706 | 21.29 | 2 | 252.8 | 23.4 | 23.1 | 2.9 |
| 1 1 3 | 4.1112 | 21.60 | 2 | 334.6 | 39.8 | 10.7 | 0.6 |
| 0 3 −1 | 3.9869 | 22.28 | 2 | 132.7 | 5.9 | 7.3 | 0.3 |
| 1 1 −2 | 3.9595 | 22.44 | 2 | 316.3 | 32.9 | 14.7 | 1.1 |
| 1 −1 3 | 3.8767 | 22.92 | 2 | 259.0 | 21.1 | 12.6 | 0.8 |
| 0 2 3 | 3.8168 | 23.29 | 2 | 316.5 | 30.4 | 31.5 | 4.6 |
| 1 3 1 | 3.7647 | 23.61 | 2 | 523.2 | 80.8 | 10.1 | 0.5 |
| 1 −3 0 | 3.7336 | 23.81 | 2 | 511.8 | 75.9 | 8.0 | 0.3 |
| 2 0 1 | 3.6439 | 24.41 | 2 | 602.7 | 100.0 | 56.2 | 13.3 |
| 2 1 1 | 3.5213 | 25.27 | 2 | 30.8 | 0.2 | 46.9 | 8.6 |
| 2 0 2 | 3.4895 | 25.51 | 2 | 84.2 | 1.8 | 69.8 | 18.8 |
| 0 3 −2 | 3.4342 | 25.92 | 2 | 192.6 | 9.0 | 9.8 | 0.4 |
| 0 2 −3 | 3.4291 | 25.96 | 2 | 342.6 | 28.4 | 71.5 | 19.1 |
| 1 −2 3 | 3.3738 | 26.40 | 2 | 184.3 | 7.9 | 19.7 | 1.4 |
| 1 0 −3 | 3.3356 | 26.70 | 2 | 157.9 | 5.7 | 31.9 | 3.6 |
| 2 −1 2 | 3.3351 | 26.71 | 2 | 57.7 | 0.8 | 55.9 | 11.0 |
| −1 1 3 | 3.3106 | 26.91 | 2 | 255.5 | 14.6 | 10.8 | 0.4 |
| 1 1 4 | 3.2651 | 27.29 | 2 | 243.3 | 12.9 | 21.8 | 1.6 |
| 0 3 3 | 3.2629 | 27.31 | 2 | 281.2 | 17.2 | 73.2 | 18.1 |
| 0 4 0 | 3.2613 | 27.32 | 2 | 75.8 | 1.2 | 129.7 | 56.9 |
| 0 4 1 | 3.2533 | 27.39 | 2 | 39.2 | 0.3 | 44.2 | 6.6 |
| 0 0 4 | 3.2474 | 27.44 | 2 | 15.9 | 0.1 | 85.6 | 24.6 |
| −1 3 2 | 3.1910 | 27.94 | 2 | 111.9 | 2.6 | 45.9 | 6.8 |
| 1 3 3 | 3.1814 | 28.02 | 2 | 113.1 | 2.6 | 47.3 | 7.2 |
| 2 −2 1 | 3.1639 | 28.18 | 2 | 72.0 | 1.1 | 76.8 | 18.8 |
| −2 1 1 | 3.1477 | 28.33 | 2 | 31.3 | 0.2 | 62.4 | 12.3 |
| 1 −1 4 | 3.1023 | 28.75 | 2 | 217.1 | 9.2 | 54.8 | 9.2 |
| 0 4 −1 | 3.0800 | 28.97 | 2 | 128.3 | 3.2 | 70.2 | 14.9 |
| 0 1 −4 | 3.0691 | 29.07 | 2 | 269.3 | 13.8 | 139.7 | 58.7 |
| 0 4 2 | 3.0600 | 29.16 | 2 | 68.5 | 0.9 | 46.9 | 6.6 |
| 0 2 4 | 3.0514 | 29.24 | 2 | 76.5 | 1.1 | 57.2 | 9.7 |
| 2 −1 3 | 3.0160 | 29.60 | 2 | 180.9 | 6.0 | 28.8 | 2.4 |
| −2 2 1 | 2.9315 | 30.47 | 2 | 257.4 | 11.4 | 136.5 | 51.2 |
| 1 3 −2 | 2.9225 | 30.57 | 2 | 124.6 | 2.7 | 61.7 | 10.4 |
| 2 2 3 | 2.9143 | 30.65 | 2 | 228.0 | 8.8 | 137.3 | 51.3 |
| 0 3 −3 | 2.9047 | 30.76 | 2 | 82.1 | 1.1 | 63.1 | 10.8 |
| 2 2 −1 | 2.8269 | 31.63 | 2 | 473.7 | 35.6 | 197.4 | 100.0 |
| 0 4 −2 | 2.7879 | 32.08 | 2 | 371.3 | 21.2 | 114.7 | 32.9 |
| 2 3 2 | 2.7811 | 32.16 | 2 | 235.4 | 8.5 | 80.6 | 16.2 |
| 2 −3 0 | 2.7654 | 32.35 | 2 | 231.0 | 8.1 | 69.7 | 12.0 |
| 2 −2 3 | 2.7646 | 32.36 | 2 | 480.5 | 34.9 | 180.1 | 79.8 |
| 0 4 3 | 2.7633 | 32.37 | 2 | 457.7 | 31.6 | 164.1 | 66.1 |
| 0 3 4 | 2.7596 | 32.42 | 2 | 267.6 | 10.8 | 92.0 | 20.7 |
| 1 4 −1 | 2.7458 | 32.58 | 2 | 203.9 | 6.2 | 17.1 | 0.7 |
| 2 3 0 | 2.7145 | 32.97 | 2 | 186.6 | 5.0 | 51.5 | 6.3 |
| −1 4 2 | 2.7097 | 33.03 | 2 | 224.1 | 7.3 | 70.6 | 11.8 |
| 1 4 3 | 2.7092 | 33.04 | 2 | 204.7 | 6.1 | 69.6 | 11.4 |
| 1 0 −4 | 2.7032 | 33.11 | 2 | 45.4 | 0.3 | 58.6 | 8.1 |
| 2 −3 2 | 2.6657 | 33.59 | 2 | 223.0 | 6.9 | 72.6 | 12.1 |
| 1 0 5 | 2.6647 | 33.60 | 2 | 29.0 | 0.1 | 51.8 | 6.2 |
| −2 2 2 | 2.6502 | 33.80 | 2 | 411.4 | 23.3 | 134.7 | 41.1 |
| 2 2 4 | 2.6213 | 34.18 | 2 | 404.4 | 21.9 | 144.9 | 46.6 |
| 0 0 5 | 2.5980 | 34.50 | 2 | 341.6 | 15.3 | 131.9 | 38.0 |
| −1 2 4 | 2.5942 | 34.55 | 2 | 112.3 | 1.7 | 60.9 | 8.1 |
| 1 1 −4 | 2.5941 | 34.55 | 2 | 249.5 | 8.2 | 25.8 | 1.5 |
| 1 −1 5 | 2.5555 | 35.09 | 2 | 251.6 | 8.0 | 26.3 | 1.5 |
| 1 3 −3 | 2.5294 | 35.46 | 2 | 208.2 | 5.4 | 69.2 | 9.9 |
| 2 3 −1 | 2.5261 | 35.51 | 2 | 312.9 | 12.1 | 81.9 | 13.9 |
| 0 5 2 | 2.5242 | 35.54 | 2 | 252.1 | 7.8 | 47.9 | 4.7 |
| 0 5 −1 | 2.5026 | 35.85 | 2 | 276.2 | 9.2 | 98.5 | 19.8 |
| 1 −3 4 | 2.4921 | 36.01 | 2 | 249.8 | 7.5 | 98.4 | 19.5 |
| 1 5 1 | 2.4794 | 36.20 | 2 | 48.2 | 0.3 | 59.4 | 7.1 |
| 2 −3 3 | 2.4731 | 36.30 | 2 | 233.9 | 6.4 | 82.9 | 13.7 |
| 2 0 −3 | 2.4500 | 36.65 | 2 | 155.4 | 2.8 | 54.0 | 5.7 |
| 0 4 4 | 2.4472 | 36.69 | 2 | 352.9 | 14.3 | 83.2 | 13.5 |
| −2 3 2 | 2.4383 | 36.83 | 2 | 232.2 | 6.1 | 30.8 | 1.8 |
| −2 4 1 | 2.3408 | 38.42 | 2 | 75.7 | 0.6 | 66.8 | 8.0 |
| 0 2 −5 | 2.3229 | 38.73 | 2 | 289.2 | 8.5 | 43.9 | 3.4 |
| −1 1 5 | 2.2686 | 39.70 | 2 | 267.6 | 6.9 | 62.1 | 6.5 |
| 2 2 −3 | 2.2363 | 40.30 | 2 | 163.5 | 2.5 | 84.6 | 11.8 |
| 3 0 −1 | 2.2185 | 40.63 | 2 | 256.6 | 6.0 | 38.2 | 2.4 |
| 2 −2 5 | 2.1864 | 41.26 | 2 | 173.5 | 2.7 | 62.4 | 6.1 |
| 0 6 1 | 2.1860 | 41.27 | 2 | 347.2 | 10.7 | 13.9 | 0.3 |
| 0 4 −4 | 2.1785 | 41.41 | 2 | 260.1 | 5.9 | 77.9 | 9.5 |
| 3 1 4 | 2.1746 | 41.49 | 2 | 274.4 | 6.6 | 21.8 | 0.7 |
| 3 1 −1 | 2.1736 | 41.51 | 2 | 256.2 | 5.7 | 28.8 | 1.3 |
| 0 5 4 | 2.1597 | 41.79 | 2 | 188.7 | 3.1 | 63.1 | 6.1 |
| 0 4 5 | 2.1574 | 41.84 | 2 | 211.7 | 3.8 | 81.7 | 10.3 |
| 3 3 2 | 2.1320 | 42.36 | 2 | 428.0 | 15.3 | 35.8 | 1.9 |
| 0 5 −3 | 2.1284 | 42.44 | 2 | 189.7 | 3.0 | 67.8 | 6.9 |
| 3 −3 1 | 2.1151 | 42.72 | 2 | 391.9 | 12.6 | 20.4 | 0.6 |
| −2 2 4 | 2.0853 | 43.36 | 2 | 301.1 | 7.2 | 111.3 | 17.9 |
| −2 5 1 | 2.0708 | 43.68 | 2 | 253.7 | 5.0 | 82.9 | 9.8 |
| 2 2 6 | 2.0556 | 44.02 | 2 | 356.8 | 9.8 | 123.3 | 21.4 |
| 2 −3 5 | 2.0220 | 44.79 | 2 | 206.0 | 3.1 | 72.0 | 7.1 |
| 0 5 −4 | 1.9279 | 47.10 | 2 | 126.4 | 1.0 | 95.7 | 11.5 |
| −2 1 5 | 1.8845 | 48.25 | 2 | 351.3 | 7.7 | 109.6 | 14.5 |
| 2 6 2 | 1.8824 | 48.31 | 2 | 474.7 | 14.0 | 160.6 | 30.9 |
| 2 −6 0 | 1.8668 | 48.74 | 2 | 430.1 | 11.2 | 134.1 | 21.2 |
| 2 −6 1 | 1.8566 | 49.02 | 2 | 209.4 | 2.6 | 93.0 | 10.1 |
| 2 1 7 | 1.8534 | 49.12 | 2 | 293.4 | 5.1 | 130.8 | 20.0 |
| −3 2 3 | 1.8371 | 49.58 | 2 | 129.7 | 1.0 | 80.1 | 7.4 |
| 4 0 2 | 1.8220 | 50.02 | 2 | 553.8 | 17.6 | 198.4 | 44.5 |
| 1 7 1 | 1.8203 | 50.07 | 2 | 144.9 | 1.2 | 75.8 | 6.5 |
| 1 −7 0 | 1.8103 | 50.37 | 2 | 151.8 | 1.3 | 87.6 | 8.6 |
| 0 6 5 | 1.7713 | 51.55 | 2 | 119.4 | 0.8 | 88.4 | 8.4 |
| 2 6 −1 | 1.7624 | 51.83 | 2 | 55.0 | 0.2 | 80.6 | 6.9 |
| 0 5 −5 | 1.7428 | 52.46 | 2 | 151.3 | 1.2 | 78.9 | 6.5 |
| 0 4 7 | 1.6997 | 53.90 | 2 | 138.6 | 0.9 | 85.7 | 7.4 |
| −2 1 6 | 1.6751 | 54.75 | 2 | 120.4 | 0.7 | 98.2 | 9.4 |
| 2 7 2 | 1.6743 | 54.78 | 2 | 164.8 | 1.3 | 87.0 | 7.4 |
| 2 3 −5 | 1.6685 | 54.99 | 2 | 78.9 | 0.3 | 100.1 | 9.7 |
| 2 0 −6 | 1.6678 | 55.02 | 2 | 145.7 | 1.0 | 84.7 | 7.0 |
| 2 −7 0 | 1.6609 | 55.26 | 2 | 127.0 | 0.7 | 86.3 | 7.2 |
| 0 7 −3 | 1.6441 | 55.88 | 2 | 94.2 | 0.4 | 79.4 | 6.0 |
| 2 −3 7 | 1.6372 | 56.13 | 2 | 115.0 | 0.6 | 125.3 | 14.7 |
| 4 0 −2 | 1.6034 | 57.43 | 2 | 43.5 | 0.1 | 90.1 | 7.4 |
| 4 4 2 | 1.5994 | 57.58 | 2 | 12.0 | 0.0 | 88.5 | 7.1 |
| −2 6 4 | 1.5955 | 57.74 | 2 | 102.2 | 0.4 | 91.5 | 7.5 |
| 2 6 6 | 1.5907 | 57.93 | 2 | 52.8 | 0.1 | 109.1 | 10.6 |
| 0 1 −8 | 1.5889 | 58.00 | 2 | 167.7 | 1.2 | 112.5 | 11.3 |
| 0 8 3 | 1.5879 | 58.04 | 2 | 212.2 | 1.8 | 120.8 | 13.0 |
| 4 1 −2 | 1.5826 | 58.25 | 2 | 124.5 | 0.6 | 106.5 | 10.0 |
| 0 5 −6 | 1.5787 | 58.41 | 2 | 273.8 | 3.0 | 89.0 | 7.0 |
| 2 6 −3 | 1.5662 | 58.92 | 2 | 110.3 | 0.5 | 82.2 | 5.9 |
| 4 −1 6 | 1.5512 | 59.55 | 2 | 202.8 | 1.6 | 111.5 | 10.6 |
| −2 4 6 | 1.5478 | 59.69 | 2 | 16.8 | 0.0 | 82.8 | 5.9 |
| −4 3 2 | 1.5273 | 60.58 | 2 | 204.5 | 1.6 | 82.9 | 5.7 |
| 0 4 8 | 1.5257 | 60.65 | 2 | 298.5 | 3.3 | 115.6 | 11.1 |
| −4 4 1 | 1.5228 | 60.77 | 2 | 193.9 | 1.4 | 107.0 | 9.5 |
| 4 4 5 | 1.5194 | 60.93 | 2 | 273.7 | 2.7 | 111.8 | 10.3 |
| 4 3 6 | 1.5138 | 61.18 | 2 | 169.1 | 1.0 | 91.8 | 6.9 |
| 2 7 −2 | 1.5095 | 61.37 | 2 | 214.6 | 1.7 | 98.4 | 7.9 |
| 2 −7 4 | 1.4879 | 62.36 | 2 | 224.8 | 1.8 | 95.8 | 7.3 |
| 4 5 1 | 1.4846 | 62.51 | 2 | 123.8 | 0.5 | 86.5 | 6.0 |
| 4 0 7 | 1.4772 | 62.86 | 2 | 160.7 | 0.9 | 84.2 | 5.6 |
| 0 9 −1 | 1.4225 | 65.57 | 2 | 231.8 | 1.7 | 117.9 | 10.3 |
| 4 4 −2 | 1.4134 | 66.05 | 2 | 246.6 | 1.9 | 107.7 | 8.5 |
| 2 −7 5 | 1.4091 | 66.28 | 2 | 121.0 | 0.4 | 95.5 | 6.7 |

### Ordering F2-143

DFT's static cell, in P1, has a = 7.149, b = 12.972 and c = 13.615 Å, with α = 83.9°, β = 75.8° and γ = 89.0°. The thermal strain comes from the learned potential's phonons in twelve strained cells. To first order it is the elastic compliance times Σ E·γ/V, where E is a mode's energy with its zero-point part, γ its Grüneisen tensor and V the volume. At 300 K that gives 2.24%, −0.81% and 1.88% along a, b and c. The cell then has a = 7.309, b = 12.867 and c = 13.873 Å, with α = 84.6°, β = 74.9° and γ = 89.3°, which is 3.0% larger in volume. The fractional coordinates are left as DFT's.

#### Thermal motion

An atom of mass m has U = Σ E·e·e*/(m·ω²), averaged over the mesh's wave vectors and summed over the branches, where E is a mode's energy with its zero-point part and e the atom's part of its eigenvector. These come from the learned potential's harmonic phonons, on a mesh of 12×6×6. A finite mesh misses a little of the longest waves' motion. At 300 K the distinct sites have the following, in Å², with B = 8π²U for the mean.

| Element and Wyckoff letter | x | y | z | Least U | Middle | Greatest | Mean U | B |
| --- | --- | --- | --- | --- | --- | --- | --- | --- |
| Cl a | 0.2865 | 0.3932 | 0.9152 | 0.0198 | 0.0378 | 0.0475 | 0.0350 | 2.76 |
| Cl a | 0.5369 | 0.5693 | 0.6788 | 0.0345 | 0.0381 | 0.0811 | 0.0512 | 4.04 |
| Cl a | 0.0902 | 0.4346 | 0.6791 | 0.0250 | 0.0545 | 0.1934 | 0.0909 | 7.18 |
| Cl a | 0.9387 | 0.3457 | 0.1743 | 0.0255 | 0.0296 | 0.0627 | 0.0393 | 3.10 |
| Cl a | 0.7741 | 0.4049 | 0.9284 | 0.0202 | 0.0390 | 0.0643 | 0.0412 | 3.25 |
| Cl a | 0.8046 | 0.3300 | 0.4562 | 0.0269 | 0.0483 | 0.1449 | 0.0734 | 5.79 |
| Cl a | 0.4647 | 0.4258 | 0.3137 | 0.0283 | 0.0412 | 0.0649 | 0.0448 | 3.54 |
| Cl a | 0.7250 | 0.6022 | 0.0936 | 0.0202 | 0.0392 | 0.0426 | 0.0340 | 2.68 |
| Cl a | 0.2378 | 0.5886 | 0.0827 | 0.0198 | 0.0337 | 0.0614 | 0.0383 | 3.02 |
| Cl a | 0.2011 | 0.7048 | 0.5558 | 0.0344 | 0.0904 | 0.1856 | 0.1035 | 8.17 |
| Cl a | 0.9001 | 0.5859 | 0.3203 | 0.0243 | 0.0439 | 0.1034 | 0.0572 | 4.52 |
| Cl a | 0.0834 | 0.6583 | 0.8379 | 0.0270 | 0.0342 | 0.0405 | 0.0339 | 2.67 |
| Cl a | 0.8023 | 0.9385 | 0.8783 | 0.0195 | 0.0287 | 0.0322 | 0.0268 | 2.11 |
| Cl a | 0.9156 | 0.1206 | 0.6593 | 0.0216 | 0.0293 | 0.0397 | 0.0302 | 2.39 |
| Cl a | 0.6714 | 0.8899 | 0.6547 | 0.0207 | 0.0390 | 0.1242 | 0.0613 | 4.84 |
| Cl a | 0.4601 | 0.8382 | 0.0991 | 0.0212 | 0.0246 | 0.0283 | 0.0247 | 1.95 |
| Cl a | 0.3297 | 0.9400 | 0.8765 | 0.0195 | 0.0295 | 0.0324 | 0.0271 | 2.14 |
| Cl a | 0.5954 | 0.8634 | 0.3371 | 0.0232 | 0.0523 | 0.0581 | 0.0445 | 3.52 |
| Cl a | 0.0816 | 0.8715 | 0.3331 | 0.0230 | 0.0411 | 0.0470 | 0.0370 | 2.92 |
| Cl a | 0.2177 | 0.0649 | 0.1045 | 0.0196 | 0.0298 | 0.0330 | 0.0275 | 2.17 |
| Cl a | 0.6871 | 0.0627 | 0.1088 | 0.0190 | 0.0328 | 0.0376 | 0.0298 | 2.36 |
| Cl a | 0.4245 | 0.1251 | 0.6582 | 0.0218 | 0.0351 | 0.0465 | 0.0345 | 2.72 |
| Cl a | 0.3304 | 0.1268 | 0.3463 | 0.0220 | 0.0636 | 0.0735 | 0.0530 | 4.19 |
| Cl a | 0.5592 | 0.1589 | 0.8836 | 0.0215 | 0.0256 | 0.0305 | 0.0259 | 2.04 |
| Co a | 0.2194 | 0.5883 | 0.6884 | 0.0285 | 0.0345 | 0.0573 | 0.0401 | 3.17 |
| Co a | 0.7840 | 0.4285 | 0.3116 | 0.0258 | 0.0279 | 0.0447 | 0.0328 | 2.59 |
| Co a | 0.6258 | 0.0318 | 0.7515 | 0.0208 | 0.0220 | 0.0261 | 0.0230 | 1.82 |
| Co a | 0.5110 | 0.9991 | 0.9884 | 0.0215 | 0.0223 | 0.0239 | 0.0226 | 1.78 |
| Rb a | 0.4371 | 0.3035 | 0.1188 | 0.0381 | 0.0519 | 0.0636 | 0.0512 | 4.04 |
| Rb a | 0.6532 | 0.3395 | 0.7058 | 0.0259 | 0.0484 | 0.0936 | 0.0560 | 4.42 |
| Rb a | 0.2361 | 0.2876 | 0.5113 | 0.0269 | 0.0340 | 0.0837 | 0.0482 | 3.81 |
| Rb a | 0.7729 | 0.7194 | 0.5029 | 0.0233 | 0.0311 | 0.1611 | 0.0718 | 5.67 |
| Cs a | 0.5773 | 0.6944 | 0.8756 | 0.0324 | 0.0367 | 0.0438 | 0.0376 | 2.97 |
| Cs a | 0.0542 | 0.1750 | 0.8826 | 0.0242 | 0.0308 | 0.0459 | 0.0336 | 2.65 |
| Cs a | 0.7833 | 0.0736 | 0.4300 | 0.0321 | 0.0419 | 0.0561 | 0.0434 | 3.42 |
| Cs a | 0.9638 | 0.8250 | 0.1003 | 0.0233 | 0.0345 | 0.0482 | 0.0353 | 2.79 |
| Tl a | 0.3422 | 0.6480 | 0.2855 | 0.0310 | 0.0632 | 0.0892 | 0.0611 | 4.83 |
| Tl a | 0.1646 | 0.9161 | 0.6806 | 0.0361 | 0.0577 | 0.0809 | 0.0582 | 4.60 |
| Tl a | 0.0054 | 0.4970 | 0.0045 | 0.0170 | 0.0231 | 0.0342 | 0.0248 | 1.96 |
| Tl a | 0.3856 | 0.9719 | 0.2441 | 0.0208 | 0.0221 | 0.0308 | 0.0246 | 1.94 |

| T (K) | Mean U of Cl | Mean U of Co | Mean U of Rb | Mean U of Cs | Mean U of Tl |
| --- | --- | --- | --- | --- | --- |
| 0 | 0.0049 | 0.0029 | 0.0039 | 0.0029 | 0.0023 |
| 100 | 0.0157 | 0.0104 | 0.0193 | 0.0128 | 0.0142 |
| 200 | 0.0299 | 0.0199 | 0.0380 | 0.0251 | 0.0282 |
| 300 | 0.0444 | 0.0296 | 0.0568 | 0.0375 | 0.0422 |
| 400 | 0.0590 | 0.0394 | 0.0756 | 0.0499 | 0.0562 |
| 600 | 0.0882 | 0.0589 | 0.1134 | 0.0748 | 0.0843 |
| 900 | 0.1321 | 0.0883 | 0.1700 | 0.1122 | 0.1264 |

#### The strongest X-ray line, worked through

For 2 0 1, d = 3.6544 Å, so 2θ = 24.34° and sin θ/λ = 0.1368 per Å. Each element's sum is over its atoms in the calculated cell of 40, and holds their phases and thermal factors.

| Element | f (electrons) | Sum, real part | Imaginary part |
| --- | --- | --- | --- |
| Cl | 14.04 | −3.194 | −0.171 |
| Co | 23.38 | 3.257 | 0.098 |
| Rb | 32.26 | 3.425 | 0.171 |
| Cs | 48.18 | 3.789 | 0.275 |
| Tl | 73.98 | 3.718 | 0.071 |

Adding f times each sum gives |F| = 599.9 electrons. The line's strength is |F|² times the number of equivalent reflections, 2, times the Lorentz and polarisation factor (1 + cos²2θ)/(sin²θ·cos θ) = 42.1. Neutrons have the same form without the factor 1 + cos²2θ.

#### Lines

From 2θ = 3.1° to 70°, 589 distinct reflections reach 1% of the strongest for X-rays or for neutrons. These are the 150 strongest. Reflections that overlap are listed apart.

| h k l | d (Å) | 2θ (°) | Equivalents | X-ray F (electrons) | X-ray strength (strongest = 100) | Neutron F (fm) | Neutron strength (strongest = 100) |
| --- | --- | --- | --- | --- | --- | --- | --- |
| 0 0 1 | 13.3349 | 6.62 | 2 | 95.0 | 35.5 | 21.5 | 25.5 |
| 0 1 0 | 12.8085 | 6.90 | 2 | 100.4 | 36.6 | 5.9 | 1.7 |
| 0 1 −1 | 8.8309 | 10.01 | 2 | 108.6 | 20.2 | 16.6 | 6.7 |
| 1 0 0 | 7.0566 | 12.53 | 2 | 80.1 | 7.0 | 16.8 | 4.4 |
| 0 0 2 | 6.6675 | 13.27 | 2 | 82.8 | 6.6 | 18.9 | 4.9 |
| 0 2 0 | 6.4043 | 13.82 | 2 | 124.6 | 13.8 | 31.9 | 13.0 |
| 1 1 1 | 6.2675 | 14.12 | 2 | 128.5 | 14.1 | 37.6 | 17.3 |
| 1 −1 0 | 6.2159 | 14.24 | 2 | 135.1 | 15.3 | 36.1 | 15.8 |
| 0 1 2 | 6.1567 | 14.37 | 2 | 116.4 | 11.2 | 15.1 | 2.7 |
| 1 −1 1 | 6.0776 | 14.56 | 2 | 95.2 | 7.3 | 32.2 | 12.0 |
| 0 2 1 | 5.9979 | 14.76 | 2 | 73.2 | 4.2 | 37.6 | 15.9 |
| 0 1 −2 | 5.6982 | 15.54 | 2 | 132.4 | 12.3 | 17.3 | 3.0 |
| 1 0 −1 | 5.6576 | 15.65 | 2 | 111.5 | 8.6 | 12.1 | 1.5 |
| 1 0 2 | 5.6339 | 15.72 | 2 | 121.8 | 10.2 | 15.9 | 2.5 |
| 0 2 −1 | 5.5716 | 15.89 | 2 | 77.2 | 4.0 | 24.3 | 5.8 |
| 1 1 2 | 5.2934 | 16.73 | 2 | 120.7 | 8.8 | 24.6 | 5.3 |
| 1 1 −1 | 5.0808 | 17.44 | 2 | 145.3 | 11.7 | 11.2 | 1.0 |
| 1 −1 2 | 5.0308 | 17.62 | 2 | 110.3 | 6.6 | 21.0 | 3.5 |
| 0 2 2 | 4.8530 | 18.27 | 2 | 90.8 | 4.2 | 42.1 | 13.1 |
| 0 0 3 | 4.4450 | 19.96 | 2 | 147.5 | 9.1 | 36.7 | 8.4 |
| 0 2 −2 | 4.4154 | 20.09 | 2 | 227.9 | 21.5 | 5.5 | 0.2 |
| 1 2 2 | 4.3827 | 20.25 | 2 | 135.6 | 7.5 | 23.6 | 3.4 |
| 0 1 3 | 4.3276 | 20.51 | 2 | 120.2 | 5.7 | 10.2 | 0.6 |
| 1 0 −2 | 4.3174 | 20.56 | 2 | 306.1 | 37.0 | 29.1 | 5.0 |
| 1 0 3 | 4.2999 | 20.64 | 2 | 251.9 | 24.9 | 13.8 | 1.1 |
| 0 3 0 | 4.2695 | 20.79 | 2 | 149.2 | 8.6 | 21.6 | 2.7 |
| 1 1 3 | 4.1824 | 21.23 | 2 | 287.8 | 30.6 | 7.7 | 0.3 |
| 0 3 1 | 4.1823 | 21.23 | 2 | 144.5 | 7.7 | 5.0 | 0.1 |
| −1 1 2 | 4.1797 | 21.24 | 2 | 237.8 | 20.9 | 20.8 | 2.4 |
| 1 2 −1 | 4.1372 | 21.46 | 2 | 127.3 | 5.9 | 29.3 | 4.6 |
| 1 −2 2 | 4.0924 | 21.70 | 2 | 142.5 | 7.2 | 14.6 | 1.1 |
| 1 1 −2 | 4.0080 | 22.16 | 2 | 297.2 | 29.9 | 10.6 | 0.6 |
| 1 −1 3 | 3.9778 | 22.33 | 2 | 273.3 | 24.8 | 14.2 | 1.0 |
| 0 2 3 | 3.8244 | 23.24 | 2 | 323.5 | 32.0 | 38.9 | 7.0 |
| 1 3 1 | 3.7112 | 23.96 | 2 | 481.9 | 66.7 | 7.9 | 0.3 |
| 1 −3 0 | 3.6748 | 24.20 | 2 | 509.3 | 73.0 | 7.2 | 0.2 |
| 2 0 1 | 3.6544 | 24.34 | 2 | 599.9 | 100.0 | 55.0 | 12.8 |
| 1 −3 1 | 3.5932 | 24.76 | 2 | 146.4 | 5.7 | 28.1 | 3.2 |
| 2 1 1 | 3.5253 | 25.24 | 2 | 61.6 | 1.0 | 38.8 | 6.0 |
| 2 0 2 | 3.5206 | 25.28 | 2 | 40.6 | 0.4 | 61.8 | 15.0 |
| 0 2 −3 | 3.5003 | 25.43 | 2 | 218.0 | 12.0 | 73.3 | 20.9 |
| 1 2 −2 | 3.4702 | 25.65 | 2 | 173.1 | 7.5 | 15.3 | 0.9 |
| 0 3 −2 | 3.4508 | 25.80 | 2 | 297.5 | 21.8 | 24.2 | 2.2 |
| 1 −2 3 | 3.4401 | 25.88 | 2 | 180.5 | 8.0 | 22.3 | 1.9 |
| 2 −1 2 | 3.3635 | 26.48 | 2 | 39.0 | 0.4 | 58.3 | 12.3 |
| 0 0 4 | 3.3337 | 26.72 | 2 | 60.6 | 0.8 | 91.6 | 29.7 |
| 0 3 3 | 3.2353 | 27.55 | 2 | 252.2 | 13.6 | 73.1 | 17.9 |
| 0 4 0 | 3.2021 | 27.84 | 2 | 137.1 | 3.9 | 104.8 | 36.0 |
| 1 −1 4 | 3.1922 | 27.93 | 2 | 224.5 | 10.5 | 37.6 | 4.6 |
| 0 4 1 | 3.1825 | 28.01 | 2 | 19.7 | 0.1 | 61.7 | 12.3 |
| 2 −2 1 | 3.1578 | 28.24 | 2 | 27.6 | 0.2 | 70.3 | 15.8 |
| 0 1 −4 | 3.1546 | 28.27 | 2 | 239.0 | 11.6 | 115.6 | 42.6 |
| −1 3 2 | 3.1467 | 28.34 | 2 | 81.5 | 1.3 | 46.2 | 6.8 |
| −2 1 1 | 3.1400 | 28.40 | 2 | 103.5 | 2.1 | 72.7 | 16.7 |
| 0 2 4 | 3.0783 | 28.98 | 2 | 139.0 | 3.7 | 59.6 | 10.8 |
| 2 −1 3 | 3.0637 | 29.12 | 2 | 163.2 | 5.1 | 45.1 | 6.1 |
| 0 4 −1 | 3.0490 | 29.27 | 2 | 183.9 | 6.4 | 63.6 | 12.1 |
| 2 −2 2 | 3.0388 | 29.37 | 2 | 49.6 | 0.5 | 47.4 | 6.7 |
| 0 4 2 | 2.9990 | 29.77 | 2 | 137.5 | 3.4 | 49.9 | 7.2 |
| 1 4 1 | 2.9557 | 30.21 | 2 | 199.5 | 7.0 | 55.0 | 8.5 |
| 0 3 −3 | 2.9436 | 30.34 | 2 | 86.1 | 1.3 | 81.9 | 18.7 |
| 2 2 3 | 2.9277 | 30.51 | 2 | 325.1 | 18.2 | 145.3 | 58.2 |
| −2 2 1 | 2.9109 | 30.69 | 2 | 297.5 | 15.0 | 114.0 | 35.4 |
| 1 −4 1 | 2.8757 | 31.07 | 2 | 160.5 | 4.3 | 60.7 | 9.8 |
| 0 2 −4 | 2.8491 | 31.37 | 2 | 233.5 | 8.8 | 33.6 | 3.0 |
| 2 2 −1 | 2.8307 | 31.58 | 2 | 437.1 | 30.5 | 196.7 | 100.0 |
| 2 −2 3 | 2.8001 | 31.94 | 2 | 428.2 | 28.6 | 173.0 | 75.8 |
| 0 4 −2 | 2.7858 | 32.10 | 2 | 390.2 | 23.5 | 125.6 | 39.5 |
| 2 3 2 | 2.7662 | 32.34 | 2 | 209.1 | 6.6 | 75.3 | 14.0 |
| 0 3 4 | 2.7567 | 32.45 | 2 | 143.4 | 3.1 | 59.3 | 8.6 |
| 1 0 −4 | 2.7503 | 32.53 | 2 | 71.2 | 0.8 | 50.8 | 6.3 |
| 2 −3 0 | 2.7378 | 32.68 | 2 | 231.6 | 8.0 | 78.5 | 14.9 |
| −1 1 4 | 2.7360 | 32.70 | 2 | 204.9 | 6.2 | 10.3 | 0.3 |
| 1 1 5 | 2.7332 | 32.74 | 2 | 246.6 | 9.0 | 13.4 | 0.4 |
| 0 4 3 | 2.7228 | 32.87 | 2 | 447.4 | 29.3 | 160.9 | 62.1 |
| 2 3 0 | 2.7021 | 33.13 | 2 | 190.7 | 5.2 | 55.5 | 7.3 |
| 1 4 3 | 2.6769 | 33.45 | 2 | 228.2 | 7.3 | 66.5 | 10.3 |
| 0 0 5 | 2.6670 | 33.58 | 2 | 402.2 | 22.6 | 150.4 | 52.2 |
| −1 4 2 | 2.6616 | 33.65 | 2 | 260.1 | 9.4 | 88.8 | 18.1 |
| 2 2 4 | 2.6467 | 33.84 | 2 | 421.7 | 24.5 | 154.8 | 54.4 |
| −2 2 2 | 2.6375 | 33.96 | 2 | 412.9 | 23.3 | 140.1 | 44.3 |
| −1 2 4 | 2.6068 | 34.38 | 2 | 101.7 | 1.4 | 58.0 | 7.4 |
| 1 3 −3 | 2.5566 | 35.07 | 2 | 173.2 | 3.8 | 68.6 | 10.0 |
| 1 −3 4 | 2.5389 | 35.32 | 2 | 226.7 | 6.4 | 97.7 | 20.0 |
| 2 3 −1 | 2.5240 | 35.54 | 2 | 369.0 | 16.8 | 77.9 | 12.6 |
| 2 −3 3 | 2.4942 | 35.98 | 2 | 316.0 | 12.0 | 75.0 | 11.4 |
| 0 4 −3 | 2.4892 | 36.05 | 2 | 239.5 | 6.9 | 56.9 | 6.6 |
| 0 5 −1 | 2.4729 | 36.30 | 2 | 252.9 | 7.5 | 99.3 | 19.7 |
| 2 0 −3 | 2.4681 | 36.37 | 2 | 146.0 | 2.5 | 65.2 | 8.5 |
| 0 4 4 | 2.4265 | 37.02 | 2 | 233.8 | 6.2 | 73.6 | 10.4 |
| 0 2 −5 | 2.3836 | 37.71 | 2 | 242.9 | 6.4 | 29.8 | 1.7 |
| 2 4 3 | 2.3289 | 38.63 | 2 | 157.6 | 2.6 | 57.0 | 5.8 |
| −2 4 1 | 2.3078 | 39.00 | 2 | 121.8 | 1.5 | 62.1 | 6.8 |
| −1 1 5 | 2.3025 | 39.09 | 2 | 232.8 | 5.4 | 59.9 | 6.3 |
| 2 2 −3 | 2.2568 | 39.92 | 2 | 291.1 | 8.1 | 99.5 | 16.7 |
| 2 −2 5 | 2.2372 | 40.28 | 2 | 274.1 | 7.0 | 73.2 | 8.9 |
| 3 0 −1 | 2.2196 | 40.61 | 2 | 259.0 | 6.2 | 32.1 | 1.7 |
| 0 4 −4 | 2.2077 | 40.84 | 2 | 200.5 | 3.7 | 82.3 | 10.9 |
| 0 4 5 | 2.1515 | 41.96 | 2 | 328.7 | 9.2 | 92.3 | 13.1 |
| 0 6 1 | 2.1396 | 42.20 | 2 | 331.7 | 9.3 | 17.4 | 0.5 |
| 3 3 2 | 2.1276 | 42.45 | 2 | 395.3 | 13.0 | 26.4 | 1.1 |
| 3 −3 1 | 2.1070 | 42.89 | 2 | 411.3 | 13.8 | 30.4 | 1.4 |
| 2 2 6 | 2.0912 | 43.23 | 2 | 266.1 | 5.7 | 108.7 | 17.2 |
| −2 2 4 | 2.0899 | 43.26 | 2 | 235.9 | 4.4 | 94.7 | 13.1 |
| 2 −3 5 | 2.0620 | 43.87 | 2 | 214.5 | 3.6 | 84.7 | 10.2 |
| 1 6 −1 | 1.9646 | 46.17 | 2 | 284.4 | 5.6 | 33.6 | 1.5 |
| 0 5 −4 | 1.9446 | 46.67 | 2 | 166.1 | 1.9 | 70.7 | 6.4 |
| −2 1 5 | 1.9026 | 47.77 | 2 | 244.7 | 3.8 | 83.6 | 8.6 |
| 2 1 7 | 1.8989 | 47.87 | 2 | 198.6 | 2.5 | 92.4 | 10.5 |
| 2 6 2 | 1.8556 | 49.05 | 2 | 433.4 | 11.3 | 152.8 | 27.4 |
| 2 6 1 | 1.8530 | 49.13 | 2 | 206.3 | 2.6 | 87.3 | 8.9 |
| 2 −6 0 | 1.8374 | 49.57 | 2 | 427.5 | 10.7 | 136.0 | 21.3 |
| −3 2 3 | 1.8345 | 49.66 | 2 | 116.4 | 0.8 | 80.2 | 7.4 |
| 2 −6 1 | 1.8338 | 49.68 | 2 | 232.5 | 3.2 | 92.4 | 9.8 |
| 4 0 2 | 1.8272 | 49.87 | 2 | 542.3 | 17.0 | 191.0 | 41.7 |
| 4 0 1 | 1.8113 | 50.34 | 2 | 116.7 | 0.8 | 75.4 | 6.4 |
| 1 5 −4 | 1.8014 | 50.63 | 2 | 283.9 | 4.5 | 72.4 | 5.8 |
| 1 −7 0 | 1.7770 | 51.38 | 2 | 172.9 | 1.6 | 75.9 | 6.3 |
| 2 −2 7 | 1.7760 | 51.41 | 2 | 98.4 | 0.5 | 77.0 | 6.4 |
| 0 4 −6 | 1.7501 | 52.23 | 2 | 145.3 | 1.1 | 83.1 | 7.3 |
| 0 6 5 | 1.7490 | 52.26 | 2 | 136.7 | 1.0 | 93.4 | 9.2 |
| 0 4 7 | 1.7095 | 53.56 | 2 | 90.4 | 0.4 | 75.7 | 5.8 |
| −2 1 6 | 1.6949 | 54.06 | 2 | 206.5 | 2.1 | 114.5 | 13.1 |
| 2 0 −6 | 1.6922 | 54.16 | 2 | 194.1 | 1.8 | 82.4 | 6.8 |
| 2 3 −5 | 1.6916 | 54.18 | 2 | 34.0 | 0.1 | 84.3 | 7.1 |
| 2 −3 7 | 1.6792 | 54.61 | 2 | 21.1 | 0.0 | 79.0 | 6.1 |
| 2 2 8 | 1.6677 | 55.02 | 2 | 136.2 | 0.9 | 91.7 | 8.2 |
| 0 7 −3 | 1.6385 | 56.08 | 2 | 79.6 | 0.3 | 84.3 | 6.7 |
| 0 1 −8 | 1.6333 | 56.28 | 2 | 95.3 | 0.4 | 91.2 | 7.8 |
| 2 −7 0 | 1.6333 | 56.28 | 2 | 181.5 | 1.4 | 81.3 | 6.2 |
| 0 5 −6 | 1.6055 | 57.34 | 2 | 304.3 | 3.9 | 110.9 | 11.2 |
| 2 2 −6 | 1.6053 | 57.35 | 2 | 253.5 | 2.7 | 98.7 | 8.9 |
| 4 0 6 | 1.5994 | 57.58 | 2 | 37.2 | 0.1 | 82.0 | 6.1 |
| 4 4 2 | 1.5952 | 57.75 | 2 | 66.9 | 0.2 | 94.0 | 8.0 |
| 4 1 −2 | 1.5859 | 58.12 | 2 | 154.4 | 1.0 | 111.7 | 11.2 |
| 2 6 6 | 1.5820 | 58.28 | 2 | 64.4 | 0.2 | 94.3 | 7.9 |
| −1 4 7 | 1.5815 | 58.30 | 2 | 100.5 | 0.4 | 80.6 | 5.8 |
| 4 −1 6 | 1.5763 | 58.51 | 2 | 138.6 | 0.8 | 82.7 | 6.0 |
| 2 6 −3 | 1.5674 | 58.87 | 2 | 147.7 | 0.9 | 86.1 | 6.5 |
| 0 8 3 | 1.5538 | 59.44 | 2 | 179.6 | 1.3 | 97.5 | 8.2 |
| 0 4 8 | 1.5392 | 60.06 | 2 | 294.4 | 3.3 | 102.6 | 8.9 |
| 4 4 5 | 1.5226 | 60.79 | 2 | 220.6 | 1.8 | 99.1 | 8.2 |
| 4 −4 4 | 1.5194 | 60.93 | 2 | 193.9 | 1.4 | 86.8 | 6.3 |
| −4 4 1 | 1.5119 | 61.26 | 2 | 209.2 | 1.6 | 103.9 | 8.9 |
| 2 7 −2 | 1.5020 | 61.71 | 2 | 166.4 | 1.0 | 84.4 | 5.8 |
| 0 0 9 | 1.4817 | 62.65 | 2 | 212.5 | 1.6 | 107.0 | 9.1 |
| 2 −7 5 | 1.4160 | 65.91 | 2 | 156.5 | 0.8 | 97.7 | 7.1 |
| 4 4 −2 | 1.4153 | 65.95 | 2 | 197.0 | 1.2 | 90.3 | 6.0 |
| 0 9 −1 | 1.4013 | 66.70 | 2 | 265.3 | 2.1 | 103.1 | 7.8 |
| 4 4 7 | 1.3959 | 66.99 | 2 | 248.3 | 1.8 | 87.9 | 5.6 |

### Limits

As a test, six supercells were drawn from the harmonic phonons' own distribution of displacements, with zero-point motion. This is the rms force that the harmonic constants miss in them, as a share of the whole, at the first of 100, 300 and 600 K where it passes 40%. A large share need not shift an element's mean frequency much.

| T (K) | All atoms of ordering F2-20 | Cl | Co | Rb | Cs | Tl |
| --- | --- | --- | --- | --- | --- | --- |
| 300 | 44% | 44% | 34% | 64% | 51% | 41% |

| T (K) | All atoms of ordering F2-1 | Cl | Co | Rb | Cs | Tl |
| --- | --- | --- | --- | --- | --- | --- |
| 300 | 43% | 43% | 37% | 60% | 53% | 35% |

| T (K) | All atoms of ordering F2-143 | Cl | Co | Rb | Cs | Tl |
| --- | --- | --- | --- | --- | --- | --- |
| 300 | 66% | 65% | 39% | 51% | 46% | 80% |

Texture, absorption, anomalous scattering and diffuse scattering are left out. Each ordering is periodic, so lines that come only from its order would be weaker, broader or absent in a disordered sample. The neutron pattern is the nuclei's alone, with no magnetic lines. With the force constants interpolated between the supercell's own wave vectors, ordering F2-20 has imaginary modes down to 0.25i THz, which are left out of any sum that meets them. At q = (1/2, 0, 1/2) in the conventional cell's reciprocal axes, interpolation gives 0.25i THz, and a supercell that holds that wave vector gives 0.24i THz. So the potential has a weak instability there, and values that hang on the lowest modes are unsure. With the force constants interpolated between the supercell's own wave vectors, ordering F2-1 has imaginary modes down to 0.26i THz, which are left out of any sum that meets them. At q = (1/2, 1/2, 0) in the conventional cell's reciprocal axes, interpolation gives 0.26i THz, and a supercell that holds that wave vector gives 0.17i THz. So the potential has a weak instability there, and values that hang on the lowest modes are unsure. With the force constants interpolated between the supercell's own wave vectors, ordering F2-143 has imaginary modes down to 0.31i THz, which are left out of any sum that meets them. At q = (1/2, 1/2, 0) in the conventional cell's reciprocal axes, interpolation gives 0.31i THz, and a supercell that holds that wave vector gives 0.31i THz. So the structure may distort when cold, and values that hang on the lowest modes are unsure. In ordering F2-20 44% of the rms force at 300 K isn't harmonic, so its values at that temperature and above are rough. In ordering F2-1 43% of the rms force at 300 K isn't harmonic, so its values at that temperature and above are rough. In ordering F2-143 66% of the rms force at 300 K isn't harmonic, so its values at that temperature and above are rough. No separate long-range electric term is added to the phonons, so the splitting of longitudinal from transverse optical modes is missing at Γ and rough near it. Fluorescence from Co would raise the background at this wavelength (copper Kα₁).

DFT did not finish relaxing ordering F2-20, so its peaks' angles, and their shifts in the learned potential's cell, are for a cell that isn't at DFT's minimum.

The expansion behind the warm cell proved to hang on the size of the strains used to find it, so that cell and its lines' angles are rough.

## Local structure and the atoms' vibrations of polymorph F2

The phonons here are calculated in the learned interatomic potential that was used for the structure search.

Total scattering and X-ray absorption fine structure see distances between atoms, blurred by vibration. Neighbours tend to move together, so the blur is less than their separate motions would give. For two atoms joined by the unit vector d, the mean square relative displacement is σ² = d·U₁·d + d·U₂·d − 2⟨(d·u₁)(d·u₂)⟩, where U is an atom's own mean square displacement and the last term is summed over all the phonons with their phases.

Polymorph F2 is an ensemble of orderings. This covers ordering F2-20 (P1, 40 atoms), ordering F2-1 (P1, 40 atoms) and ordering F2-143 (P1, 40 atoms), which stand for 55%, 37% and 8% of its weight at 300 K, each for itself and for any uncalculated orderings that are assigned to it.

### Ordering F2-20

The phonons are the learned potential's, from a supercell of 1320 atoms and a mesh of 12×6×6 wave vectors. Distances are those of its static structure, with no thermal expansion.

#### Near contacts

Each row is a set of contacts that symmetry makes equal, in the first shell of its two elements. Two elements are listed if their shortest distance is within 1.25 times the larger of their nearest-neighbour distances. A shell ends at the widest gap in their distances that begins within 1.35 times the shortest. σ² is in Å². The last column is the share of the two atoms' separate motion at 300 K that their moving together removes.

| Pair | Length (Å) | In the primitive cell | σ² at 20 K | σ² at 100 K | σ² at 200 K | σ² at 300 K | σ² at 450 K | σ² at 600 K | Correlation |
| --- | --- | --- | --- | --- | --- | --- | --- | --- | --- |
| Co–Cl | 2.258 | 1 | 0.0024 | 0.0025 | 0.0031 | 0.0040 | 0.0055 | 0.0071 | 93% |
| Co–Cl | 2.262 | 1 | 0.0025 | 0.0026 | 0.0032 | 0.0041 | 0.0056 | 0.0073 | 93% |
| Co–Cl | 2.272 | 1 | 0.0025 | 0.0026 | 0.0032 | 0.0042 | 0.0058 | 0.0074 | 95% |
| Co–Cl | 2.274 | 1 | 0.0025 | 0.0026 | 0.0033 | 0.0042 | 0.0059 | 0.0076 | 92% |
| Co–Cl | 2.275 | 1 | 0.0025 | 0.0027 | 0.0033 | 0.0043 | 0.0060 | 0.0077 | 93% |
| Co–Cl | 2.283 | 1 | 0.0026 | 0.0027 | 0.0034 | 0.0044 | 0.0061 | 0.0079 | 96% |
| Co–Cl | 2.289 | 1 | 0.0026 | 0.0028 | 0.0035 | 0.0046 | 0.0064 | 0.0083 | 90% |
| Co–Cl | 2.297 | 1 | 0.0027 | 0.0028 | 0.0036 | 0.0048 | 0.0067 | 0.0086 | 91% |
| Co–Cl | 2.377 | 1 | 0.0031 | 0.0034 | 0.0047 | 0.0064 | 0.0091 | 0.0119 | 87% |
| Co–Cl | 2.393 | 1 | 0.0034 | 0.0038 | 0.0053 | 0.0073 | 0.0104 | 0.0137 | 84% |
| Co–Cl | 2.396 | 1 | 0.0034 | 0.0039 | 0.0055 | 0.0075 | 0.0108 | 0.0142 | 85% |
| Co–Cl | 2.406 | 1 | 0.0035 | 0.0039 | 0.0056 | 0.0077 | 0.0110 | 0.0144 | 82% |
| Co–Cl | 2.422 | 1 | 0.0034 | 0.0041 | 0.0060 | 0.0083 | 0.0119 | 0.0156 | 84% |
| Co–Cl | 2.432 | 1 | 0.0036 | 0.0042 | 0.0061 | 0.0084 | 0.0122 | 0.0160 | 84% |
| Co–Cl | 2.435 | 1 | 0.0036 | 0.0043 | 0.0062 | 0.0086 | 0.0125 | 0.0164 | 81% |
| Co–Cl | 2.490 | 1 | 0.0043 | 0.0056 | 0.0089 | 0.0127 | 0.0185 | 0.0244 | 73% |
| Co–Cl | 2.514 | 1 | 0.0046 | 0.0064 | 0.0104 | 0.0149 | 0.0218 | 0.0289 | 75% |
| Co–Cl | 2.532 | 1 | 0.0048 | 0.0065 | 0.0107 | 0.0153 | 0.0225 | 0.0297 | 71% |
| Co–Cl | 2.543 | 1 | 0.0047 | 0.0064 | 0.0104 | 0.0149 | 0.0219 | 0.0289 | 68% |
| Co–Cl | 2.567 | 1 | 0.0052 | 0.0075 | 0.0125 | 0.0181 | 0.0266 | 0.0353 | 67% |
| Rb–Cl | 3.170 | 1 | 0.0050 | 0.0074 | 0.0126 | 0.0182 | 0.0268 | 0.0356 | 74% |
| Rb–Cl | 3.182 | 1 | 0.0045 | 0.0073 | 0.0125 | 0.0181 | 0.0268 | 0.0355 | 68% |
| Rb–Cl | 3.206 | 1 | 0.0055 | 0.0085 | 0.0148 | 0.0216 | 0.0320 | 0.0424 | 74% |
| Rb–Cl | 3.223 | 1 | 0.0056 | 0.0089 | 0.0155 | 0.0226 | 0.0334 | 0.0444 | 73% |
| Rb–Cl | 3.243 | 1 | 0.0060 | 0.0098 | 0.0174 | 0.0254 | 0.0376 | 0.0500 | 75% |
| Rb–Cl | 3.254 | 1 | 0.0058 | 0.0094 | 0.0165 | 0.0241 | 0.0357 | 0.0474 | 70% |
| Rb–Cl | 3.271 | 1 | 0.0061 | 0.0101 | 0.0179 | 0.0262 | 0.0389 | 0.0516 | 64% |
| Rb–Cl | 3.272 | 1 | 0.0060 | 0.0100 | 0.0178 | 0.0261 | 0.0387 | 0.0514 | 64% |
| Rb–Cl | 3.307 | 1 | 0.0068 | 0.0123 | 0.0223 | 0.0328 | 0.0488 | 0.0648 | 64% |
| Rb–Cl | 3.308 | 1 | 0.0063 | 0.0115 | 0.0208 | 0.0306 | 0.0454 | 0.0603 | 64% |
| Rb–Cl | 3.375 | 1 | 0.0069 | 0.0142 | 0.0261 | 0.0385 | 0.0574 | 0.0763 | 54% |
| Rb–Cl | 3.381 | 1 | 0.0084 | 0.0184 | 0.0346 | 0.0513 | 0.0765 | 0.1017 | 66% |
| Rb–Cl | 3.383 | 1 | 0.0068 | 0.0127 | 0.0232 | 0.0342 | 0.0508 | 0.0676 | 52% |
| Rb–Cl | 3.401 | 1 | 0.0082 | 0.0172 | 0.0322 | 0.0476 | 0.0710 | 0.0944 | 50% |
| Rb–Cl | 3.409 | 1 | 0.0073 | 0.0143 | 0.0263 | 0.0388 | 0.0578 | 0.0768 | 51% |
| Rb–Cl | 3.415 | 1 | 0.0082 | 0.0169 | 0.0314 | 0.0465 | 0.0693 | 0.0921 | 62% |
| Rb–Cl | 3.418 | 1 | 0.0074 | 0.0154 | 0.0285 | 0.0422 | 0.0628 | 0.0835 | 46% |
| Rb–Cl | 3.422 | 1 | 0.0072 | 0.0138 | 0.0254 | 0.0374 | 0.0557 | 0.0740 | 48% |
| Rb–Cl | 3.425 | 1 | 0.0080 | 0.0175 | 0.0328 | 0.0485 | 0.0723 | 0.0962 | 48% |
| Rb–Cl | 3.428 | 1 | 0.0075 | 0.0160 | 0.0296 | 0.0438 | 0.0652 | 0.0867 | 37% |
| Rb–Cl | 3.438 | 1 | 0.0079 | 0.0167 | 0.0311 | 0.0459 | 0.0684 | 0.0910 | 42% |
| Rb–Cl | 3.472 | 1 | 0.0081 | 0.0174 | 0.0325 | 0.0481 | 0.0717 | 0.0954 | 44% |
| Rb–Cl | 3.510 | 1 | 0.0099 | 0.0274 | 0.0525 | 0.0780 | 0.1166 | 0.1552 | 20% |
| Rb–Cl | 3.517 | 1 | 0.0089 | 0.0199 | 0.0375 | 0.0556 | 0.0830 | 0.1105 | 34% |
| Rb–Cl | 3.520 | 1 | 0.0091 | 0.0246 | 0.0470 | 0.0699 | 0.1044 | 0.1390 | 20% |
| Rb–Cl | 3.529 | 1 | 0.0081 | 0.0177 | 0.0332 | 0.0491 | 0.0732 | 0.0973 | 33% |
| Rb–Cl | 3.532 | 1 | 0.0077 | 0.0194 | 0.0367 | 0.0543 | 0.0811 | 0.1079 | 24% |
| Rb–Cl | 3.553 | 1 | 0.0079 | 0.0186 | 0.0349 | 0.0517 | 0.0771 | 0.1026 | 19% |
| Rb–Cl | 3.594 | 1 | 0.0090 | 0.0215 | 0.0406 | 0.0603 | 0.0900 | 0.1198 | 26% |
| Rb–Cl | 3.641 | 1 | 0.0083 | 0.0216 | 0.0410 | 0.0608 | 0.0907 | 0.1208 | 17% |
| Rb–Cl | 3.645 | 1 | 0.0135 | 0.0389 | 0.0755 | 0.1126 | 0.1685 | 0.2245 | 10% |
| Rb–Cl | 3.662 | 1 | 0.0100 | 0.0257 | 0.0491 | 0.0731 | 0.1091 | 0.1453 | 15% |
| Rb–Cl | 3.798 | 1 | 0.0144 | 0.0473 | 0.0923 | 0.1379 | 0.2063 | 0.2749 | −4% |
| Rb–Cl | 3.805 | 1 | 0.0134 | 0.0433 | 0.0844 | 0.1259 | 0.1885 | 0.2511 | 11% |
| Rb–Cl | 3.911 | 1 | 0.0327 | 0.1323 | 0.2623 | 0.3928 | 0.5887 | 0.7848 | −29% |
| Rb–Cl | 3.920 | 1 | 0.0196 | 0.0686 | 0.1348 | 0.2015 | 0.3018 | 0.4021 | −21% |
| Rb–Cl | 4.015 | 1 | 0.0150 | 0.0469 | 0.0914 | 0.1365 | 0.2043 | 0.2722 | −17% |
| Cs–Cl | 3.305 | 1 | 0.0048 | 0.0072 | 0.0125 | 0.0181 | 0.0268 | 0.0355 | 75% |
| Cs–Cl | 3.384 | 1 | 0.0045 | 0.0083 | 0.0147 | 0.0215 | 0.0319 | 0.0423 | 64% |
| Cs–Cl | 3.425 | 1 | 0.0053 | 0.0093 | 0.0166 | 0.0243 | 0.0361 | 0.0479 | 64% |
| Cs–Cl | 3.446 | 1 | 0.0057 | 0.0099 | 0.0178 | 0.0261 | 0.0388 | 0.0515 | 58% |
| Cs–Cl | 3.468 | 1 | 0.0066 | 0.0125 | 0.0230 | 0.0339 | 0.0504 | 0.0670 | 72% |
| Cs–Cl | 3.484 | 1 | 0.0063 | 0.0114 | 0.0207 | 0.0305 | 0.0453 | 0.0602 | 67% |
| Cs–Cl | 3.487 | 1 | 0.0058 | 0.0120 | 0.0220 | 0.0324 | 0.0483 | 0.0641 | 54% |
| Cs–Cl | 3.491 | 1 | 0.0060 | 0.0143 | 0.0267 | 0.0394 | 0.0587 | 0.0781 | 56% |
| Cs–Cl | 3.492 | 1 | 0.0064 | 0.0124 | 0.0227 | 0.0335 | 0.0499 | 0.0663 | 54% |
| Cs–Cl | 3.500 | 1 | 0.0062 | 0.0118 | 0.0215 | 0.0316 | 0.0470 | 0.0625 | 52% |
| Cs–Cl | 3.518 | 1 | 0.0063 | 0.0118 | 0.0216 | 0.0318 | 0.0472 | 0.0628 | 51% |
| Cs–Cl | 3.528 | 1 | 0.0066 | 0.0131 | 0.0242 | 0.0357 | 0.0532 | 0.0707 | 52% |
| Cs–Cl | 3.534 | 1 | 0.0069 | 0.0136 | 0.0251 | 0.0371 | 0.0552 | 0.0734 | 54% |
| Cs–Cl | 3.555 | 1 | 0.0059 | 0.0134 | 0.0249 | 0.0368 | 0.0548 | 0.0729 | 37% |
| Cs–Cl | 3.560 | 1 | 0.0066 | 0.0127 | 0.0233 | 0.0343 | 0.0511 | 0.0679 | 42% |
| Cs–Cl | 3.563 | 1 | 0.0072 | 0.0152 | 0.0283 | 0.0419 | 0.0625 | 0.0831 | 43% |
| Cs–Cl | 3.569 | 1 | 0.0060 | 0.0112 | 0.0204 | 0.0299 | 0.0445 | 0.0592 | 43% |
| Cs–Cl | 3.573 | 1 | 0.0060 | 0.0112 | 0.0204 | 0.0300 | 0.0447 | 0.0594 | 43% |
| Cs–Cl | 3.575 | 1 | 0.0073 | 0.0155 | 0.0290 | 0.0429 | 0.0640 | 0.0851 | 51% |
| Cs–Cl | 3.577 | 1 | 0.0067 | 0.0130 | 0.0239 | 0.0352 | 0.0524 | 0.0697 | 41% |
| Cs–Cl | 3.579 | 1 | 0.0068 | 0.0138 | 0.0255 | 0.0377 | 0.0562 | 0.0747 | 47% |
| Cs–Cl | 3.600 | 1 | 0.0059 | 0.0130 | 0.0241 | 0.0356 | 0.0529 | 0.0704 | 45% |
| Cs–Cl | 3.602 | 1 | 0.0074 | 0.0159 | 0.0297 | 0.0440 | 0.0656 | 0.0872 | 47% |
| Cs–Cl | 3.607 | 1 | 0.0063 | 0.0125 | 0.0229 | 0.0337 | 0.0502 | 0.0667 | 42% |
| Cs–Cl | 3.611 | 1 | 0.0081 | 0.0188 | 0.0354 | 0.0526 | 0.0784 | 0.1044 | 53% |
| Cs–Cl | 3.612 | 1 | 0.0075 | 0.0166 | 0.0312 | 0.0462 | 0.0688 | 0.0916 | 39% |
| Cs–Cl | 3.617 | 1 | 0.0064 | 0.0130 | 0.0239 | 0.0352 | 0.0525 | 0.0698 | 40% |
| Cs–Cl | 3.622 | 1 | 0.0080 | 0.0229 | 0.0438 | 0.0652 | 0.0974 | 0.1297 | 35% |
| Cs–Cl | 3.643 | 1 | 0.0081 | 0.0190 | 0.0359 | 0.0532 | 0.0794 | 0.1057 | 38% |
| Cs–Cl | 3.654 | 1 | 0.0076 | 0.0169 | 0.0318 | 0.0471 | 0.0703 | 0.0936 | 36% |
| Cs–Cl | 3.666 | 1 | 0.0084 | 0.0195 | 0.0369 | 0.0548 | 0.0818 | 0.1088 | 34% |
| Cs–Cl | 3.666 | 1 | 0.0091 | 0.0217 | 0.0413 | 0.0614 | 0.0917 | 0.1220 | 40% |
| Cs–Cl | 3.692 | 1 | 0.0082 | 0.0212 | 0.0404 | 0.0601 | 0.0897 | 0.1194 | 31% |
| Cs–Cl | 3.697 | 1 | 0.0086 | 0.0231 | 0.0441 | 0.0655 | 0.0979 | 0.1303 | 28% |
| Cs–Cl | 3.774 | 1 | 0.0108 | 0.0293 | 0.0565 | 0.0842 | 0.1259 | 0.1677 | 29% |
| Cs–Cl | 3.928 | 1 | 0.0082 | 0.0231 | 0.0443 | 0.0659 | 0.0984 | 0.1310 | 14% |
| Tl–Cl | 2.488 | 1 | 0.0022 | 0.0025 | 0.0034 | 0.0046 | 0.0065 | 0.0085 | 93% |
| Tl–Cl | 2.492 | 1 | 0.0022 | 0.0024 | 0.0033 | 0.0044 | 0.0062 | 0.0081 | 91% |
| Tl–Cl | 2.494 | 1 | 0.0023 | 0.0026 | 0.0037 | 0.0050 | 0.0071 | 0.0093 | 88% |
| Tl–Cl | 2.499 | 1 | 0.0023 | 0.0026 | 0.0036 | 0.0049 | 0.0070 | 0.0092 | 88% |
| Tl–Cl | 2.499 | 1 | 0.0022 | 0.0025 | 0.0034 | 0.0046 | 0.0066 | 0.0086 | 91% |
| Tl–Cl | 2.500 | 1 | 0.0023 | 0.0026 | 0.0037 | 0.0050 | 0.0071 | 0.0094 | 87% |
| Tl–Cl | 2.501 | 1 | 0.0024 | 0.0027 | 0.0037 | 0.0051 | 0.0073 | 0.0096 | 87% |
| Tl–Cl | 2.646 | 1 | 0.0033 | 0.0047 | 0.0078 | 0.0111 | 0.0163 | 0.0216 | 81% |
| Tl–Cl | 2.646 | 1 | 0.0034 | 0.0048 | 0.0079 | 0.0112 | 0.0165 | 0.0218 | 81% |
| Tl–Cl | 2.665 | 1 | 0.0034 | 0.0048 | 0.0078 | 0.0112 | 0.0165 | 0.0218 | 79% |
| Tl–Cl | 2.758 | 1 | 0.0040 | 0.0060 | 0.0102 | 0.0148 | 0.0219 | 0.0290 | 74% |
| Tl–Cl | 2.854 | 1 | 0.0049 | 0.0087 | 0.0155 | 0.0227 | 0.0337 | 0.0448 | 59% |
| Tl–Cl | 2.976 | 1 | 0.0040 | 0.0060 | 0.0102 | 0.0148 | 0.0218 | 0.0289 | 74% |
| Tl–Cl | 3.008 | 1 | 0.0043 | 0.0067 | 0.0116 | 0.0169 | 0.0250 | 0.0332 | 76% |
| Tl–Cl | 3.068 | 1 | 0.0045 | 0.0077 | 0.0136 | 0.0198 | 0.0294 | 0.0390 | 63% |
| Tl–Cl | 3.108 | 1 | 0.0044 | 0.0086 | 0.0155 | 0.0227 | 0.0336 | 0.0447 | 54% |
| Tl–Cl | 3.121 | 1 | 0.0041 | 0.0081 | 0.0145 | 0.0212 | 0.0315 | 0.0418 | 61% |
| Tl–Cl | 3.129 | 1 | 0.0050 | 0.0086 | 0.0153 | 0.0224 | 0.0332 | 0.0441 | 67% |
| Tl–Cl | 3.129 | 1 | 0.0050 | 0.0113 | 0.0208 | 0.0307 | 0.0456 | 0.0607 | 54% |
| Tl–Cl | 3.146 | 1 | 0.0048 | 0.0102 | 0.0186 | 0.0273 | 0.0406 | 0.0539 | 61% |
| Tl–Cl | 3.152 | 1 | 0.0065 | 0.0144 | 0.0269 | 0.0399 | 0.0594 | 0.0791 | 82% |
| Tl–Cl | 3.170 | 1 | 0.0061 | 0.0129 | 0.0239 | 0.0353 | 0.0526 | 0.0699 | 74% |
| Tl–Cl | 3.221 | 1 | 0.0051 | 0.0118 | 0.0219 | 0.0324 | 0.0482 | 0.0641 | 54% |
| Tl–Cl | 3.230 | 1 | 0.0051 | 0.0129 | 0.0241 | 0.0357 | 0.0531 | 0.0707 | 60% |

Where a shell is narrow, a measurement sees its thermal σ² and the static variance of its lengths added together. By kind, and split at any gap of over 0.2 Å, these are:

| Pair | Contacts in the primitive cell | Mean length (Å) | Static variance (Å²) | Thermal σ² at 20 K (Å²) | At 300 K | Range of lengths (Å) | Range of σ² at 300 K |
| --- | --- | --- | --- | --- | --- | --- | --- |
| Co–Cl | 20 | 2.386 | 0.0105 | 0.0034 | 0.0082 | 2.258 to 2.567 | 0.0040 to 0.0181 |
| Rb–Cl | 37 | 3.474 | 0.0439 | 0.0091 | 0.0656 | 3.170 to 4.015 | 0.0181 to 0.3928 |
| Cs–Cl | 36 | 3.572 | 0.0120 | 0.0069 | 0.0414 | 3.305 to 3.928 | 0.0181 to 0.0842 |
| Tl–Cl | 24 | 2.854 | 0.0812 | 0.0039 | 0.0177 | 2.488 to 3.230 | 0.0044 to 0.0399 |

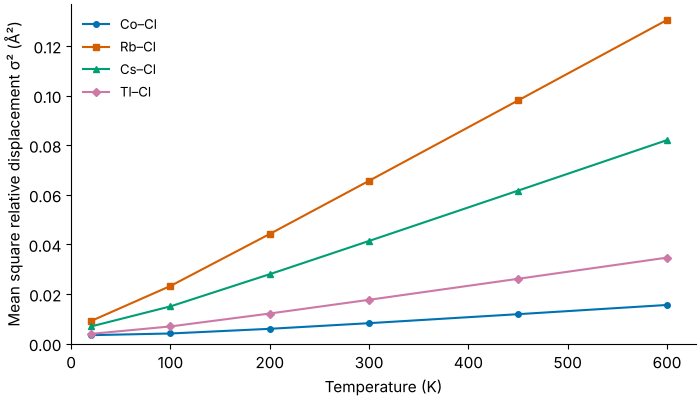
The mean σ² of each kind of near contact in ordering F2-20. A stiff bond has a small value that rises slowly.

#### Pair distribution

Every pair within 13.5 Å adds a Gaussian of variance σ² at its distance. With ρᵢⱼ(r) the pairs of two elements per Å and per atom, each counted from both of its atoms, ρ the atoms per Å³ and w an element's weight, G(r) = Σ wᵢ·wⱼ·ρᵢⱼ(r)/(⟨w⟩²·r) − 4πr·ρ. Here ρ = 1/30.189. For X-rays w is taken as the atomic number, and for neutrons it is the natural element's scattering length in pymatgen's table. At 300 K, in 1/Å²:

| r (Å) | X-rays | neutrons |
| --- | --- | --- |
| 1.20 | −0.50 | −0.50 |
| 1.30 | −0.54 | −0.54 |
| 1.40 | −0.58 | −0.58 |
| 1.50 | −0.62 | −0.62 |
| 1.60 | −0.67 | −0.67 |
| 1.70 | −0.71 | −0.71 |
| 1.80 | −0.75 | −0.75 |
| 1.90 | −0.79 | −0.79 |
| 2.00 | −0.83 | −0.83 |
| 2.10 | −0.86 | −0.86 |
| 2.20 | −0.60 | −0.69 |
| 2.30 | −0.24 | −0.44 |
| 2.40 | 0.03 | −0.20 |
| 2.50 | 0.65 | 0.35 |
| 2.60 | −0.18 | −0.34 |
| 2.70 | −0.60 | −0.69 |
| 2.80 | −0.73 | −0.79 |
| 2.90 | −0.66 | −0.72 |
| 3.00 | −0.40 | −0.45 |
| 3.10 | −0.12 | −0.07 |
| 3.20 | 0.14 | 0.42 |
| 3.30 | 0.43 | 1.11 |
| 3.40 | 0.60 | 1.84 |
| 3.50 | 0.59 | 2.35 |
| 3.60 | 0.41 | 2.40 |
| 3.70 | 0.04 | 1.86 |
| 3.80 | −0.39 | 0.98 |
| 3.90 | −0.68 | 0.14 |
| 4.00 | −0.71 | −0.42 |
| 4.10 | −0.53 | −0.70 |
| 4.20 | −0.23 | −0.77 |
| 4.30 | 0.07 | −0.74 |
| 4.40 | 0.36 | −0.69 |
| 4.50 | 0.61 | −0.63 |
| 4.60 | 0.77 | −0.60 |
| 4.70 | 0.80 | −0.54 |
| 4.80 | 0.67 | −0.45 |
| 4.90 | 0.44 | −0.35 |
| 5.00 | 0.20 | −0.32 |
| 5.10 | −0.02 | −0.44 |
| 5.20 | −0.24 | −0.65 |
| 5.30 | −0.37 | −0.82 |
| 5.40 | −0.35 | −0.87 |
| 5.50 | −0.20 | −0.76 |
| 5.60 | −0.03 | −0.51 |
| 5.70 | 0.10 | −0.16 |
| 5.80 | 0.21 | 0.27 |
| 5.90 | 0.34 | 0.73 |
| 6.00 | 0.45 | 1.10 |
| 6.10 | 0.45 | 1.28 |
| 6.20 | 0.31 | 1.20 |
| 6.30 | 0.07 | 0.92 |
| 6.40 | −0.20 | 0.55 |
| 6.50 | −0.42 | 0.23 |
| 6.60 | −0.56 | 0.04 |
| 6.70 | −0.58 | 0.00 |
| 6.80 | −0.50 | 0.05 |
| 6.90 | −0.36 | 0.12 |
| 7.00 | −0.21 | 0.14 |
| 7.10 | −0.14 | 0.06 |
| 7.20 | −0.19 | −0.11 |
| 7.30 | −0.33 | −0.32 |
| 7.40 | −0.46 | −0.50 |
| 7.50 | −0.53 | −0.59 |
| 7.60 | −0.48 | −0.56 |
| 7.70 | −0.31 | −0.42 |
| 7.80 | −0.04 | −0.20 |
| 7.90 | 0.25 | 0.03 |
| 8.00 | 0.47 | 0.18 |

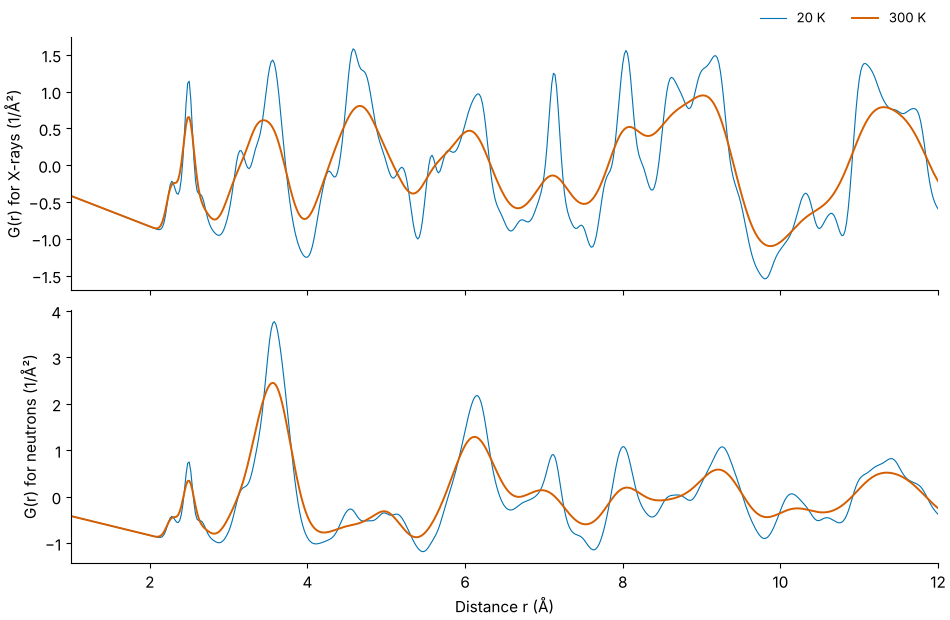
The reduced pair distribution function of ordering F2-20 at 20 and 300 K, weighted for X-rays and for neutrons. The peaks' widths come from harmonic vibration alone, with no instrument's blur.

#### Kinetic energies and isotopes

An atom's kinetic energy K is half of its share of every mode's energy, and its mean force constant is its mass times its mean square angular frequency. K exceeds the classical 3kT/2 by an amount that, when hot, goes as the force constant over the mass, so among one element's sites the stiffest draws the heavy isotopes most. Modes too soft to count elsewhere are given their classical energy here. For a nominal isotope one unit heavier than the element's mean mass m, whether or not it has one, ln β = (K/kT − 3/2)/(m + 1), to first order in the mass. For the first site below at 300 K that is (40.815/25.852 − 1.5)/(35.45 + 1) = 2.16×10⁻³. Between two phases at equilibrium the difference of their 1000 ln β is the vibrational part of the fractionation, per thousand. In the heaviest elements the nucleus's size matters more.

| Element | Atoms | Nearest neighbour (Å) | K at 20 K (meV) | K at 300 K | K at 600 K | Force constant (N/m) | 1000 ln β at 300 K | At 600 K |
| --- | --- | --- | --- | --- | --- | --- | --- | --- |
| Cl | 1 | 2.501 | 13.852 | 40.815 | 78.590 | 58 | 2.16 | 0.55 |
| Cl | 1 | 2.283 | 14.537 | 41.031 | 78.701 | 65 | 2.39 | 0.61 |
| Cl | 1 | 2.258 | 13.469 | 40.942 | 78.660 | 62 | 2.30 | 0.59 |
| Cl | 1 | 2.297 | 14.086 | 40.975 | 78.673 | 63 | 2.33 | 0.59 |
| Cl | 1 | 2.494 | 13.988 | 40.881 | 78.624 | 60 | 2.23 | 0.57 |
| Cl | 1 | 2.274 | 12.896 | 40.793 | 78.584 | 58 | 2.14 | 0.55 |
| Cl | 1 | 2.272 | 14.521 | 41.062 | 78.719 | 66 | 2.42 | 0.62 |
| Cl | 1 | 2.500 | 14.007 | 40.881 | 78.624 | 60 | 2.23 | 0.57 |
| Cl | 1 | 2.499 | 14.293 | 40.945 | 78.657 | 62 | 2.30 | 0.58 |
| Cl | 1 | 2.275 | 13.118 | 40.823 | 78.598 | 59 | 2.17 | 0.55 |
| Cl | 1 | 2.262 | 13.565 | 40.910 | 78.643 | 62 | 2.26 | 0.58 |
| Cl | 1 | 2.289 | 13.812 | 40.915 | 78.643 | 61 | 2.27 | 0.58 |
| Cl | 1 | 2.435 | 14.406 | 40.794 | 78.576 | 58 | 2.14 | 0.54 |
| Cl | 1 | 2.393 | 13.602 | 40.611 | 78.483 | 52 | 1.95 | 0.49 |
| Cl | 1 | 2.406 | 12.655 | 40.413 | 78.383 | 47 | 1.73 | 0.44 |
| Cl | 1 | 2.422 | 15.563 | 41.176 | 78.772 | 69 | 2.54 | 0.65 |
| Cl | 1 | 2.432 | 14.858 | 40.916 | 78.638 | 61 | 2.27 | 0.57 |
| Cl | 1 | 2.488 | 12.839 | 40.721 | 78.544 | 56 | 2.06 | 0.52 |
| Cl | 1 | 2.499 | 13.540 | 40.802 | 78.585 | 58 | 2.15 | 0.55 |
| Cl | 1 | 2.490 | 14.670 | 40.869 | 78.614 | 60 | 2.22 | 0.56 |
| Cl | 1 | 2.514 | 14.191 | 40.741 | 78.549 | 56 | 2.08 | 0.53 |
| Cl | 1 | 2.396 | 13.341 | 40.557 | 78.456 | 51 | 1.89 | 0.48 |
| Cl | 1 | 2.492 | 12.427 | 40.669 | 78.518 | 54 | 2.01 | 0.51 |
| Cl | 1 | 2.377 | 15.750 | 41.226 | 78.798 | 70 | 2.60 | 0.66 |
| Co | 1 | 2.258 | 16.631 | 42.005 | 79.209 | 156 | 2.08 | 0.53 |
| Co | 1 | 2.262 | 16.706 | 42.018 | 79.215 | 156 | 2.09 | 0.54 |
| Co | 1 | 2.393 | 14.397 | 40.828 | 78.593 | 97 | 1.32 | 0.33 |
| Co | 1 | 2.377 | 15.010 | 41.114 | 78.742 | 111 | 1.51 | 0.38 |
| Rb | 1 | 3.243 | 6.312 | 39.158 | 77.747 | 26 | 0.17 | 0.04 |
| Rb | 1 | 3.206 | 6.423 | 39.175 | 77.755 | 27 | 0.18 | 0.04 |
| Rb | 1 | 3.170 | 6.501 | 39.188 | 77.762 | 28 | 0.18 | 0.05 |
| Rb | 1 | 3.307 | 5.361 | 39.038 | 77.687 | 18 | 0.12 | 0.03 |
| Cs | 1 | 3.305 | 5.740 | 39.088 | 77.711 | 33 | 0.09 | 0.02 |
| Cs | 1 | 3.492 | 5.444 | 39.038 | 77.686 | 27 | 0.08 | 0.02 |
| Cs | 1 | 3.468 | 4.809 | 38.975 | 77.655 | 21 | 0.06 | 0.01 |
| Cs | 1 | 3.446 | 5.156 | 39.016 | 77.675 | 25 | 0.07 | 0.02 |
| Tl | 1 | 2.494 | 8.398 | 39.756 | 78.053 | 162 | 0.18 | 0.05 |
| Tl | 1 | 2.976 | 4.749 | 38.982 | 77.658 | 33 | 0.04 | 0.01 |
| Tl | 1 | 2.488 | 8.724 | 39.773 | 78.060 | 164 | 0.19 | 0.05 |
| Tl | 1 | 3.008 | 4.629 | 38.970 | 77.652 | 31 | 0.04 | 0.01 |

### Ordering F2-1

The phonons are the learned potential's, from a supercell of 240 atoms and a mesh of 12×6×6 wave vectors. Distances are those of its static structure, with no thermal expansion.

#### Near contacts

Each row is a set of contacts that symmetry makes equal, in the first shell of its two elements. Two elements are listed if their shortest distance is within 1.25 times the larger of their nearest-neighbour distances. A shell ends at the widest gap in their distances that begins within 1.35 times the shortest. σ² is in Å². The last column is the share of the two atoms' separate motion at 300 K that their moving together removes.

| Pair | Length (Å) | In the primitive cell | σ² at 20 K | σ² at 100 K | σ² at 200 K | σ² at 300 K | σ² at 450 K | σ² at 600 K | Correlation |
| --- | --- | --- | --- | --- | --- | --- | --- | --- | --- |
| Co–Cl | 2.258 | 1 | 0.0024 | 0.0025 | 0.0031 | 0.0040 | 0.0055 | 0.0071 | 93% |
| Co–Cl | 2.264 | 1 | 0.0025 | 0.0026 | 0.0032 | 0.0041 | 0.0056 | 0.0073 | 93% |
| Co–Cl | 2.274 | 1 | 0.0025 | 0.0026 | 0.0033 | 0.0043 | 0.0059 | 0.0077 | 92% |
| Co–Cl | 2.276 | 1 | 0.0025 | 0.0027 | 0.0034 | 0.0044 | 0.0060 | 0.0078 | 92% |
| Co–Cl | 2.279 | 1 | 0.0026 | 0.0027 | 0.0033 | 0.0043 | 0.0060 | 0.0077 | 95% |
| Co–Cl | 2.282 | 1 | 0.0026 | 0.0027 | 0.0034 | 0.0044 | 0.0061 | 0.0079 | 96% |
| Co–Cl | 2.295 | 1 | 0.0027 | 0.0028 | 0.0036 | 0.0047 | 0.0066 | 0.0086 | 91% |
| Co–Cl | 2.302 | 1 | 0.0027 | 0.0029 | 0.0037 | 0.0049 | 0.0068 | 0.0088 | 90% |
| Co–Cl | 2.367 | 1 | 0.0030 | 0.0033 | 0.0045 | 0.0061 | 0.0087 | 0.0114 | 86% |
| Co–Cl | 2.393 | 1 | 0.0034 | 0.0038 | 0.0054 | 0.0074 | 0.0107 | 0.0140 | 85% |
| Co–Cl | 2.396 | 1 | 0.0034 | 0.0038 | 0.0054 | 0.0073 | 0.0105 | 0.0138 | 83% |
| Co–Cl | 2.405 | 1 | 0.0035 | 0.0039 | 0.0056 | 0.0076 | 0.0110 | 0.0144 | 82% |
| Co–Cl | 2.431 | 1 | 0.0035 | 0.0042 | 0.0063 | 0.0087 | 0.0126 | 0.0165 | 81% |
| Co–Cl | 2.432 | 1 | 0.0036 | 0.0042 | 0.0061 | 0.0084 | 0.0122 | 0.0160 | 81% |
| Co–Cl | 2.435 | 1 | 0.0036 | 0.0043 | 0.0063 | 0.0087 | 0.0125 | 0.0164 | 80% |
| Co–Cl | 2.499 | 1 | 0.0044 | 0.0058 | 0.0092 | 0.0131 | 0.0191 | 0.0253 | 72% |
| Co–Cl | 2.514 | 1 | 0.0046 | 0.0062 | 0.0100 | 0.0143 | 0.0210 | 0.0278 | 71% |
| Co–Cl | 2.535 | 1 | 0.0047 | 0.0064 | 0.0103 | 0.0147 | 0.0216 | 0.0286 | 69% |
| Co–Cl | 2.549 | 1 | 0.0049 | 0.0068 | 0.0112 | 0.0161 | 0.0236 | 0.0313 | 67% |
| Co–Cl | 2.550 | 1 | 0.0049 | 0.0068 | 0.0112 | 0.0160 | 0.0236 | 0.0312 | 66% |
| Rb–Cl | 3.140 | 1 | 0.0049 | 0.0069 | 0.0116 | 0.0168 | 0.0247 | 0.0328 | 78% |
| Rb–Cl | 3.157 | 1 | 0.0049 | 0.0071 | 0.0120 | 0.0174 | 0.0257 | 0.0340 | 75% |
| Rb–Cl | 3.159 | 1 | 0.0044 | 0.0069 | 0.0117 | 0.0169 | 0.0249 | 0.0330 | 68% |
| Rb–Cl | 3.223 | 1 | 0.0056 | 0.0088 | 0.0154 | 0.0224 | 0.0331 | 0.0440 | 73% |
| Rb–Cl | 3.231 | 1 | 0.0058 | 0.0095 | 0.0168 | 0.0245 | 0.0363 | 0.0482 | 76% |
| Rb–Cl | 3.240 | 1 | 0.0059 | 0.0097 | 0.0171 | 0.0251 | 0.0372 | 0.0493 | 77% |
| Rb–Cl | 3.253 | 1 | 0.0050 | 0.0085 | 0.0149 | 0.0217 | 0.0321 | 0.0426 | 62% |
| Rb–Cl | 3.264 | 1 | 0.0060 | 0.0101 | 0.0179 | 0.0262 | 0.0388 | 0.0515 | 66% |
| Rb–Cl | 3.265 | 1 | 0.0059 | 0.0099 | 0.0175 | 0.0256 | 0.0379 | 0.0504 | 67% |
| Rb–Cl | 3.275 | 1 | 0.0059 | 0.0102 | 0.0183 | 0.0268 | 0.0398 | 0.0528 | 68% |
| Rb–Cl | 3.293 | 1 | 0.0063 | 0.0108 | 0.0193 | 0.0283 | 0.0420 | 0.0557 | 63% |
| Rb–Cl | 3.323 | 1 | 0.0063 | 0.0116 | 0.0211 | 0.0310 | 0.0460 | 0.0612 | 59% |
| Rb–Cl | 3.392 | 1 | 0.0087 | 0.0197 | 0.0371 | 0.0550 | 0.0820 | 0.1092 | 63% |
| Rb–Cl | 3.394 | 1 | 0.0071 | 0.0142 | 0.0261 | 0.0385 | 0.0573 | 0.0762 | 49% |
| Rb–Cl | 3.402 | 1 | 0.0069 | 0.0133 | 0.0244 | 0.0359 | 0.0534 | 0.0709 | 49% |
| Rb–Cl | 3.411 | 1 | 0.0093 | 0.0213 | 0.0404 | 0.0599 | 0.0894 | 0.1189 | 60% |
| Rb–Cl | 3.420 | 1 | 0.0074 | 0.0156 | 0.0288 | 0.0426 | 0.0634 | 0.0844 | 38% |
| Rb–Cl | 3.437 | 1 | 0.0079 | 0.0192 | 0.0362 | 0.0537 | 0.0801 | 0.1065 | 31% |
| Rb–Cl | 3.440 | 1 | 0.0079 | 0.0169 | 0.0315 | 0.0466 | 0.0694 | 0.0924 | 40% |
| Rb–Cl | 3.441 | 1 | 0.0082 | 0.0187 | 0.0351 | 0.0520 | 0.0776 | 0.1033 | 46% |
| Rb–Cl | 3.445 | 1 | 0.0083 | 0.0189 | 0.0356 | 0.0528 | 0.0788 | 0.1048 | 41% |
| Rb–Cl | 3.464 | 1 | 0.0080 | 0.0176 | 0.0330 | 0.0488 | 0.0728 | 0.0969 | 44% |
| Rb–Cl | 3.490 | 1 | 0.0086 | 0.0230 | 0.0438 | 0.0650 | 0.0971 | 0.1292 | 22% |
| Rb–Cl | 3.494 | 1 | 0.0080 | 0.0172 | 0.0322 | 0.0476 | 0.0710 | 0.0945 | 41% |
| Rb–Cl | 3.506 | 1 | 0.0076 | 0.0190 | 0.0359 | 0.0532 | 0.0794 | 0.1057 | 24% |
| Rb–Cl | 3.506 | 1 | 0.0079 | 0.0200 | 0.0379 | 0.0562 | 0.0838 | 0.1115 | 24% |
| Rb–Cl | 3.519 | 1 | 0.0089 | 0.0206 | 0.0389 | 0.0577 | 0.0862 | 0.1147 | 29% |
| Rb–Cl | 3.546 | 1 | 0.0095 | 0.0223 | 0.0424 | 0.0629 | 0.0939 | 0.1250 | 32% |
| Rb–Cl | 3.555 | 1 | 0.0093 | 0.0214 | 0.0406 | 0.0602 | 0.0898 | 0.1196 | 26% |
| Rb–Cl | 3.593 | 1 | 0.0079 | 0.0195 | 0.0367 | 0.0544 | 0.0812 | 0.1081 | 17% |
| Rb–Cl | 3.605 | 1 | 0.0124 | 0.0338 | 0.0652 | 0.0972 | 0.1453 | 0.1935 | 20% |
| Rb–Cl | 3.693 | 1 | 0.0095 | 0.0260 | 0.0497 | 0.0739 | 0.1104 | 0.1470 | 3% |
| Rb–Cl | 3.819 | 1 | 0.0182 | 0.0616 | 0.1208 | 0.1806 | 0.2704 | 0.3604 | −17% |
| Rb–Cl | 3.916 | 1 | 0.0201 | 0.0706 | 0.1388 | 0.2076 | 0.3109 | 0.4143 | −23% |
| Rb–Cl | 3.999 | 1 | 0.0145 | 0.0442 | 0.0860 | 0.1284 | 0.1921 | 0.2559 | −15% |
| Rb–Cl | 4.030 | 1 | 0.0156 | 0.0499 | 0.0974 | 0.1455 | 0.2177 | 0.2901 | −18% |
| Cs–Cl | 3.442 | 1 | 0.0062 | 0.0110 | 0.0199 | 0.0292 | 0.0435 | 0.0578 | 72% |
| Cs–Cl | 3.448 | 1 | 0.0057 | 0.0099 | 0.0177 | 0.0260 | 0.0386 | 0.0513 | 57% |
| Cs–Cl | 3.456 | 1 | 0.0061 | 0.0110 | 0.0200 | 0.0294 | 0.0436 | 0.0580 | 59% |
| Cs–Cl | 3.465 | 1 | 0.0061 | 0.0111 | 0.0202 | 0.0296 | 0.0441 | 0.0586 | 56% |
| Cs–Cl | 3.492 | 1 | 0.0062 | 0.0115 | 0.0210 | 0.0309 | 0.0459 | 0.0610 | 53% |
| Cs–Cl | 3.495 | 1 | 0.0064 | 0.0120 | 0.0220 | 0.0324 | 0.0483 | 0.0642 | 51% |
| Cs–Cl | 3.503 | 1 | 0.0065 | 0.0119 | 0.0218 | 0.0321 | 0.0477 | 0.0634 | 62% |
| Cs–Cl | 3.510 | 1 | 0.0066 | 0.0131 | 0.0241 | 0.0355 | 0.0529 | 0.0703 | 51% |
| Cs–Cl | 3.517 | 1 | 0.0062 | 0.0115 | 0.0209 | 0.0308 | 0.0458 | 0.0608 | 51% |
| Cs–Cl | 3.517 | 1 | 0.0061 | 0.0143 | 0.0266 | 0.0393 | 0.0586 | 0.0779 | 48% |
| Cs–Cl | 3.539 | 1 | 0.0067 | 0.0135 | 0.0250 | 0.0369 | 0.0549 | 0.0730 | 49% |
| Cs–Cl | 3.551 | 1 | 0.0058 | 0.0105 | 0.0190 | 0.0279 | 0.0415 | 0.0551 | 43% |
| Cs–Cl | 3.558 | 1 | 0.0068 | 0.0140 | 0.0260 | 0.0385 | 0.0573 | 0.0762 | 45% |
| Cs–Cl | 3.565 | 1 | 0.0066 | 0.0126 | 0.0232 | 0.0343 | 0.0510 | 0.0678 | 40% |
| Cs–Cl | 3.566 | 1 | 0.0060 | 0.0111 | 0.0201 | 0.0295 | 0.0439 | 0.0584 | 41% |
| Cs–Cl | 3.567 | 1 | 0.0070 | 0.0142 | 0.0263 | 0.0388 | 0.0578 | 0.0769 | 51% |
| Cs–Cl | 3.568 | 1 | 0.0066 | 0.0127 | 0.0232 | 0.0343 | 0.0510 | 0.0678 | 40% |
| Cs–Cl | 3.569 | 1 | 0.0060 | 0.0111 | 0.0201 | 0.0296 | 0.0440 | 0.0585 | 40% |
| Cs–Cl | 3.580 | 1 | 0.0060 | 0.0111 | 0.0202 | 0.0297 | 0.0442 | 0.0588 | 39% |
| Cs–Cl | 3.580 | 1 | 0.0075 | 0.0156 | 0.0292 | 0.0431 | 0.0643 | 0.0855 | 52% |
| Cs–Cl | 3.586 | 1 | 0.0069 | 0.0141 | 0.0262 | 0.0387 | 0.0577 | 0.0767 | 43% |
| Cs–Cl | 3.587 | 1 | 0.0074 | 0.0155 | 0.0290 | 0.0429 | 0.0640 | 0.0851 | 48% |
| Cs–Cl | 3.590 | 1 | 0.0061 | 0.0118 | 0.0216 | 0.0318 | 0.0473 | 0.0628 | 44% |
| Cs–Cl | 3.594 | 1 | 0.0063 | 0.0121 | 0.0222 | 0.0328 | 0.0487 | 0.0648 | 46% |
| Cs–Cl | 3.597 | 1 | 0.0062 | 0.0121 | 0.0221 | 0.0326 | 0.0485 | 0.0644 | 41% |
| Cs–Cl | 3.598 | 1 | 0.0063 | 0.0137 | 0.0253 | 0.0374 | 0.0557 | 0.0741 | 41% |
| Cs–Cl | 3.602 | 1 | 0.0080 | 0.0182 | 0.0343 | 0.0509 | 0.0759 | 0.1011 | 50% |
| Cs–Cl | 3.616 | 1 | 0.0071 | 0.0182 | 0.0345 | 0.0512 | 0.0764 | 0.1017 | 35% |
| Cs–Cl | 3.619 | 1 | 0.0065 | 0.0129 | 0.0238 | 0.0351 | 0.0522 | 0.0695 | 40% |
| Cs–Cl | 3.655 | 1 | 0.0062 | 0.0144 | 0.0268 | 0.0396 | 0.0590 | 0.0785 | 36% |
| Cs–Cl | 3.685 | 1 | 0.0091 | 0.0218 | 0.0414 | 0.0616 | 0.0919 | 0.1224 | 35% |
| Cs–Cl | 3.711 | 1 | 0.0084 | 0.0219 | 0.0419 | 0.0622 | 0.0929 | 0.1237 | 25% |
| Cs–Cl | 3.723 | 1 | 0.0086 | 0.0227 | 0.0433 | 0.0644 | 0.0962 | 0.1281 | 23% |
| Cs–Cl | 3.734 | 1 | 0.0073 | 0.0176 | 0.0332 | 0.0492 | 0.0734 | 0.0977 | 28% |
| Cs–Cl | 3.734 | 1 | 0.0097 | 0.0243 | 0.0466 | 0.0692 | 0.1035 | 0.1378 | 26% |
| Cs–Cl | 3.748 | 1 | 0.0085 | 0.0223 | 0.0427 | 0.0635 | 0.0948 | 0.1262 | 19% |
| Cs–Cl | 3.761 | 1 | 0.0107 | 0.0288 | 0.0555 | 0.0826 | 0.1235 | 0.1645 | 25% |
| Cs–Cl | 3.816 | 1 | 0.0072 | 0.0186 | 0.0352 | 0.0522 | 0.0780 | 0.1038 | 22% |
| Tl–Cl | 2.491 | 1 | 0.0022 | 0.0025 | 0.0034 | 0.0046 | 0.0066 | 0.0086 | 92% |
| Tl–Cl | 2.493 | 1 | 0.0022 | 0.0024 | 0.0032 | 0.0043 | 0.0062 | 0.0080 | 90% |
| Tl–Cl | 2.494 | 1 | 0.0023 | 0.0026 | 0.0036 | 0.0050 | 0.0071 | 0.0093 | 88% |
| Tl–Cl | 2.495 | 1 | 0.0022 | 0.0025 | 0.0034 | 0.0046 | 0.0065 | 0.0085 | 90% |
| Tl–Cl | 2.497 | 1 | 0.0023 | 0.0026 | 0.0037 | 0.0051 | 0.0072 | 0.0095 | 87% |
| Tl–Cl | 2.499 | 1 | 0.0023 | 0.0027 | 0.0038 | 0.0051 | 0.0073 | 0.0096 | 86% |
| Tl–Cl | 2.501 | 1 | 0.0023 | 0.0027 | 0.0037 | 0.0051 | 0.0073 | 0.0096 | 87% |
| Tl–Cl | 2.627 | 1 | 0.0032 | 0.0043 | 0.0069 | 0.0098 | 0.0143 | 0.0190 | 81% |
| Tl–Cl | 2.636 | 1 | 0.0033 | 0.0046 | 0.0075 | 0.0107 | 0.0157 | 0.0207 | 80% |
| Tl–Cl | 2.690 | 1 | 0.0035 | 0.0052 | 0.0086 | 0.0124 | 0.0182 | 0.0241 | 72% |
| Tl–Cl | 2.764 | 1 | 0.0041 | 0.0064 | 0.0109 | 0.0159 | 0.0234 | 0.0310 | 73% |
| Tl–Cl | 2.872 | 1 | 0.0053 | 0.0098 | 0.0178 | 0.0261 | 0.0388 | 0.0516 | 55% |
| Tl–Cl | 2.957 | 1 | 0.0039 | 0.0057 | 0.0097 | 0.0140 | 0.0207 | 0.0274 | 75% |
| Tl–Cl | 3.006 | 1 | 0.0043 | 0.0066 | 0.0115 | 0.0167 | 0.0246 | 0.0327 | 77% |
| Tl–Cl | 3.053 | 1 | 0.0045 | 0.0074 | 0.0131 | 0.0190 | 0.0282 | 0.0374 | 64% |
| Tl–Cl | 3.106 | 1 | 0.0044 | 0.0086 | 0.0155 | 0.0227 | 0.0337 | 0.0448 | 55% |
| Tl–Cl | 3.107 | 1 | 0.0039 | 0.0075 | 0.0134 | 0.0196 | 0.0290 | 0.0385 | 61% |
| Tl–Cl | 3.123 | 1 | 0.0049 | 0.0084 | 0.0149 | 0.0219 | 0.0324 | 0.0431 | 68% |
| Tl–Cl | 3.141 | 1 | 0.0052 | 0.0121 | 0.0224 | 0.0330 | 0.0492 | 0.0654 | 52% |
| Tl–Cl | 3.163 | 1 | 0.0050 | 0.0110 | 0.0203 | 0.0299 | 0.0445 | 0.0592 | 59% |
| Tl–Cl | 3.192 | 1 | 0.0070 | 0.0161 | 0.0303 | 0.0449 | 0.0670 | 0.0892 | 82% |
| Tl–Cl | 3.207 | 1 | 0.0068 | 0.0155 | 0.0292 | 0.0433 | 0.0645 | 0.0859 | 74% |
| Tl–Cl | 3.210 | 1 | 0.0051 | 0.0122 | 0.0228 | 0.0336 | 0.0501 | 0.0666 | 54% |
| Tl–Cl | 3.244 | 1 | 0.0053 | 0.0134 | 0.0252 | 0.0372 | 0.0555 | 0.0738 | 61% |
| Cs–Co | 4.197 | 1 | 0.0044 | 0.0091 | 0.0168 | 0.0248 | 0.0369 | 0.0491 | 48% |
| Cs–Co | 4.224 | 1 | 0.0050 | 0.0119 | 0.0224 | 0.0332 | 0.0496 | 0.0659 | 54% |
| Cs–Co | 4.229 | 1 | 0.0046 | 0.0100 | 0.0186 | 0.0274 | 0.0409 | 0.0544 | 46% |
| Cs–Co | 4.271 | 1 | 0.0052 | 0.0129 | 0.0245 | 0.0363 | 0.0542 | 0.0721 | 40% |
| Cs–Co | 4.325 | 1 | 0.0047 | 0.0100 | 0.0186 | 0.0276 | 0.0411 | 0.0546 | 44% |
| Cs–Co | 4.349 | 1 | 0.0048 | 0.0104 | 0.0194 | 0.0288 | 0.0429 | 0.0570 | 41% |
| Cs–Co | 4.395 | 1 | 0.0044 | 0.0090 | 0.0167 | 0.0247 | 0.0368 | 0.0489 | 45% |
| Cs–Co | 4.415 | 1 | 0.0050 | 0.0115 | 0.0217 | 0.0321 | 0.0479 | 0.0638 | 35% |
| Cs–Co | 4.418 | 1 | 0.0051 | 0.0118 | 0.0223 | 0.0330 | 0.0492 | 0.0655 | 35% |
| Cs–Co | 4.423 | 1 | 0.0046 | 0.0098 | 0.0181 | 0.0268 | 0.0400 | 0.0532 | 43% |
| Cs–Co | 4.640 | 1 | 0.0060 | 0.0167 | 0.0321 | 0.0477 | 0.0713 | 0.0950 | 40% |

Where a shell is narrow, a measurement sees its thermal σ² and the static variance of its lengths added together. By kind, and split at any gap of over 0.2 Å, these are:

| Pair | Contacts in the primitive cell | Mean length (Å) | Static variance (Å²) | Thermal σ² at 20 K (Å²) | At 300 K | Range of lengths (Å) | Range of σ² at 300 K |
| --- | --- | --- | --- | --- | --- | --- | --- |
| Co–Cl | 20 | 2.387 | 0.0103 | 0.0034 | 0.0082 | 2.258 to 2.550 | 0.0040 to 0.0161 |
| Rb–Cl | 36 | 3.454 | 0.0481 | 0.0085 | 0.0572 | 3.140 to 4.030 | 0.0168 to 0.2076 |
| Cs–Cl | 38 | 3.591 | 0.0084 | 0.0069 | 0.0409 | 3.442 to 3.816 | 0.0260 to 0.0826 |
| Tl–Cl | 24 | 2.857 | 0.0834 | 0.0040 | 0.0185 | 2.491 to 3.244 | 0.0043 to 0.0449 |
| Cs–Co from 4.20 Å | 10 | 4.325 | 0.0071 | 0.0048 | 0.0295 | 4.197 to 4.423 | 0.0247 to 0.0363 |
| Cs–Co from 4.64 Å | 1 | 4.640 | 0.0000 | 0.0060 | 0.0477 | 4.640 to 4.640 | 0.0477 to 0.0477 |

#### Pair distribution

Every pair within 13.5 Å adds a Gaussian of variance σ² at its distance. With ρᵢⱼ(r) the pairs of two elements per Å and per atom, each counted from both of its atoms, ρ the atoms per Å³ and w an element's weight, G(r) = Σ wᵢ·wⱼ·ρᵢⱼ(r)/(⟨w⟩²·r) − 4πr·ρ. Here ρ = 1/29.994. For X-rays w is taken as the atomic number, and for neutrons it is the natural element's scattering length in pymatgen's table. At 300 K, in 1/Å²:

| r (Å) | X-rays | neutrons |
| --- | --- | --- |
| 1.20 | −0.50 | −0.50 |
| 1.30 | −0.54 | −0.54 |
| 1.40 | −0.59 | −0.59 |
| 1.50 | −0.63 | −0.63 |
| 1.60 | −0.67 | −0.67 |
| 1.70 | −0.71 | −0.71 |
| 1.80 | −0.75 | −0.75 |
| 1.90 | −0.80 | −0.80 |
| 2.00 | −0.84 | −0.84 |
| 2.10 | −0.86 | −0.87 |
| 2.20 | −0.61 | −0.70 |
| 2.30 | −0.25 | −0.44 |
| 2.40 | 0.03 | −0.20 |
| 2.50 | 0.65 | 0.34 |
| 2.60 | −0.19 | −0.35 |
| 2.70 | −0.62 | −0.71 |
| 2.80 | −0.74 | −0.80 |
| 2.90 | −0.65 | −0.71 |
| 3.00 | −0.39 | −0.43 |
| 3.10 | −0.13 | −0.08 |
| 3.20 | 0.08 | 0.37 |
| 3.30 | 0.35 | 1.02 |
| 3.40 | 0.56 | 1.78 |
| 3.50 | 0.63 | 2.38 |
| 3.60 | 0.51 | 2.51 |
| 3.70 | 0.14 | 1.98 |
| 3.80 | −0.32 | 1.04 |
| 3.90 | −0.64 | 0.14 |
| 4.00 | −0.70 | −0.44 |
| 4.10 | −0.54 | −0.70 |
| 4.20 | −0.27 | −0.76 |
| 4.30 | 0.08 | −0.73 |
| 4.40 | 0.45 | −0.68 |
| 4.50 | 0.76 | −0.64 |
| 4.60 | 0.88 | −0.63 |
| 4.70 | 0.78 | −0.60 |
| 4.80 | 0.55 | −0.51 |
| 4.90 | 0.33 | −0.39 |
| 5.00 | 0.15 | −0.34 |
| 5.10 | −0.04 | −0.45 |
| 5.20 | −0.26 | −0.66 |
| 5.30 | −0.43 | −0.85 |
| 5.40 | −0.43 | −0.91 |
| 5.50 | −0.27 | −0.80 |
| 5.60 | −0.09 | −0.55 |
| 5.70 | 0.04 | −0.18 |
| 5.80 | 0.17 | 0.28 |
| 5.90 | 0.36 | 0.79 |
| 6.00 | 0.54 | 1.22 |
| 6.10 | 0.58 | 1.42 |
| 6.20 | 0.43 | 1.32 |
| 6.30 | 0.15 | 0.98 |
| 6.40 | −0.16 | 0.55 |
| 6.50 | −0.42 | 0.19 |
| 6.60 | −0.59 | −0.03 |
| 6.70 | −0.62 | −0.08 |
| 6.80 | −0.54 | 0.00 |
| 6.90 | −0.38 | 0.11 |
| 7.00 | −0.22 | 0.17 |
| 7.10 | −0.14 | 0.09 |
| 7.20 | −0.20 | −0.11 |
| 7.30 | −0.36 | −0.38 |
| 7.40 | −0.51 | −0.59 |
| 7.50 | −0.56 | −0.67 |
| 7.60 | −0.50 | −0.62 |
| 7.70 | −0.33 | −0.43 |
| 7.80 | −0.07 | −0.17 |
| 7.90 | 0.23 | 0.07 |
| 8.00 | 0.44 | 0.21 |

#### Kinetic energies and isotopes

An atom's kinetic energy K is half of its share of every mode's energy, and its mean force constant is its mass times its mean square angular frequency. K exceeds the classical 3kT/2 by an amount that, when hot, goes as the force constant over the mass, so among one element's sites the stiffest draws the heavy isotopes most. Modes too soft to count elsewhere are given their classical energy here. For a nominal isotope one unit heavier than the element's mean mass m, whether or not it has one, ln β = (K/kT − 3/2)/(m + 1), to first order in the mass. For the first site below at 300 K that is (40.886/25.852 − 1.5)/(35.45 + 1) = 2.24×10⁻³. Between two phases at equilibrium the difference of their 1000 ln β is the vibrational part of the fractionation, per thousand. In the heaviest elements the nucleus's size matters more.

| Element | Atoms | Nearest neighbour (Å) | K at 20 K (meV) | K at 300 K | K at 600 K | Force constant (N/m) | 1000 ln β at 300 K | At 600 K |
| --- | --- | --- | --- | --- | --- | --- | --- | --- |
| Cl | 1 | 2.497 | 14.140 | 40.886 | 78.626 | 60 | 2.24 | 0.57 |
| Cl | 1 | 2.282 | 14.639 | 41.052 | 78.712 | 65 | 2.41 | 0.61 |
| Cl | 1 | 2.258 | 13.542 | 40.963 | 78.671 | 63 | 2.32 | 0.59 |
| Cl | 1 | 2.302 | 13.974 | 40.922 | 78.646 | 62 | 2.28 | 0.58 |
| Cl | 1 | 2.494 | 14.067 | 40.903 | 78.635 | 61 | 2.26 | 0.57 |
| Cl | 1 | 2.274 | 12.981 | 40.816 | 78.596 | 59 | 2.16 | 0.55 |
| Cl | 1 | 2.279 | 14.442 | 41.025 | 78.699 | 65 | 2.38 | 0.61 |
| Cl | 1 | 2.499 | 14.119 | 40.875 | 78.620 | 60 | 2.23 | 0.56 |
| Cl | 1 | 2.501 | 14.058 | 40.874 | 78.620 | 60 | 2.22 | 0.56 |
| Cl | 1 | 2.276 | 12.878 | 40.778 | 78.576 | 58 | 2.12 | 0.54 |
| Cl | 1 | 2.264 | 13.281 | 40.875 | 78.626 | 61 | 2.23 | 0.57 |
| Cl | 1 | 2.295 | 13.503 | 40.826 | 78.598 | 59 | 2.17 | 0.55 |
| Cl | 1 | 2.435 | 14.785 | 40.881 | 78.620 | 60 | 2.23 | 0.56 |
| Cl | 1 | 2.396 | 13.686 | 40.622 | 78.488 | 53 | 1.96 | 0.49 |
| Cl | 1 | 2.405 | 12.630 | 40.410 | 78.381 | 47 | 1.73 | 0.44 |
| Cl | 1 | 2.431 | 15.657 | 41.127 | 78.746 | 67 | 2.49 | 0.63 |
| Cl | 1 | 2.432 | 14.785 | 40.890 | 78.624 | 60 | 2.24 | 0.57 |
| Cl | 1 | 2.491 | 13.044 | 40.731 | 78.549 | 56 | 2.07 | 0.53 |
| Cl | 1 | 2.495 | 13.555 | 40.810 | 78.589 | 58 | 2.16 | 0.55 |
| Cl | 1 | 2.499 | 14.690 | 40.864 | 78.611 | 60 | 2.21 | 0.56 |
| Cl | 1 | 2.514 | 14.489 | 40.815 | 78.586 | 58 | 2.16 | 0.55 |
| Cl | 1 | 2.393 | 13.332 | 40.557 | 78.456 | 51 | 1.89 | 0.48 |
| Cl | 1 | 2.493 | 12.486 | 40.678 | 78.523 | 55 | 2.02 | 0.51 |
| Cl | 1 | 2.367 | 15.923 | 41.297 | 78.835 | 72 | 2.67 | 0.68 |
| Co | 1 | 2.258 | 16.590 | 41.990 | 79.201 | 155 | 2.07 | 0.53 |
| Co | 1 | 2.264 | 16.581 | 41.974 | 79.192 | 154 | 2.06 | 0.53 |
| Co | 1 | 2.393 | 14.428 | 40.836 | 78.598 | 98 | 1.33 | 0.34 |
| Co | 1 | 2.367 | 14.973 | 41.103 | 78.736 | 111 | 1.50 | 0.38 |
| Rb | 1 | 3.231 | 6.247 | 39.149 | 77.742 | 25 | 0.17 | 0.04 |
| Rb | 1 | 3.140 | 6.296 | 39.164 | 77.750 | 26 | 0.17 | 0.04 |
| Rb | 1 | 3.223 | 6.075 | 39.133 | 77.734 | 24 | 0.16 | 0.04 |
| Rb | 1 | 3.157 | 6.650 | 39.211 | 77.773 | 30 | 0.19 | 0.05 |
| Cs | 1 | 3.495 | 5.487 | 39.044 | 77.689 | 28 | 0.08 | 0.02 |
| Cs | 1 | 3.442 | 4.914 | 38.987 | 77.661 | 22 | 0.06 | 0.02 |
| Cs | 1 | 3.456 | 5.426 | 39.042 | 77.688 | 28 | 0.08 | 0.02 |
| Cs | 1 | 3.448 | 5.116 | 39.011 | 77.673 | 25 | 0.07 | 0.02 |
| Tl | 1 | 2.494 | 8.349 | 39.751 | 78.050 | 161 | 0.18 | 0.05 |
| Tl | 1 | 2.957 | 4.726 | 38.982 | 77.658 | 33 | 0.04 | 0.01 |
| Tl | 1 | 2.491 | 8.735 | 39.775 | 78.061 | 164 | 0.19 | 0.05 |
| Tl | 1 | 3.006 | 4.597 | 38.967 | 77.651 | 31 | 0.04 | 0.01 |

### Ordering F2-143

The phonons are the learned potential's, from a supercell of 1320 atoms and a mesh of 12×6×6 wave vectors. Distances are those of its static structure, with no thermal expansion.

#### Near contacts

Each row is a set of contacts that symmetry makes equal, in the first shell of its two elements. Two elements are listed if their shortest distance is within 1.25 times the larger of their nearest-neighbour distances. A shell ends at the widest gap in their distances that begins within 1.35 times the shortest. σ² is in Å². The last column is the share of the two atoms' separate motion at 300 K that their moving together removes.

| Pair | Length (Å) | In the primitive cell | σ² at 20 K | σ² at 100 K | σ² at 200 K | σ² at 300 K | σ² at 450 K | σ² at 600 K | Correlation |
| --- | --- | --- | --- | --- | --- | --- | --- | --- | --- |
| Co–Cl | 2.258 | 1 | 0.0024 | 0.0025 | 0.0031 | 0.0040 | 0.0055 | 0.0071 | 94% |
| Co–Cl | 2.260 | 1 | 0.0024 | 0.0026 | 0.0032 | 0.0041 | 0.0057 | 0.0073 | 95% |
| Co–Cl | 2.272 | 1 | 0.0025 | 0.0027 | 0.0034 | 0.0044 | 0.0061 | 0.0078 | 94% |
| Co–Cl | 2.273 | 1 | 0.0025 | 0.0026 | 0.0032 | 0.0041 | 0.0057 | 0.0074 | 96% |
| Co–Cl | 2.282 | 1 | 0.0026 | 0.0027 | 0.0034 | 0.0045 | 0.0062 | 0.0081 | 92% |
| Co–Cl | 2.294 | 1 | 0.0027 | 0.0028 | 0.0035 | 0.0046 | 0.0064 | 0.0083 | 95% |
| Co–Cl | 2.306 | 1 | 0.0027 | 0.0029 | 0.0038 | 0.0050 | 0.0070 | 0.0091 | 91% |
| Co–Cl | 2.319 | 1 | 0.0028 | 0.0030 | 0.0040 | 0.0053 | 0.0074 | 0.0096 | 91% |
| Co–Cl | 2.371 | 1 | 0.0030 | 0.0034 | 0.0046 | 0.0062 | 0.0089 | 0.0116 | 87% |
| Co–Cl | 2.372 | 1 | 0.0031 | 0.0034 | 0.0047 | 0.0064 | 0.0090 | 0.0118 | 85% |
| Co–Cl | 2.397 | 1 | 0.0033 | 0.0039 | 0.0055 | 0.0075 | 0.0108 | 0.0142 | 84% |
| Co–Cl | 2.400 | 1 | 0.0034 | 0.0038 | 0.0055 | 0.0075 | 0.0107 | 0.0141 | 83% |
| Co–Cl | 2.425 | 1 | 0.0035 | 0.0042 | 0.0062 | 0.0086 | 0.0125 | 0.0164 | 82% |
| Co–Cl | 2.443 | 1 | 0.0038 | 0.0045 | 0.0067 | 0.0093 | 0.0134 | 0.0176 | 78% |
| Co–Cl | 2.444 | 1 | 0.0038 | 0.0045 | 0.0067 | 0.0093 | 0.0135 | 0.0178 | 78% |
| Co–Cl | 2.488 | 1 | 0.0042 | 0.0055 | 0.0087 | 0.0123 | 0.0180 | 0.0237 | 72% |
| Co–Cl | 2.492 | 1 | 0.0043 | 0.0057 | 0.0090 | 0.0127 | 0.0186 | 0.0245 | 73% |
| Co–Cl | 2.534 | 1 | 0.0047 | 0.0065 | 0.0105 | 0.0151 | 0.0221 | 0.0292 | 69% |
| Co–Cl | 2.549 | 1 | 0.0049 | 0.0069 | 0.0114 | 0.0164 | 0.0241 | 0.0318 | 68% |
| Co–Cl | 2.551 | 1 | 0.0049 | 0.0069 | 0.0114 | 0.0164 | 0.0241 | 0.0318 | 67% |
| Rb–Cl | 3.072 | 1 | 0.0042 | 0.0056 | 0.0091 | 0.0129 | 0.0190 | 0.0251 | 83% |
| Rb–Cl | 3.084 | 1 | 0.0043 | 0.0058 | 0.0095 | 0.0136 | 0.0200 | 0.0265 | 81% |
| Rb–Cl | 3.088 | 1 | 0.0043 | 0.0058 | 0.0094 | 0.0135 | 0.0198 | 0.0262 | 80% |
| Rb–Cl | 3.112 | 1 | 0.0044 | 0.0060 | 0.0099 | 0.0141 | 0.0208 | 0.0275 | 73% |
| Rb–Cl | 3.124 | 1 | 0.0043 | 0.0066 | 0.0111 | 0.0160 | 0.0236 | 0.0313 | 66% |
| Rb–Cl | 3.140 | 1 | 0.0043 | 0.0066 | 0.0111 | 0.0161 | 0.0237 | 0.0314 | 70% |
| Rb–Cl | 3.156 | 1 | 0.0048 | 0.0067 | 0.0113 | 0.0163 | 0.0239 | 0.0317 | 75% |
| Rb–Cl | 3.159 | 1 | 0.0044 | 0.0075 | 0.0129 | 0.0187 | 0.0276 | 0.0366 | 65% |
| Rb–Cl | 3.237 | 1 | 0.0057 | 0.0092 | 0.0161 | 0.0235 | 0.0348 | 0.0462 | 72% |
| Rb–Cl | 3.240 | 1 | 0.0055 | 0.0106 | 0.0190 | 0.0279 | 0.0415 | 0.0551 | 63% |
| Rb–Cl | 3.255 | 1 | 0.0061 | 0.0100 | 0.0176 | 0.0258 | 0.0383 | 0.0508 | 78% |
| Rb–Cl | 3.259 | 1 | 0.0060 | 0.0139 | 0.0258 | 0.0381 | 0.0567 | 0.0754 | 63% |
| Rb–Cl | 3.273 | 1 | 0.0059 | 0.0122 | 0.0223 | 0.0328 | 0.0487 | 0.0648 | 52% |
| Rb–Cl | 3.274 | 1 | 0.0061 | 0.0103 | 0.0184 | 0.0270 | 0.0400 | 0.0531 | 68% |
| Rb–Cl | 3.280 | 1 | 0.0058 | 0.0130 | 0.0239 | 0.0352 | 0.0524 | 0.0696 | 56% |
| Rb–Cl | 3.294 | 1 | 0.0074 | 0.0152 | 0.0282 | 0.0417 | 0.0621 | 0.0825 | 85% |
| Rb–Cl | 3.301 | 1 | 0.0070 | 0.0144 | 0.0266 | 0.0392 | 0.0584 | 0.0776 | 79% |
| Rb–Cl | 3.313 | 1 | 0.0063 | 0.0118 | 0.0214 | 0.0315 | 0.0468 | 0.0622 | 64% |
| Rb–Cl | 3.356 | 1 | 0.0084 | 0.0186 | 0.0349 | 0.0517 | 0.0772 | 0.1027 | 73% |
| Rb–Cl | 3.407 | 1 | 0.0079 | 0.0175 | 0.0327 | 0.0484 | 0.0722 | 0.0960 | 41% |
| Rb–Cl | 3.443 | 1 | 0.0086 | 0.0198 | 0.0372 | 0.0552 | 0.0823 | 0.1096 | 41% |
| Rb–Cl | 3.487 | 1 | 0.0089 | 0.0211 | 0.0399 | 0.0592 | 0.0883 | 0.1175 | 41% |
| Rb–Cl | 3.487 | 1 | 0.0084 | 0.0193 | 0.0364 | 0.0539 | 0.0804 | 0.1070 | 42% |
| Rb–Cl | 3.517 | 1 | 0.0087 | 0.0203 | 0.0384 | 0.0569 | 0.0849 | 0.1131 | 40% |
| Rb–Cl | 3.565 | 1 | 0.0109 | 0.0271 | 0.0519 | 0.0772 | 0.1154 | 0.1536 | 28% |
| Rb–Cl | 3.568 | 1 | 0.0085 | 0.0235 | 0.0450 | 0.0668 | 0.0998 | 0.1328 | 22% |
| Rb–Cl | 3.570 | 1 | 0.0101 | 0.0304 | 0.0586 | 0.0873 | 0.1305 | 0.1738 | 6% |
| Rb–Cl | 3.773 | 1 | 0.0099 | 0.0280 | 0.0538 | 0.0800 | 0.1195 | 0.1592 | 3% |
| Rb–Cl | 3.877 | 1 | 0.0142 | 0.0432 | 0.0841 | 0.1255 | 0.1878 | 0.2502 | −10% |
| Rb–Cl | 3.937 | 1 | 0.0269 | 0.1056 | 0.2088 | 0.3125 | 0.4684 | 0.6243 | −39% |
| Rb–Cl | 3.941 | 1 | 0.0344 | 0.1470 | 0.2919 | 0.4373 | 0.6555 | 0.8739 | −40% |
| Rb–Cl | 4.088 | 1 | 0.0150 | 0.0469 | 0.0915 | 0.1365 | 0.2044 | 0.2723 | −15% |
| Rb–Cl | 4.100 | 1 | 0.0303 | 0.1225 | 0.2428 | 0.3635 | 0.5448 | 0.7262 | −39% |
| Cs–Cl | 3.329 | 1 | 0.0052 | 0.0084 | 0.0148 | 0.0216 | 0.0321 | 0.0426 | 79% |
| Cs–Cl | 3.389 | 1 | 0.0051 | 0.0084 | 0.0147 | 0.0215 | 0.0318 | 0.0422 | 69% |
| Cs–Cl | 3.390 | 1 | 0.0054 | 0.0091 | 0.0162 | 0.0237 | 0.0351 | 0.0466 | 75% |
| Cs–Cl | 3.412 | 1 | 0.0055 | 0.0094 | 0.0168 | 0.0246 | 0.0365 | 0.0485 | 65% |
| Cs–Cl | 3.441 | 1 | 0.0056 | 0.0098 | 0.0175 | 0.0257 | 0.0382 | 0.0507 | 66% |
| Cs–Cl | 3.445 | 1 | 0.0059 | 0.0104 | 0.0187 | 0.0274 | 0.0408 | 0.0542 | 60% |
| Cs–Cl | 3.520 | 1 | 0.0064 | 0.0122 | 0.0224 | 0.0331 | 0.0492 | 0.0654 | 57% |
| Cs–Cl | 3.532 | 1 | 0.0071 | 0.0148 | 0.0274 | 0.0406 | 0.0605 | 0.0804 | 51% |
| Cs–Cl | 3.532 | 1 | 0.0057 | 0.0104 | 0.0188 | 0.0277 | 0.0411 | 0.0546 | 45% |
| Cs–Cl | 3.534 | 1 | 0.0056 | 0.0100 | 0.0180 | 0.0264 | 0.0392 | 0.0521 | 45% |
| Cs–Cl | 3.535 | 1 | 0.0069 | 0.0135 | 0.0250 | 0.0370 | 0.0550 | 0.0732 | 55% |
| Cs–Cl | 3.544 | 1 | 0.0074 | 0.0157 | 0.0293 | 0.0434 | 0.0647 | 0.0861 | 51% |
| Cs–Cl | 3.544 | 1 | 0.0063 | 0.0124 | 0.0227 | 0.0335 | 0.0499 | 0.0663 | 49% |
| Cs–Cl | 3.546 | 1 | 0.0071 | 0.0152 | 0.0284 | 0.0420 | 0.0626 | 0.0833 | 55% |
| Cs–Cl | 3.547 | 1 | 0.0062 | 0.0126 | 0.0231 | 0.0341 | 0.0507 | 0.0674 | 52% |
| Cs–Cl | 3.551 | 1 | 0.0067 | 0.0138 | 0.0256 | 0.0378 | 0.0563 | 0.0749 | 46% |
| Cs–Cl | 3.555 | 1 | 0.0066 | 0.0133 | 0.0246 | 0.0363 | 0.0540 | 0.0719 | 47% |
| Cs–Cl | 3.558 | 1 | 0.0058 | 0.0106 | 0.0191 | 0.0281 | 0.0418 | 0.0555 | 42% |
| Cs–Cl | 3.562 | 1 | 0.0072 | 0.0147 | 0.0273 | 0.0404 | 0.0602 | 0.0801 | 52% |
| Cs–Cl | 3.566 | 1 | 0.0059 | 0.0112 | 0.0204 | 0.0299 | 0.0445 | 0.0592 | 41% |
| Cs–Cl | 3.576 | 1 | 0.0072 | 0.0155 | 0.0289 | 0.0428 | 0.0638 | 0.0848 | 44% |
| Cs–Cl | 3.578 | 1 | 0.0065 | 0.0136 | 0.0252 | 0.0372 | 0.0553 | 0.0736 | 50% |
| Cs–Cl | 3.595 | 1 | 0.0063 | 0.0127 | 0.0234 | 0.0344 | 0.0513 | 0.0682 | 46% |
| Cs–Cl | 3.603 | 1 | 0.0063 | 0.0127 | 0.0233 | 0.0344 | 0.0512 | 0.0681 | 43% |
| Cs–Cl | 3.606 | 1 | 0.0072 | 0.0153 | 0.0285 | 0.0422 | 0.0629 | 0.0837 | 42% |
| Cs–Cl | 3.619 | 1 | 0.0067 | 0.0136 | 0.0251 | 0.0371 | 0.0552 | 0.0735 | 45% |
| Cs–Cl | 3.626 | 1 | 0.0066 | 0.0149 | 0.0279 | 0.0412 | 0.0614 | 0.0817 | 40% |
| Cs–Cl | 3.626 | 1 | 0.0073 | 0.0158 | 0.0295 | 0.0437 | 0.0651 | 0.0866 | 43% |
| Cs–Cl | 3.634 | 1 | 0.0067 | 0.0138 | 0.0256 | 0.0379 | 0.0564 | 0.0750 | 40% |
| Cs–Cl | 3.665 | 1 | 0.0066 | 0.0163 | 0.0307 | 0.0455 | 0.0678 | 0.0902 | 30% |
| Cs–Cl | 3.668 | 1 | 0.0089 | 0.0214 | 0.0407 | 0.0605 | 0.0903 | 0.1202 | 39% |
| Cs–Cl | 3.683 | 1 | 0.0071 | 0.0170 | 0.0319 | 0.0473 | 0.0706 | 0.0939 | 33% |
| Cs–Cl | 3.683 | 1 | 0.0066 | 0.0160 | 0.0300 | 0.0444 | 0.0662 | 0.0881 | 34% |
| Cs–Cl | 3.703 | 1 | 0.0101 | 0.0255 | 0.0489 | 0.0727 | 0.1087 | 0.1448 | 31% |
| Cs–Cl | 3.719 | 1 | 0.0081 | 0.0187 | 0.0352 | 0.0523 | 0.0780 | 0.1038 | 27% |
| Cs–Cl | 3.761 | 1 | 0.0073 | 0.0188 | 0.0356 | 0.0528 | 0.0788 | 0.1049 | 26% |
| Cs–Cl | 3.843 | 1 | 0.0124 | 0.0360 | 0.0699 | 0.1042 | 0.1559 | 0.2077 | 11% |
| Cs–Cl | 3.885 | 1 | 0.0139 | 0.0468 | 0.0916 | 0.1368 | 0.2047 | 0.2728 | 9% |
| Cs–Cl | 3.953 | 1 | 0.0116 | 0.0360 | 0.0700 | 0.1045 | 0.1563 | 0.2082 | 2% |
| Cs–Cl | 4.140 | 1 | 0.0123 | 0.0369 | 0.0716 | 0.1069 | 0.1599 | 0.2130 | −5% |
| Cs–Cl | 4.320 | 1 | 0.0100 | 0.0278 | 0.0536 | 0.0798 | 0.1193 | 0.1589 | 2% |
| Cs–Cl | 4.345 | 1 | 0.0082 | 0.0233 | 0.0446 | 0.0664 | 0.0992 | 0.1321 | 9% |
| Tl–Cl | 2.478 | 1 | 0.0021 | 0.0024 | 0.0032 | 0.0043 | 0.0061 | 0.0079 | 92% |
| Tl–Cl | 2.485 | 1 | 0.0022 | 0.0024 | 0.0032 | 0.0043 | 0.0061 | 0.0080 | 91% |
| Tl–Cl | 2.487 | 1 | 0.0023 | 0.0026 | 0.0037 | 0.0050 | 0.0072 | 0.0094 | 88% |
| Tl–Cl | 2.494 | 1 | 0.0024 | 0.0028 | 0.0041 | 0.0056 | 0.0081 | 0.0106 | 87% |
| Tl–Cl | 2.495 | 1 | 0.0023 | 0.0027 | 0.0037 | 0.0051 | 0.0073 | 0.0095 | 88% |
| Tl–Cl | 2.499 | 1 | 0.0022 | 0.0024 | 0.0033 | 0.0044 | 0.0063 | 0.0082 | 90% |
| Tl–Cl | 2.516 | 1 | 0.0025 | 0.0031 | 0.0045 | 0.0063 | 0.0090 | 0.0119 | 85% |
| Tl–Cl | 2.632 | 1 | 0.0033 | 0.0046 | 0.0076 | 0.0108 | 0.0158 | 0.0210 | 79% |
| Tl–Cl | 2.633 | 1 | 0.0033 | 0.0045 | 0.0073 | 0.0105 | 0.0153 | 0.0202 | 80% |
| Tl–Cl | 2.703 | 1 | 0.0036 | 0.0054 | 0.0090 | 0.0130 | 0.0191 | 0.0253 | 71% |
| Tl–Cl | 2.784 | 1 | 0.0043 | 0.0070 | 0.0121 | 0.0177 | 0.0261 | 0.0347 | 72% |
| Tl–Cl | 2.852 | 1 | 0.0054 | 0.0104 | 0.0189 | 0.0278 | 0.0413 | 0.0548 | 58% |
| Tl–Cl | 3.009 | 1 | 0.0046 | 0.0075 | 0.0132 | 0.0193 | 0.0285 | 0.0379 | 74% |

Where a shell is narrow, a measurement sees its thermal σ² and the static variance of its lengths added together. By kind, and split at any gap of over 0.2 Å, these are:

| Pair | Contacts in the primitive cell | Mean length (Å) | Static variance (Å²) | Thermal σ² at 20 K (Å²) | At 300 K | Range of lengths (Å) | Range of σ² at 300 K |
| --- | --- | --- | --- | --- | --- | --- | --- |
| Co–Cl | 20 | 2.386 | 0.0097 | 0.0034 | 0.0082 | 2.258 to 2.551 | 0.0040 to 0.0164 |
| Rb–Cl from 3.07 Å | 27 | 3.299 | 0.0243 | 0.0066 | 0.0371 | 3.072 to 3.570 | 0.0129 to 0.0873 |
| Rb–Cl from 3.77 Å | 6 | 3.953 | 0.0131 | 0.0218 | 0.2426 | 3.773 to 4.100 | 0.0800 to 0.4373 |
| Cs–Cl | 42 | 3.640 | 0.0460 | 0.0073 | 0.0467 | 3.329 to 4.345 | 0.0215 to 0.1368 |
| Tl–Cl | 13 | 2.621 | 0.0271 | 0.0031 | 0.0103 | 2.478 to 3.009 | 0.0043 to 0.0278 |

#### Pair distribution

Every pair within 13.5 Å adds a Gaussian of variance σ² at its distance. With ρᵢⱼ(r) the pairs of two elements per Å and per atom, each counted from both of its atoms, ρ the atoms per Å³ and w an element's weight, G(r) = Σ wᵢ·wⱼ·ρᵢⱼ(r)/(⟨w⟩²·r) − 4πr·ρ. Here ρ = 1/30.194. For X-rays w is taken as the atomic number, and for neutrons it is the natural element's scattering length in pymatgen's table. At 300 K, in 1/Å²:

| r (Å) | X-rays | neutrons |
| --- | --- | --- |
| 1.20 | −0.50 | −0.50 |
| 1.30 | −0.54 | −0.54 |
| 1.40 | −0.58 | −0.58 |
| 1.50 | −0.62 | −0.62 |
| 1.60 | −0.67 | −0.67 |
| 1.70 | −0.71 | −0.71 |
| 1.80 | −0.75 | −0.75 |
| 1.90 | −0.79 | −0.79 |
| 2.00 | −0.83 | −0.83 |
| 2.10 | −0.86 | −0.86 |
| 2.20 | −0.62 | −0.70 |
| 2.30 | −0.23 | −0.43 |
| 2.40 | 0.10 | −0.14 |
| 2.50 | 0.63 | 0.33 |
| 2.60 | −0.20 | −0.35 |
| 2.70 | −0.61 | −0.69 |
| 2.80 | −0.75 | −0.80 |
| 2.90 | −0.73 | −0.73 |
| 3.00 | −0.50 | −0.43 |
| 3.10 | −0.19 | −0.02 |
| 3.20 | 0.10 | 0.42 |
| 3.30 | 0.43 | 1.06 |
| 3.40 | 0.66 | 1.80 |
| 3.50 | 0.71 | 2.34 |
| 3.60 | 0.58 | 2.41 |
| 3.70 | 0.24 | 1.89 |
| 3.80 | −0.17 | 1.03 |
| 3.90 | −0.46 | 0.19 |
| 4.00 | −0.54 | −0.38 |
| 4.10 | −0.42 | −0.66 |
| 4.20 | −0.15 | −0.74 |
| 4.30 | 0.21 | −0.72 |
| 4.40 | 0.56 | −0.69 |
| 4.50 | 0.76 | −0.68 |
| 4.60 | 0.70 | −0.69 |
| 4.70 | 0.45 | −0.67 |
| 4.80 | 0.20 | −0.57 |
| 4.90 | 0.07 | −0.43 |
| 5.00 | 0.03 | −0.36 |
| 5.10 | −0.02 | −0.45 |
| 5.20 | −0.11 | −0.62 |
| 5.30 | −0.20 | −0.76 |
| 5.40 | −0.19 | −0.78 |
| 5.50 | −0.09 | −0.65 |
| 5.60 | 0.04 | −0.39 |
| 5.70 | 0.15 | −0.06 |
| 5.80 | 0.23 | 0.34 |
| 5.90 | 0.33 | 0.76 |
| 6.00 | 0.43 | 1.11 |
| 6.10 | 0.47 | 1.29 |
| 6.20 | 0.38 | 1.24 |
| 6.30 | 0.18 | 0.96 |
| 6.40 | −0.07 | 0.57 |
| 6.50 | −0.32 | 0.20 |
| 6.60 | −0.51 | −0.04 |
| 6.70 | −0.56 | −0.11 |
| 6.80 | −0.49 | −0.05 |
| 6.90 | −0.33 | 0.05 |
| 7.00 | −0.18 | 0.09 |
| 7.10 | −0.15 | 0.00 |
| 7.20 | −0.27 | −0.19 |
| 7.30 | −0.44 | −0.40 |
| 7.40 | −0.58 | −0.53 |
| 7.50 | −0.63 | −0.56 |
| 7.60 | −0.59 | −0.49 |
| 7.70 | −0.45 | −0.36 |
| 7.80 | −0.22 | −0.18 |
| 7.90 | 0.04 | −0.01 |
| 8.00 | 0.24 | 0.08 |

#### Kinetic energies and isotopes

An atom's kinetic energy K is half of its share of every mode's energy, and its mean force constant is its mass times its mean square angular frequency. K exceeds the classical 3kT/2 by an amount that, when hot, goes as the force constant over the mass, so among one element's sites the stiffest draws the heavy isotopes most. Modes too soft to count elsewhere are given their classical energy here. For a nominal isotope one unit heavier than the element's mean mass m, whether or not it has one, ln β = (K/kT − 3/2)/(m + 1), to first order in the mass. For the first site below at 300 K that is (40.928/25.852 − 1.5)/(35.45 + 1) = 2.28×10⁻³. Between two phases at equilibrium the difference of their 1000 ln β is the vibrational part of the fractionation, per thousand. In the heaviest elements the nucleus's size matters more.

| Element | Atoms | Nearest neighbour (Å) | K at 20 K (meV) | K at 300 K | K at 600 K | Force constant (N/m) | 1000 ln β at 300 K | At 600 K |
| --- | --- | --- | --- | --- | --- | --- | --- | --- |
| Cl | 1 | 2.487 | 14.253 | 40.928 | 78.648 | 62 | 2.28 | 0.58 |
| Cl | 1 | 2.273 | 15.510 | 41.317 | 78.848 | 73 | 2.69 | 0.69 |
| Cl | 1 | 2.260 | 13.401 | 40.975 | 78.678 | 63 | 2.33 | 0.60 |
| Cl | 1 | 2.306 | 13.876 | 40.869 | 78.618 | 60 | 2.22 | 0.56 |
| Cl | 1 | 2.495 | 13.917 | 40.869 | 78.618 | 60 | 2.22 | 0.56 |
| Cl | 1 | 2.282 | 13.020 | 40.807 | 78.590 | 59 | 2.15 | 0.55 |
| Cl | 1 | 2.294 | 14.525 | 40.998 | 78.684 | 64 | 2.36 | 0.60 |
| Cl | 1 | 2.494 | 14.318 | 40.904 | 78.635 | 61 | 2.26 | 0.57 |
| Cl | 1 | 2.516 | 13.765 | 40.769 | 78.566 | 57 | 2.11 | 0.54 |
| Cl | 1 | 2.272 | 12.046 | 40.665 | 78.519 | 54 | 2.00 | 0.51 |
| Cl | 1 | 2.258 | 13.586 | 40.981 | 78.680 | 64 | 2.34 | 0.60 |
| Cl | 1 | 2.319 | 13.646 | 40.748 | 78.556 | 56 | 2.09 | 0.53 |
| Cl | 1 | 2.444 | 14.671 | 40.833 | 78.595 | 59 | 2.18 | 0.55 |
| Cl | 1 | 2.400 | 13.660 | 40.632 | 78.494 | 53 | 1.97 | 0.50 |
| Cl | 1 | 2.372 | 12.656 | 40.585 | 78.473 | 52 | 1.92 | 0.49 |
| Cl | 1 | 2.425 | 15.549 | 41.080 | 78.722 | 66 | 2.44 | 0.62 |
| Cl | 1 | 2.443 | 14.629 | 40.828 | 78.593 | 58 | 2.18 | 0.55 |
| Cl | 1 | 2.478 | 13.564 | 40.893 | 78.632 | 61 | 2.24 | 0.57 |
| Cl | 1 | 2.485 | 13.965 | 40.936 | 78.654 | 62 | 2.29 | 0.58 |
| Cl | 1 | 2.488 | 14.778 | 40.900 | 78.630 | 61 | 2.25 | 0.57 |
| Cl | 1 | 2.492 | 14.599 | 40.855 | 78.607 | 59 | 2.20 | 0.56 |
| Cl | 1 | 2.397 | 13.315 | 40.583 | 78.469 | 52 | 1.92 | 0.48 |
| Cl | 1 | 2.499 | 12.462 | 40.692 | 78.530 | 55 | 2.03 | 0.52 |
| Cl | 1 | 2.371 | 15.984 | 41.308 | 78.840 | 73 | 2.68 | 0.68 |
| Co | 1 | 2.260 | 16.552 | 41.994 | 79.203 | 155 | 2.08 | 0.53 |
| Co | 1 | 2.258 | 16.433 | 41.920 | 79.164 | 151 | 2.03 | 0.52 |
| Co | 1 | 2.372 | 14.500 | 40.895 | 78.629 | 101 | 1.37 | 0.35 |
| Co | 1 | 2.371 | 15.023 | 41.103 | 78.736 | 111 | 1.50 | 0.38 |
| Rb | 1 | 3.237 | 5.915 | 39.114 | 77.724 | 23 | 0.15 | 0.04 |
| Rb | 1 | 3.084 | 6.813 | 39.248 | 77.792 | 32 | 0.21 | 0.05 |
| Rb | 1 | 3.088 | 7.270 | 39.312 | 77.824 | 36 | 0.24 | 0.06 |
| Rb | 1 | 3.072 | 7.384 | 39.345 | 77.841 | 39 | 0.25 | 0.06 |
| Cs | 1 | 3.329 | 5.615 | 39.077 | 77.706 | 32 | 0.09 | 0.02 |
| Cs | 1 | 3.445 | 5.408 | 39.038 | 77.686 | 27 | 0.08 | 0.02 |
| Cs | 1 | 3.390 | 5.057 | 39.007 | 77.671 | 24 | 0.07 | 0.02 |
| Cs | 1 | 3.412 | 5.390 | 39.039 | 77.687 | 28 | 0.08 | 0.02 |
| Tl | 1 | 3.009 | 4.077 | 38.913 | 77.624 | 22 | 0.03 | 0.01 |
| Tl | 1 | 3.179 | 3.839 | 38.885 | 77.610 | 17 | 0.02 | 0.01 |
| Tl | 1 | 2.487 | 8.331 | 39.744 | 78.047 | 160 | 0.18 | 0.05 |
| Tl | 1 | 2.478 | 8.709 | 39.783 | 78.066 | 166 | 0.19 | 0.05 |

### Limits

As a test, six supercells were drawn from the harmonic phonons' own distribution of displacements, with zero-point motion. This is the rms force that the harmonic constants miss in them, as a share of the whole, at the first of 100, 300 and 600 K where it passes 40%. A large share need not shift an element's mean frequency much.

| T (K) | All atoms of ordering F2-20 | Cl | Co | Rb | Cs | Tl |
| --- | --- | --- | --- | --- | --- | --- |
| 300 | 44% | 44% | 34% | 64% | 51% | 41% |

| T (K) | All atoms of ordering F2-1 | Cl | Co | Rb | Cs | Tl |
| --- | --- | --- | --- | --- | --- | --- |
| 300 | 43% | 43% | 37% | 60% | 53% | 35% |

| T (K) | All atoms of ordering F2-143 | Cl | Co | Rb | Cs | Tl |
| --- | --- | --- | --- | --- | --- | --- |
| 300 | 66% | 65% | 39% | 51% | 46% | 80% |

The motion is harmonic, so the peaks are symmetric. These values have no error bar of their own. With the force constants interpolated between the supercell's own wave vectors, ordering F2-20 has imaginary modes down to 0.25i THz, which are left out of any sum that meets them. At q = (1/2, 0, 1/2) in the conventional cell's reciprocal axes, interpolation gives 0.25i THz, and a supercell that holds that wave vector gives 0.24i THz. So the potential has a weak instability there, and values that hang on the lowest modes are unsure. The potential has no spins, so magnetic order, its heat capacity and its coupling to the lattice are left out. With the force constants interpolated between the supercell's own wave vectors, ordering F2-1 has imaginary modes down to 0.26i THz, which are left out of any sum that meets them. At q = (1/2, 1/2, 0) in the conventional cell's reciprocal axes, interpolation gives 0.26i THz, and a supercell that holds that wave vector gives 0.17i THz. So the potential has a weak instability there, and values that hang on the lowest modes are unsure. With the force constants interpolated between the supercell's own wave vectors, ordering F2-143 has imaginary modes down to 0.31i THz, which are left out of any sum that meets them. At q = (1/2, 1/2, 0) in the conventional cell's reciprocal axes, interpolation gives 0.31i THz, and a supercell that holds that wave vector gives 0.31i THz. So the structure may distort when cold, and values that hang on the lowest modes are unsure. In ordering F2-20 44% of the rms force at 300 K isn't harmonic, so its values at that temperature and above are rough. In ordering F2-1 43% of the rms force at 300 K isn't harmonic, so its values at that temperature and above are rough. In ordering F2-143 66% of the rms force at 300 K isn't harmonic, so its values at that temperature and above are rough. No separate long-range electric term is added to the phonons, so the splitting of longitudinal from transverse optical modes is missing at Γ and rough near it. The Rb–Cl shell has no clear end, as the next distance after 4.015 Å is 4.240 Å.

## Optical properties of CsRbTlCoCl6 in polymorph F2

Values are weighted means over 3 orderings of this polymorph, ordering F2-20 (P1) (55%), ordering F2-1 (P1) (37%) and ordering F2-143 (P1) (8%), which together stand for 100% of its weight at 300 K. Each one's share includes the orderings that it stands for, which have no DFT of their own. Their spin orders differ, so the means and the spread mix the effect of that with the effect of the atoms' order.

### Ordering F2-20 (P1)

#### Set-up

The cell has 40 atoms, and these vectors in Å, which fix the axes x, y and z and all fractional coordinates: a₁ = (7.1957, -0.0022, -0.0032); a₂ = (0.1166, 12.9450, 0.0147); a₃ = (3.2972, 1.5523, 13.0206). The ground state is that of r²SCAN+rVV10 in VASP, at 600 eV on a 3×2×2 mesh, with 368 valence electrons. A Hubbard U − J of 2.2 eV on the d shell of Co is added, as calculated in VASP for this composition, chosen within the range tried to match HSE06's moment, and the structure is kept as it was relaxed, without a U and with the relaxation's own spins. The spins are parallel, as in the relaxation, which need not be the lowest order.

```
       N       E                     dE             d eps       ncg     rms          rms(c)
DAV:   1    -0.632328725787E+03   -0.63233E+03   -0.23060E-03 11700   0.268E-01    0.757E-01
DAV:   2    -0.632328734736E+03   -0.89485E-05   -0.19230E-04  7605   0.912E-02    0.777E-01
DAV:   3    -0.632329184266E+03   -0.44953E-03   -0.15915E-03  9000   0.691E-01    0.299E+00
DAV:   4    -0.632328851694E+03    0.33257E-03   -0.59695E-04  8445   0.445E-01    0.194E+00
DAV:   5    -0.632328693244E+03    0.15845E-03   -0.13494E-03  9135   0.666E-01    0.255E-01
DAV:   6    -0.632328763157E+03   -0.69913E-04   -0.68264E-04  7740   0.919E-02
   1 F= -.63232876E+03 E0= -.63232876E+03  d E =-.937929E-40  mag=    12.0000
```

Its density was then held while many empty bands were found on other meshes. ε₂ is the sum of the squared dipoles of all the vertical transitions at each energy, broadened by Gaussians of 0.1 eV, since tetrahedra need too much memory in so large a cell. This treats electrons and holes as independent, so it has no excitons, no local fields and no transitions that need a phonon. These are the optical run's main settings.

```
ENCUT = 600
NBANDS = 525
ISMEAR = 0
SIGMA = 0.1
ISPIN = 2
LDAU = True
LDAUL = -1 2 -1 -1 -1
LDAUU = 0.0 2.2 0.0 0.0 0.0
METAGGA = R2SCAN
LUSE_VDW = True
BPARAM = 11.95
CPARAM = 0.0093
ICHARG = 11
LOPTICS = True
OMEGAMAX = 120
NEDOS = 12001
CSHIFT = 1e-06
```

#### Convergence

On the 2×1×1 mesh VASP's real part begins with the static tensor:

```
  frequency dependent      REAL DIELECTRIC FUNCTION (independent particle, no local field effects) density-density
     E(ev)        X           Y           Z
    0.000000    3.398745    3.413204    3.381898
```

On the 3×2×2 mesh VASP's real part begins with the static tensor:

```
  frequency dependent      REAL DIELECTRIC FUNCTION (independent particle, no local field effects) density-density
     E(ev)        X           Y           Z
    0.000000    3.344066    3.401268    3.397266
```

| Mesh | Distinct points | Bands | Complete to (eV) | Least direct gap (eV) | ε₁(0) along x | Along y | Along z | Mean |
| --- | --- | --- | --- | --- | --- | --- | --- | --- |
| 2×1×1 | 2 | 540 | 23.26 | 1.821 | 3.398 | 3.413 | 3.382 | 3.398 |
| 3×2×2 | 8 | 540 | 23.12 | 1.804 | 3.344 | 3.401 | 3.397 | 3.380 |

A run is complete up to its top band's lowest level, measured from the valence top. VASP rounds the number of bands up to suit its processors, so two meshes can have unlike numbers. The finer mesh is the one used from here on. As a check, the static limit was also summed directly from the dipoles at the mesh's points, as ε = 1 + (8π e²/V) Σ w r²/ΔE, where r² is the squared dipole as a mean over x, y and z, with e² = 14.400 eV Å, V = 1212.82 Å³ and w each point's weight with its spins. That gives 3.380, against 3.381 from VASP. Up to 21 eV, where both runs are complete, this sum is 3.330 on the coarser mesh and 3.312 on the finer. The table shows how this sum and the oscillator strengths build up with the transitions' energy.

| Up to (eV) | ε₁(0) so far | Electrons' worth of strength |
| --- | --- | --- |
| 2 | 1.047 | 0.14 |
| 3 | 1.141 | 0.65 |
| 4 | 1.272 | 2.09 |
| 5 | 1.387 | 4.25 |
| 6 | 1.613 | 10.17 |
| 7 | 1.767 | 15.89 |
| 8 | 1.950 | 25.00 |
| 9 | 2.163 | 38.56 |
| 10 | 2.376 | 55.55 |
| 12 | 2.696 | 89.11 |
| 14 | 2.935 | 124.62 |
| 16 | 3.109 | 158.76 |
| 18 | 3.214 | 185.41 |
| 20 | 3.291 | 209.42 |
| 22 | 3.328 | 223.79 |
| 24 | 3.350 | 233.64 |
| 26 | 3.362 | 240.35 |
| 28 | 3.368 | 244.54 |
| 30 | 3.373 | 247.92 |
| all | 3.380 | 258.90 |

A complete set of bands would give about the cell's 368 electrons, so 109 are missing, all in transitions above 23.12 eV. One electron's strength at the energy ΔE adds (4π e² ħ²/mV)/ΔE² = 1.14 eV²/ΔE² to the static permittivity. So the permittivity here is too low, by at most 109 × 1.14/23.12² = 0.23, and by less as far as those transitions lie higher.

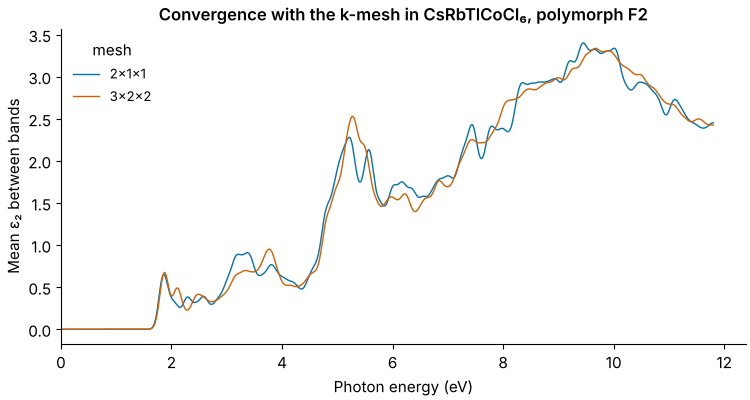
Ordering F2-20 (P1). The mean ε₂ of transitions between bands on each k-mesh, as calculated, with no shift and no further smoothing.

#### The gap

The band edges were sought on the finer mesh and in a further run at the held density, at Γ and at the points where the band edges lay without a U. These are VASP's levels in eV round the gap, where the edges and the least direct gap lie.

```
 spin component 2
 k-point     2 :       0.5000    0.5000    0.0000
  band No.  band energies     occupation
    177       0.3197      1.00000
    178       0.6297      1.00000
    179       2.4548      0.00000
    180       2.9866      0.00000
 spin component 1
 k-point     1 :       0.0000    0.0000    0.5000
  band No.  band energies     occupation
    189       0.1755      1.00000
    190       0.4285      1.00000
    191       2.2727      0.00000
    192       2.7184      0.00000
 spin component 2
 k-point     1 :       0.0000    0.0000    0.5000
  band No.  band energies     occupation
    177       0.3215      1.00000
    178       0.4741      1.00000
    179       2.2782      0.00000
    180       2.6897      0.00000
```

So r²SCAN+rVV10+U has the valence top at (0.5, 0.5, 0), spin 2 and the conduction bottom at (0, 0, 0.5), spin 1, and its gap is 2.2727 − 0.6297 = 1.643 eV. The least direct gap is 1.804 eV, at (0, 0, 0.5), spin 2.

A semilocal functional tends to make gaps too narrow, so the levels were calculated again in the hybrid HSE06, with no U. A gap needs fewer k-points than a spectrum does. It was run at 500 eV on a 2×1×1 mesh, with the points where the band edges lay without a U added at no weight where the mesh lacks them. r²SCAN+U was run first with the same settings and no rVV10, to give the starting orbitals and a gap to compare with.

```
 spin component 1
 k-point     1 :       0.0000    0.0000    0.0000
  band No.  band energies     occupation
    189       0.1825      1.00000
    190       0.4306      1.00000
    191       2.3045      0.00000
    192       2.7191      0.00000
 k-point     2 :       0.5000    0.0000    0.0000
  band No.  band energies     occupation
    189       0.4054      1.00000
    190       0.5212      1.00000
    191       2.4616      0.00000
    192       3.0501      0.00000
 k-point     3 :       0.5000    0.5000    0.0000
  band No.  band energies     occupation
    189       0.3981      1.00000
    190       0.5110      1.00000
    191       2.4594      0.00000
    192       3.0486      0.00000
 k-point     4 :       0.0000    0.0000    0.5000
  band No.  band energies     occupation
    189       0.1846      1.00000
    190       0.4286      1.00000
    191       2.2885      0.00000
    192       2.7414      0.00000
 spin component 2
 k-point     1 :       0.0000    0.0000    0.0000
  band No.  band energies     occupation
    177       0.2965      1.00000
    178       0.4486      1.00000
    179       2.3066      0.00000
    180       2.6820      0.00000
 k-point     2 :       0.5000    0.0000    0.0000
  band No.  band energies     occupation
    177       0.3209      1.00000
    178       0.6169      1.00000
    179       2.4699      0.00000
    180       3.0266      0.00000
 k-point     3 :       0.5000    0.5000    0.0000
  band No.  band energies     occupation
    177       0.3225      1.00000
    178       0.6109      1.00000
    179       2.4694      0.00000
    180       3.0248      0.00000
 k-point     4 :       0.0000    0.0000    0.5000
  band No.  band energies     occupation
    177       0.2964      1.00000
    178       0.4452      1.00000
    179       2.2943      0.00000
    180       2.6959      0.00000
```

Its gap is 2.2885 − 0.6169 = 1.672 eV, and its least direct gap among these few points 1.849 eV. The hybrid then took these settings and cycles.

```
ENCUT = 500
NBANDS = 200
ISPIN = 2
GGA = PE
LHFCALC = True
HFSCREEN = 0.20787
PRECFOCK = Fast
```

```
       N       E                     dE             d eps       ncg     rms          rms(c)
DAV:   1    -0.192858250739E+03   -0.19286E+03   -0.52066E+00  5128   0.158E+01    0.195E+01
DAV:   2    -0.192921517401E+03   -0.63267E-01   -0.57227E-01  6368   0.860E+00    0.230E+01
DAV:   3    -0.192928425819E+03   -0.69084E-02   -0.85281E-02  6048   0.357E+00    0.186E+01
DAV:   4    -0.192929535836E+03   -0.11100E-02   -0.23297E-02  5400   0.123E+00    0.147E+01
DAV:   5    -0.192929282986E+03    0.25285E-03   -0.54373E-03  2528   0.916E-01    0.112E+01
DAV:   6    -0.192929078324E+03    0.20466E-03   -0.44445E-03  2672   0.687E-01    0.848E+00
DAV:   7    -0.192929062050E+03    0.16274E-04   -0.35087E-03  2544   0.620E-01
   1 F= -.19292906E+03 E0= -.19292906E+03  d E =-.102841-115  mag=    12.0000
```

These are its levels at every point that was run.

```
 spin component 1
 k-point     1 :       0.0000    0.0000    0.0000
  band No.  band energies     occupation
    189      -0.3522      1.00000
    190       0.0424      1.00000
    191       2.5606      0.00000
    192       3.0068      0.00000
 k-point     2 :       0.5000    0.0000    0.0000
  band No.  band energies     occupation
    189       0.0072      1.00000
    190       0.1330      1.00000
    191       2.7419      0.00000
    192       3.3716      0.00000
 k-point     3 :       0.5000    0.5000    0.0000
  band No.  band energies     occupation
    189       0.0073      1.00000
    190       0.1203      1.00000
    191       2.7385      0.00000
    192       3.3693      0.00000
 k-point     4 :       0.0000    0.0000    0.5000
  band No.  band energies     occupation
    189      -0.2809      1.00000
    190       0.0407      1.00000
    191       2.5423      0.00000
    192       3.0317      0.00000
 spin component 2
 k-point     1 :       0.0000    0.0000    0.0000
  band No.  band energies     occupation
    177      -0.3436      1.00000
    178      -0.0830      1.00000
    179       2.5610      0.00000
    180       2.9709      0.00000
 k-point     2 :       0.5000    0.0000    0.0000
  band No.  band energies     occupation
    177      -0.2556      1.00000
    178       0.1145      1.00000
    179       2.7473      0.00000
    180       3.3480      0.00000
 k-point     3 :       0.5000    0.5000    0.0000
  band No.  band energies     occupation
    177      -0.2299      1.00000
    178       0.1054      1.00000
    179       2.7456      0.00000
    180       3.3452      0.00000
 k-point     4 :       0.0000    0.0000    0.5000
  band No.  band energies     occupation
    177      -0.3118      1.00000
    178      -0.0935      1.00000
    179       2.5463      0.00000
    180       2.9879      0.00000
```

The valence top lies at (0.5, 0, 0) in spin 1 and the conduction bottom at (0, 0, 0.5) in spin 1, so the gap is 2.5423 − 0.1330 = 2.409 eV. Among these points the least direct gap is 2.502 eV, at (0, 0, 0.5). At the same settings the hybrid thus changes the gap by +0.738 eV. Those settings, with no rVV10, a lower cutoff and fewer points, take the gap from r²SCAN+rVV10+U's 1.643 to 1.672 eV, which no error bar here covers. Against the gap of the spectrum's own bands, HSE06's lies 2.4093 − 1.6430 = 0.7663 eV higher. Moving all their empty levels up by that puts their least direct gap at 1.804 + 0.766 = 2.57 eV.

These are the gaps within each spin, from the levels of those two runs.

| Spin | r²SCAN+U (eV) | HSE06 (eV) | Change |
| --- | --- | --- | --- |
| 1 | 1.768 | 2.409 | +0.641 |
| 2 | 1.677 | 2.432 | +0.755 |

For an error bar both were run again on a 1×1×1 mesh. First r²SCAN+U, then HSE06:

```
 spin component 2
 k-point     2 :       0.5000    0.5000    0.0000
  band No.  band energies     occupation
    177       0.3460      1.00000
    178       0.6153      0.99984
    179       2.5301      0.00000
    180       3.0416      0.00000
 spin component 1
 k-point     3 :       0.0000    0.0000    0.5000
  band No.  band energies     occupation
    189       0.2219      1.00000
    190       0.4491      1.00000
    191       2.3413      0.00000
    192       2.7780      0.00000
```

```
 spin component 1
 k-point     2 :       0.5000    0.5000    0.0000
  band No.  band energies     occupation
    189       0.0623      1.00000
    190       0.1756      1.00000
    191       2.7744      0.00000
    192       3.3756      0.00000
 spin component 1
 k-point     3 :       0.0000    0.0000    0.5000
  band No.  band energies     occupation
    189      -0.3169      1.00000
    190       0.0177      1.00000
    191       2.6057      0.00000
    192       3.0946      0.00000
```

Here the gaps are 2.3413 − 0.6153 = 1.726 eV and 2.6057 − 0.1756 = 2.430 eV, so the hybrid's change is +0.704 eV. HSE06's gaps on the two meshes differ by |2.4093 − 2.4301| = 0.0208 eV.

Spin–orbit coupling was left out, since without a U no p, d or f shell of arsenic or a heavier element makes up 5% of either band edge.

#### Which transitions are allowed

A transition's oscillator strength along an axis is f = ΔE |r|² / (ħ²/2m), with r the dipole between its two states, read from VASP's file WAVEDER. It is added up over degenerate levels, for one spin. ħ²/2m is 3.810 eV Å². Here and below, physical constants are CODATA's. V1 is the highest filled band and C1 the lowest empty one. Here a transition counts as allowed if f reaches 0.05 along some axis, as forbidden if it stays under 0.001, and as weak in between. These are the lowest at the points of the further run, among those from at most the 11 highest filled bands to at most the 7 lowest empty ones, with r²SCAN+rVV10+U's own energies.

At (0, 0, 0.5):

| ΔE (eV) | Spin | From | To | r² along x, y, z (Å²) | f along x | f along y | f along z | Kind |
| --- | --- | --- | --- | --- | --- | --- | --- | --- |
| 1.804 | 2 | V1 (Co d 57%, Cl p 28% and Tl s 14%) | C1 (Tl s 58% and Cl p 34%) | 0.0115, 0.3379, 0.0026 | 0.0054 | 0.1600 | 0.0012 | allowed |
| 1.844 | 1 | V1 (Cl p 48%, Tl s 33% and Co d 16%) | C1 (Tl s 58% and Cl p 35%) | 0.0027, 0.3805, 0.0098 | 0.0013 | 0.1842 | 0.0047 | allowed |
| 1.957 | 2 | V2 (Co d 71% and Cl p 23%) | C1 (Tl s 58% and Cl p 34%) | 0.0067, 0.0005, 0.1948 | 0.0035 | 0.0003 | 0.1001 | allowed |
| 2.000 | 2 | V3 (Co d 79% and Cl p 18%) | C1 (Tl s 58% and Cl p 34%) | 0.0028, 0.0235, 0.0021 | 0.0015 | 0.0123 | 0.0011 | weak |
| 2.013 | 2 | V4 (Co d 81% and Cl p 18%) | C1 (Tl s 58% and Cl p 34%) | 0.0008, 0.0067, 0.0058 | 0.0004 | 0.0035 | 0.0031 | weak |
| 2.064 | 2 | V5 (Co d 82% and Cl p 17%) | C1 (Tl s 58% and Cl p 34%) | 0.0122, 0.0076, 0.0110 | 0.0066 | 0.0041 | 0.0060 | weak |
| 2.088 | 2 | V6 (Co d 83% and Cl p 16%) | C1 (Tl s 58% and Cl p 34%) | 0.0020, 0.0002, 0.0012 | 0.0011 | 0.0001 | 0.0006 | weak |
| 2.097 | 1 | V2 (Cl p 61% and Co d 31%) | C1 (Tl s 58% and Cl p 35%) | 0.0222, 0.0002, 0.1927 | 0.0122 | 0.0001 | 0.1061 | allowed |
| 2.152 | 1 | V3 (Cl p 58%, Tl s 23% and Co d 16%) | C1 (Tl s 58% and Cl p 35%) | 0.0001, 0.0039, 0.6368 | 0.0000 | 0.0022 | 0.3598 | allowed |
| 2.216 | 2 | V1 (Co d 57%, Cl p 28% and Tl s 14%) | C2 (Tl s 56% and Cl p 35%) | 0.0000, 0.0207, 0.0000 | 0.0000 | 0.0121 | 0.0000 | weak |
| 2.290 | 1 | V1 (Cl p 48%, Tl s 33% and Co d 16%) | C2 (Tl s 57% and Cl p 36%) | 0.0013, 0.0031, 0.0027 | 0.0008 | 0.0018 | 0.0016 | weak |
| 2.308 | 2 | V7 (Co d 65% and Cl p 30%) | C1 (Tl s 58% and Cl p 34%) | 0.0075, 0.0185, 0.0818 | 0.0046 | 0.0112 | 0.0496 | weak |

At (0.5, 0.5, 0):

| ΔE (eV) | Spin | From | To | r² along x, y, z (Å²) | f along x | f along y | f along z | Kind |
| --- | --- | --- | --- | --- | --- | --- | --- | --- |
| 1.825 | 2 | V1 (Co d 52%, Cl p 29% and Tl s 17%) | C1 (Tl s 56% and Cl p 37%) | 0.2149, 0.1018, 0.0719 | 0.1029 | 0.0488 | 0.0344 | allowed |
| 1.941 | 1 | V1 (Cl p 46%, Tl s 33% and Co d 18%) | C1 (Tl s 57% and Cl p 37%) | 0.0770, 0.1569, 0.1748 | 0.0392 | 0.0799 | 0.0891 | allowed |
| 2.058 | 1 | V2 (Cl p 48%, Tl s 33% and Co d 16%) | C1 (Tl s 57% and Cl p 37%) | 0.3438, 0.0587, 0.0253 | 0.1858 | 0.0317 | 0.0136 | allowed |
| 2.135 | 2 | V2 (Co d 79% and Cl p 19%) | C1 (Tl s 56% and Cl p 37%) | 0.0000, 0.0067, 0.0107 | 0.0000 | 0.0038 | 0.0060 | weak |
| 2.150 | 2 | V3 (Co d 70% and Cl p 21%) | C1 (Tl s 56% and Cl p 37%) | 0.1232, 0.0111, 0.0015 | 0.0695 | 0.0063 | 0.0008 | allowed |
| 2.216 | 2 | V4 (Co d 82% and Cl p 16%) | C1 (Tl s 56% and Cl p 37%) | 0.0057, 0.0071, 0.0016 | 0.0033 | 0.0041 | 0.0010 | weak |
| 2.257 | 2 | V5 (Co d 84% and Cl p 15%) | C1 (Tl s 56% and Cl p 37%) | 0.0002, 0.0063, 0.0101 | 0.0001 | 0.0037 | 0.0060 | weak |
| 2.299 | 2 | V6 (Co d 85% and Cl p 14%) | C1 (Tl s 56% and Cl p 37%) | 0.0236, 0.0003, 0.0020 | 0.0142 | 0.0002 | 0.0012 | weak |
| 2.357 | 2 | V1 (Co d 52%, Cl p 29% and Tl s 17%) | C2 (Tl s 52% and Cl p 36%) | 0.0000, 0.0002, 0.0003 | 0.0000 | 0.0001 | 0.0002 | forbidden |
| 2.456 | 1 | V3 (Cl p 62% and Co d 33%) | C1 (Tl s 57% and Cl p 37%) | 0.0300, 0.0064, 0.0019 | 0.0193 | 0.0041 | 0.0012 | weak |
| 2.486 | 2 | V7 (Cl p 40%, Co d 35% and Tl s 22%) | C1 (Tl s 56% and Cl p 37%) | 0.0885, 0.0925, 0.0329 | 0.0577 | 0.0603 | 0.0215 | allowed |
| 2.522 | 1 | V1 (Cl p 46%, Tl s 33% and Co d 18%) | C2 (Tl s 56% and Cl p 40%) | 0.0000, 0.0000, 0.0004 | 0.0000 | 0.0000 | 0.0002 | forbidden |

At Γ:

| ΔE (eV) | Spin | From | To | r² along x, y, z (Å²) | f along x | f along y | f along z | Kind |
| --- | --- | --- | --- | --- | --- | --- | --- | --- |
| 1.821 | 2 | V1 (Co d 57%, Cl p 28% and Tl s 14%) | C1 (Tl s 58% and Cl p 35%) | 0.0125, 0.4114, 0.0049 | 0.0060 | 0.1967 | 0.0024 | allowed |
| 1.862 | 1 | V1 (Cl p 49%, Tl s 33% and Co d 15%) | C1 (Tl s 58% and Cl p 35%) | 0.0020, 0.3696, 0.0142 | 0.0010 | 0.1806 | 0.0069 | allowed |
| 1.987 | 2 | V2 (Co d 74% and Cl p 21%) | C1 (Tl s 58% and Cl p 35%) | 0.0067, 0.0062, 0.0279 | 0.0035 | 0.0032 | 0.0145 | weak |
| 2.008 | 2 | V3 (Co d 80% and Cl p 19%) | C1 (Tl s 58% and Cl p 35%) | 0.0000, 0.0068, 0.0031 | 0.0000 | 0.0036 | 0.0016 | weak |
| 2.041 | 2 | V4 (Co d 80% and Cl p 18%) | C1 (Tl s 58% and Cl p 35%) | 0.0001, 0.0072, 0.0079 | 0.0000 | 0.0039 | 0.0043 | weak |
| 2.078 | 2 | V5 (Co d 83% and Cl p 16%) | C1 (Tl s 58% and Cl p 35%) | 0.0249, 0.0409, 0.0150 | 0.0136 | 0.0223 | 0.0082 | weak |
| 2.099 | 2 | V6 (Co d 83% and Cl p 16%) | C1 (Tl s 58% and Cl p 35%) | 0.0032, 0.0003, 0.0051 | 0.0017 | 0.0002 | 0.0028 | weak |
| 2.120 | 1 | V2 (Cl p 62% and Co d 34%) | C1 (Tl s 58% and Cl p 35%) | 0.0017, 0.0002, 0.0220 | 0.0010 | 0.0001 | 0.0122 | weak |
| 2.206 | 2 | V1 (Co d 57%, Cl p 28% and Tl s 14%) | C2 (Tl s 56% and Cl p 34%) | 0.0000, 0.0182, 0.0077 | 0.0000 | 0.0106 | 0.0045 | weak |
| 2.266 | 1 | V3 (Cl p 53%, Tl s 29% and Co d 14%) | C1 (Tl s 58% and Cl p 35%) | 0.0042, 0.0030, 0.3635 | 0.0025 | 0.0018 | 0.2162 | allowed |
| 2.267 | 1 | V1 (Cl p 49%, Tl s 33% and Co d 15%) | C2 (Tl s 57% and Cl p 36%) | 0.0010, 0.0879, 0.0014 | 0.0006 | 0.0523 | 0.0008 | allowed |
| 2.329 | 2 | V7 (Co d 64% and Cl p 25%) | C1 (Tl s 58% and Cl p 35%) | 0.0010, 0.0061, 0.2956 | 0.0006 | 0.0037 | 0.1807 | allowed |

The lowest transition, at (0, 0, 0.5), goes from Co d 57%, Cl p 28% and Tl s 14% to Tl s 58% and Cl p 34%. It is allowed, with f = 0.160 along y.

#### The spectrum

These are rows of VASP's imaginary part, every 0.1 eV and then every 0.5, on the 3×2×2 mesh, from just under the gap, before any shift.

```
  frequency dependent IMAGINARY DIELECTRIC FUNCTION (independent particle, no local field effects) density-density
     E(ev)      X         Y         Z
    1.600000    0.000797    0.003511    0.000730
    1.700000    0.034850    0.131511    0.033502
    1.800000    0.241188    0.880211    0.245991
    1.900000    0.337922    1.249434    0.379280
    2.000000    0.321824    0.426392    0.435633
    2.100000    0.503276    0.129658    0.854277
    2.200000    0.185851    0.114606    0.658651
    2.300000    0.058645    0.177672    0.455346
    2.400000    0.168259    0.358995    0.532106
    2.500000    0.261213    0.418902    0.566878
    2.600000    0.262690    0.381797    0.481910
    2.700000    0.241801    0.394435    0.329622
    2.800000    0.253655    0.495108    0.272199
    2.900000    0.284046    0.543897    0.336541
    3.000000    0.554542    0.410848    0.394520
    3.100000    1.017738    0.298112    0.396141
    3.200000    1.221261    0.341748    0.421312
    3.300000    1.006810    0.524467    0.551293
    3.400000    0.693331    0.678713    0.694414
    3.500000    0.535069    0.851207    0.665632
    3.600000    0.579595    1.023474    0.638516
    3.700000    0.742167    1.191578    0.778442
    3.800000    0.862756    1.036221    0.912133
    3.900000    0.708999    0.647635    0.892807
    4.000000    0.484998    0.447441    0.764171
    4.100000    0.472527    0.454148    0.630737
    4.200000    0.485213    0.494430    0.560997
    4.300000    0.473235    0.474306    0.579216
    4.400000    0.456648    0.578142    0.651999
    4.500000    0.513282    0.788900    0.636005
    4.600000    0.660874    0.771586    0.658369
    4.700000    1.124870    0.903086    0.710491
    4.800000    1.620198    1.377674    0.912190
    4.900000    1.787003    1.675049    1.072753
    5.000000    2.488756    1.652020    1.024644
    5.100000    2.999981    1.909797    1.038397
    5.200000    2.902625    3.001105    1.241103
    5.300000    2.600143    3.285002    1.669945
    5.400000    2.273064    2.384655    2.180890
    5.500000    1.991116    1.799046    2.693120
    5.600000    1.547986    1.309077    2.606501
    5.700000    1.274368    1.050136    2.328273
    5.800000    1.094924    1.053988    2.234272
    5.900000    1.144856    1.163253    2.278774
    6.000000    1.259348    1.213389    2.219047
    6.100000    1.371512    1.244434    2.002295
    6.200000    1.456683    1.375798    1.991206
    6.300000    1.398961    1.327944    1.840232
    6.400000    1.298024    1.161610    1.730431
    6.500000    1.387010    1.255112    1.766628
    6.600000    1.499595    1.388308    1.787968
    6.700000    1.449903    1.459861    1.847726
    6.800000    1.545350    1.683507    1.960371
    6.900000    1.597010    1.726244    1.906222
    7.000000    1.446623    1.754825    1.898202
    7.100000    1.542001    1.829026    1.948633
    7.200000    1.852118    2.038828    1.974182
    7.300000    2.124282    2.074783    2.117269
    7.400000    2.336795    2.089017    2.285603
    7.500000    2.293958    2.234504    2.163279
    7.600000    2.186383    2.293818    2.173820
    7.700000    2.035227    2.418073    2.253725
    7.800000    1.961906    2.625742    2.387989
    7.900000    2.082356    2.742601    2.524032
    8.000000    2.349737    2.798139    2.755000
    8.100000    2.470238    2.834599    2.843124
    8.200000    2.502176    2.844524    2.834662
    8.300000    2.540057    2.888908    2.876692
    8.400000    2.622568    2.928574    2.939658
    8.500000    2.637768    2.939433    2.966564
    8.600000    2.788667    2.860403    2.900637
    8.700000    2.965012    2.863625    2.859509
    8.800000    3.054915    2.869512    2.860227
    8.900000    3.068067    2.943998    2.853199
    9.000000    3.042784    3.073403    2.842194
    9.100000    3.005175    3.062029    2.818926
    9.200000    3.068668    3.163309    2.898917
    9.300000    3.121418    3.261590    2.917671
    9.400000    3.208745    3.285001    2.962187
    9.500000    3.423473    3.337991    3.033454
    9.600000    3.534815    3.343668    3.047474
    9.700000    3.583369    3.430048    2.976568
    9.800000    3.533987    3.372957    2.985854
    9.900000    3.520856    3.454580    2.956374
   10.000000    3.458319    3.455213    2.890122
   10.100000    3.303869    3.355388    2.872155
   10.200000    3.180266    3.268506    2.906384
   10.300000    3.072946    3.118061    3.012441
   10.400000    2.987728    3.059649    3.047771
   10.500000    2.978948    3.074583    3.008325
   10.600000    2.909637    3.003113    2.872295
   10.700000    2.864600    2.916267    2.856451
   10.800000    2.772902    2.819983    2.816612
   10.900000    2.671738    2.754492    2.698688
   11.000000    2.661321    2.730490    2.638314
   11.100000    2.665381    2.635059    2.685994
   11.200000    2.592589    2.511100    2.617257
   11.300000    2.473697    2.473964    2.567760
   11.400000    2.404777    2.433705    2.559967
   11.500000    2.420426    2.479157    2.578450
   11.600000    2.418486    2.504689    2.513914
   11.700000    2.373568    2.453188    2.478858
   11.800000    2.409089    2.419157    2.455888
   12.000000    2.481586    2.443626    2.546363
   12.500000    2.391950    2.376591    2.442608
   13.000000    2.242526    2.310150    2.472016
   13.500000    2.505382    2.581020    2.669832
   14.000000    2.334846    2.276618    2.426462
   14.500000    2.377591    2.224967    2.181702
   15.000000    2.269875    2.170426    2.024657
   15.500000    1.829332    1.874366    1.782952
   16.000000    1.536561    1.550049    1.482496
   16.500000    1.466794    1.499031    1.441066
   17.000000    1.330815    1.362829    1.333039
   17.500000    1.331464    1.345747    1.330517
   18.000000    1.344291    1.346518    1.396721
   18.500000    1.277935    1.292195    1.371647
   19.000000    1.144141    1.222018    1.253889
   19.500000    0.886318    0.946100    0.989012
   20.000000    0.769974    0.778392    0.803674
   20.500000    0.695576    0.702291    0.704285
   21.000000    0.605545    0.608947    0.616089
   21.500000    0.536338    0.522562    0.532876
   22.000000    0.480556    0.447251    0.457375
   22.500000    0.437522    0.418627    0.419244
   23.000000    0.403855    0.399465    0.384125
```

Every transition under 30 eV was moved up by the 0.766 eV that brings the gap to HSE06's, with its dipole kept, and ε₁ was found again. That takes the mean static permittivity from 3.38 to 3.16, with principal values from 3.12 to 3.21.

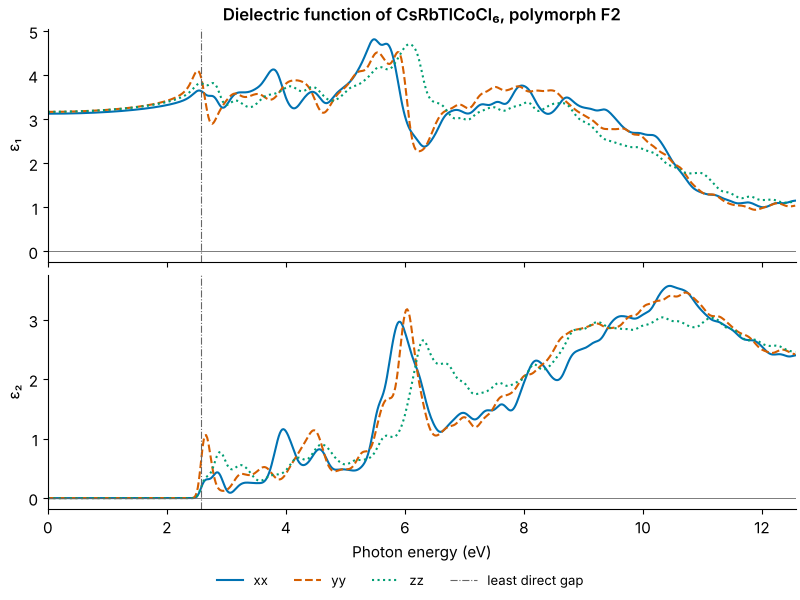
Ordering F2-20 (P1). The real (top) and imaginary (bottom) diagonal parts of the dielectric tensor from independent transitions in r²SCAN+rVV10+U, moved up by 0.77 eV to HSE06's gap, smoothed by 0.05 eV.

The table gives the tensor that results, in the axes above, each value as a mean over 0.02 eV. The complex index is n + ik = √ε, the absorption coefficient is α = 4πk/λ, and the reflectance face on is |(√ε − 1)/(√ε + 1)|². In the table n, k and α are those of the mean of the tensor's diagonal, and R is the mean over its three principal polarisations.

| Energy (eV) | ε₁ xx | ε₁ yy | ε₁ zz | ε₁ xy | ε₁ xz | ε₁ yz | ε₂ xx | ε₂ yy | ε₂ zz | ε₂ xy | ε₂ xz | ε₂ yz | n | k | α (1/µm) | R (%) |
| --- | --- | --- | --- | --- | --- | --- | --- | --- | --- | --- | --- | --- | --- | --- | --- | --- |
| 0.0 | 3.13 | 3.17 | 3.17 | -0.01 | 0.00 | 0.04 | 0.00 | 0.00 | 0.00 | 0.00 | 0.00 | 0.00 | 1.777 | 0.000 | 0.00 | 7.8 |
| 0.5 | 3.14 | 3.18 | 3.18 | -0.01 | 0.00 | 0.04 | 0.00 | 0.00 | 0.00 | 0.00 | 0.00 | 0.00 | 1.780 | 0.000 | 0.00 | 7.9 |
| 1.0 | 3.17 | 3.22 | 3.21 | -0.01 | 0.00 | 0.04 | 0.00 | 0.00 | 0.00 | 0.00 | 0.00 | 0.00 | 1.789 | 0.000 | 0.00 | 8.0 |
| 1.5 | 3.22 | 3.28 | 3.28 | -0.01 | 0.01 | 0.05 | 0.00 | 0.00 | 0.00 | 0.00 | 0.00 | 0.00 | 1.806 | 0.000 | 0.00 | 8.3 |
| 1.6 | 3.24 | 3.30 | 3.29 | -0.01 | 0.01 | 0.05 | 0.00 | 0.00 | 0.00 | 0.00 | 0.00 | 0.00 | 1.811 | 0.000 | 0.00 | 8.3 |
| 1.7 | 3.26 | 3.33 | 3.31 | -0.01 | 0.01 | 0.05 | 0.00 | 0.00 | 0.00 | 0.00 | 0.00 | 0.00 | 1.816 | 0.000 | 0.00 | 8.4 |
| 1.8 | 3.28 | 3.35 | 3.34 | -0.02 | 0.01 | 0.05 | 0.00 | 0.00 | 0.00 | 0.00 | 0.00 | 0.00 | 1.823 | 0.000 | 0.00 | 8.5 |
| 1.9 | 3.30 | 3.38 | 3.36 | -0.02 | 0.01 | 0.06 | 0.00 | 0.00 | 0.00 | 0.00 | 0.00 | 0.00 | 1.830 | 0.000 | 0.00 | 8.6 |
| 2.0 | 3.32 | 3.42 | 3.39 | -0.02 | 0.01 | 0.06 | 0.00 | 0.00 | 0.00 | 0.00 | 0.00 | 0.00 | 1.838 | 0.000 | 0.00 | 8.7 |
| 2.1 | 3.35 | 3.47 | 3.43 | -0.02 | 0.01 | 0.06 | 0.00 | 0.00 | 0.00 | 0.00 | 0.00 | 0.00 | 1.848 | 0.000 | 0.00 | 8.9 |
| 2.2 | 3.39 | 3.53 | 3.48 | -0.02 | 0.01 | 0.07 | 0.00 | 0.00 | 0.00 | 0.00 | 0.00 | 0.00 | 1.862 | 0.000 | 0.00 | 9.1 |
| 2.3 | 3.44 | 3.62 | 3.54 | -0.03 | 0.02 | 0.08 | 0.00 | 0.00 | 0.00 | 0.00 | 0.00 | 0.00 | 1.880 | 0.000 | 0.00 | 9.3 |
| 2.4 | 3.52 | 3.81 | 3.63 | -0.04 | 0.02 | 0.09 | 0.00 | 0.00 | 0.00 | 0.00 | 0.00 | 0.00 | 1.911 | 0.000 | 0.00 | 9.8 |
| 2.5 | 3.66 | 4.17 | 3.79 | -0.06 | 0.03 | 0.13 | 0.00 | 0.00 | 0.00 | 0.00 | 0.00 | 0.00 | 1.968 | 0.000 | 0.00 | 10.6 |
| 2.6 | 3.64 | 3.91 | 3.83 | -0.08 | 0.03 | 0.15 | 0.32 | 1.16 | 0.33 | -0.06 | 0.02 | 0.13 | 1.954 | 0.154 | 4.05 | 10.8 |
| 2.7 | 3.50 | 2.90 | 3.74 | -0.01 | 0.04 | -0.01 | 0.30 | 1.00 | 0.36 | -0.10 | 0.03 | 0.17 | 1.846 | 0.150 | 4.10 | 9.3 |
| 2.8 | 3.56 | 2.92 | 3.89 | 0.00 | 0.05 | -0.06 | 0.41 | 0.25 | 0.58 | -0.06 | 0.07 | 0.04 | 1.863 | 0.111 | 3.15 | 9.2 |
| 2.9 | 3.25 | 3.24 | 3.51 | 0.03 | -0.02 | -0.01 | 0.43 | 0.12 | 0.85 | -0.06 | 0.09 | -0.01 | 1.830 | 0.127 | 3.75 | 8.9 |
| 3.0 | 3.29 | 3.43 | 3.28 | 0.02 | -0.05 | 0.00 | 0.10 | 0.12 | 0.56 | -0.02 | 0.04 | -0.02 | 1.828 | 0.072 | 2.18 | 8.7 |
| 3.1 | 3.53 | 3.59 | 3.42 | -0.02 | -0.04 | 0.03 | 0.08 | 0.23 | 0.46 | -0.05 | 0.01 | -0.06 | 1.876 | 0.068 | 2.15 | 9.4 |
| 3.2 | 3.62 | 3.58 | 3.43 | 0.06 | 0.01 | 0.13 | 0.21 | 0.40 | 0.56 | -0.09 | 0.01 | -0.06 | 1.885 | 0.104 | 3.37 | 9.6 |
| 3.3 | 3.61 | 3.49 | 3.32 | 0.08 | 0.00 | 0.15 | 0.26 | 0.40 | 0.55 | -0.01 | 0.05 | 0.06 | 1.867 | 0.109 | 3.63 | 9.3 |
| 3.4 | 3.63 | 3.53 | 3.26 | 0.04 | -0.05 | 0.07 | 0.26 | 0.38 | 0.43 | 0.01 | 0.05 | 0.08 | 1.866 | 0.095 | 3.29 | 9.2 |
| 3.5 | 3.70 | 3.59 | 3.34 | 0.03 | -0.05 | 0.05 | 0.25 | 0.43 | 0.30 | -0.01 | 0.01 | 0.06 | 1.883 | 0.087 | 3.10 | 9.5 |
| 3.6 | 3.80 | 3.56 | 3.48 | 0.04 | -0.04 | 0.03 | 0.25 | 0.53 | 0.28 | 0.01 | 0.02 | 0.04 | 1.904 | 0.093 | 3.39 | 9.8 |
| 3.7 | 4.03 | 3.44 | 3.56 | 0.03 | -0.05 | 0.06 | 0.34 | 0.51 | 0.37 | 0.02 | 0.00 | 0.01 | 1.921 | 0.106 | 3.97 | 10.0 |
| 3.8 | 4.18 | 3.46 | 3.57 | 0.03 | -0.03 | 0.09 | 0.71 | 0.36 | 0.40 | 0.01 | -0.02 | 0.04 | 1.938 | 0.126 | 4.84 | 10.3 |
| 3.9 | 3.94 | 3.63 | 3.63 | 0.01 | -0.03 | 0.07 | 1.15 | 0.29 | 0.40 | 0.02 | 0.00 | 0.05 | 1.939 | 0.159 | 6.28 | 10.6 |
| 4.0 | 3.46 | 3.83 | 3.73 | 0.00 | -0.05 | 0.11 | 1.15 | 0.40 | 0.45 | -0.02 | -0.03 | 0.04 | 1.924 | 0.174 | 7.05 | 10.4 |
| 4.1 | 3.24 | 3.88 | 3.77 | 0.08 | 0.00 | 0.11 | 0.91 | 0.58 | 0.61 | -0.04 | -0.05 | 0.13 | 1.914 | 0.182 | 7.58 | 10.2 |
| 4.2 | 3.28 | 3.89 | 3.66 | 0.13 | 0.05 | 0.02 | 0.61 | 0.74 | 0.70 | 0.08 | -0.02 | 0.14 | 1.909 | 0.179 | 7.62 | 10.1 |
| 4.3 | 3.48 | 3.84 | 3.63 | 0.01 | 0.04 | 0.01 | 0.54 | 0.90 | 0.64 | 0.18 | 0.07 | 0.09 | 1.919 | 0.181 | 7.87 | 10.3 |
| 4.4 | 3.62 | 3.73 | 3.73 | -0.12 | -0.06 | 0.00 | 0.62 | 1.09 | 0.67 | 0.09 | 0.08 | 0.11 | 1.933 | 0.205 | 9.14 | 10.6 |
| 4.5 | 3.62 | 3.40 | 3.74 | -0.08 | -0.10 | -0.06 | 0.80 | 1.17 | 0.84 | -0.03 | 0.00 | 0.06 | 1.910 | 0.245 | 11.18 | 10.5 |
| 4.6 | 3.43 | 3.12 | 3.58 | 0.01 | -0.05 | -0.01 | 0.84 | 0.91 | 0.92 | -0.01 | -0.04 | -0.04 | 1.853 | 0.240 | 11.20 | 9.6 |
| 4.7 | 3.34 | 3.20 | 3.45 | -0.02 | -0.03 | 0.07 | 0.62 | 0.55 | 0.86 | 0.05 | -0.03 | -0.03 | 1.834 | 0.185 | 8.79 | 9.0 |
| 4.8 | 3.51 | 3.45 | 3.41 | -0.08 | -0.04 | 0.13 | 0.47 | 0.44 | 0.71 | 0.02 | -0.02 | 0.03 | 1.865 | 0.144 | 7.02 | 9.3 |
| 4.9 | 3.66 | 3.62 | 3.49 | -0.07 | -0.04 | 0.09 | 0.49 | 0.48 | 0.61 | -0.04 | -0.06 | 0.11 | 1.900 | 0.138 | 6.85 | 9.8 |
| 5.0 | 3.75 | 3.72 | 3.62 | -0.03 | 0.01 | 0.02 | 0.48 | 0.49 | 0.55 | -0.06 | -0.06 | 0.10 | 1.927 | 0.132 | 6.67 | 10.2 |
| 5.1 | 3.88 | 3.90 | 3.74 | 0.01 | 0.03 | 0.01 | 0.47 | 0.49 | 0.61 | -0.04 | -0.04 | 0.05 | 1.964 | 0.133 | 6.87 | 10.8 |
| 5.2 | 4.08 | 4.10 | 3.77 | 0.03 | 0.04 | 0.04 | 0.46 | 0.65 | 0.65 | 0.00 | -0.02 | 0.02 | 2.001 | 0.147 | 7.74 | 11.3 |
| 5.3 | 4.34 | 4.08 | 3.86 | -0.02 | 0.03 | 0.10 | 0.55 | 0.81 | 0.64 | 0.01 | 0.00 | 0.01 | 2.030 | 0.164 | 8.79 | 11.8 |
| 5.4 | 4.69 | 4.23 | 3.98 | 0.01 | 0.04 | 0.15 | 0.75 | 0.77 | 0.66 | -0.04 | 0.00 | 0.05 | 2.080 | 0.175 | 9.59 | 12.6 |
| 5.5 | 4.88 | 4.54 | 4.15 | 0.09 | 0.04 | 0.18 | 1.35 | 1.05 | 0.76 | 0.05 | 0.09 | 0.14 | 2.141 | 0.246 | 13.72 | 13.7 |
| 5.6 | 4.63 | 4.49 | 4.20 | -0.07 | -0.10 | 0.08 | 1.66 | 1.51 | 0.99 | 0.11 | 0.08 | 0.25 | 2.132 | 0.325 | 18.44 | 14.0 |
| 5.7 | 4.78 | 4.25 | 4.12 | -0.06 | -0.08 | -0.02 | 2.00 | 1.70 | 1.07 | -0.02 | -0.06 | 0.14 | 2.127 | 0.374 | 21.63 | 14.2 |
| 5.8 | 4.48 | 4.30 | 4.19 | 0.02 | 0.02 | 0.09 | 2.67 | 1.64 | 1.01 | 0.03 | -0.05 | 0.07 | 2.120 | 0.418 | 24.57 | 14.6 |
| 5.9 | 3.73 | 4.67 | 4.43 | -0.03 | 0.03 | 0.21 | 3.06 | 2.24 | 1.09 | 0.09 | -0.01 | 0.19 | 2.127 | 0.501 | 29.93 | 15.6 |
| 6.0 | 3.04 | 3.94 | 4.66 | -0.15 | 0.05 | 0.16 | 2.81 | 3.27 | 1.37 | 0.16 | 0.02 | 0.44 | 2.060 | 0.602 | 36.64 | 15.9 |
| 6.1 | 2.70 | 2.59 | 4.72 | -0.32 | 0.01 | -0.15 | 2.44 | 3.03 | 1.84 | -0.14 | 0.11 | 0.52 | 1.933 | 0.631 | 39.00 | 14.9 |
| 6.2 | 2.56 | 2.25 | 4.58 | 0.01 | -0.09 | -0.37 | 2.20 | 2.13 | 2.34 | -0.22 | 0.09 | 0.37 | 1.867 | 0.595 | 37.38 | 13.3 |
| 6.3 | 2.35 | 2.28 | 3.97 | 0.00 | -0.14 | -0.48 | 1.86 | 1.63 | 2.75 | -0.08 | 0.02 | 0.09 | 1.791 | 0.581 | 37.11 | 11.8 |
| 6.4 | 2.43 | 2.50 | 3.47 | 0.01 | -0.11 | -0.28 | 1.44 | 1.19 | 2.48 | -0.10 | -0.08 | -0.13 | 1.744 | 0.489 | 31.70 | 10.1 |
| 6.5 | 2.63 | 2.86 | 3.38 | 0.03 | -0.03 | -0.10 | 1.21 | 1.03 | 2.29 | -0.06 | -0.06 | -0.10 | 1.771 | 0.426 | 28.06 | 9.9 |
| 6.6 | 2.92 | 3.12 | 3.37 | 0.01 | -0.03 | -0.03 | 1.08 | 1.09 | 2.25 | -0.05 | -0.06 | -0.03 | 1.816 | 0.405 | 27.11 | 10.3 |
| 6.7 | 3.13 | 3.21 | 3.21 | 0.01 | 0.01 | -0.01 | 1.20 | 1.20 | 2.28 | -0.07 | -0.02 | 0.08 | 1.834 | 0.425 | 28.85 | 10.8 |
| 6.8 | 3.20 | 3.25 | 3.02 | 0.04 | -0.04 | -0.12 | 1.30 | 1.21 | 2.16 | -0.07 | 0.01 | 0.15 | 1.827 | 0.426 | 29.37 | 10.8 |
| 6.9 | 3.22 | 3.35 | 3.04 | 0.06 | -0.07 | -0.23 | 1.41 | 1.29 | 1.97 | -0.06 | -0.03 | 0.06 | 1.839 | 0.422 | 29.54 | 10.8 |
| 7.0 | 3.15 | 3.29 | 3.00 | 0.07 | -0.04 | -0.20 | 1.45 | 1.40 | 1.97 | -0.01 | -0.06 | -0.06 | 1.828 | 0.439 | 31.16 | 10.8 |
| 7.1 | 3.12 | 3.23 | 2.99 | 0.03 | -0.02 | -0.11 | 1.36 | 1.26 | 1.78 | 0.01 | -0.03 | -0.09 | 1.810 | 0.404 | 29.09 | 10.2 |
| 7.2 | 3.27 | 3.44 | 3.14 | 0.01 | -0.05 | -0.06 | 1.31 | 1.17 | 1.75 | -0.01 | -0.02 | -0.07 | 1.852 | 0.380 | 27.70 | 10.6 |
| 7.3 | 3.36 | 3.61 | 3.19 | 0.00 | -0.08 | -0.05 | 1.44 | 1.32 | 1.77 | -0.03 | -0.04 | -0.04 | 1.883 | 0.400 | 29.62 | 11.2 |
| 7.4 | 3.31 | 3.64 | 3.26 | 0.04 | -0.09 | -0.05 | 1.49 | 1.40 | 1.80 | -0.06 | -0.10 | -0.04 | 1.890 | 0.414 | 31.04 | 11.3 |
| 7.5 | 3.38 | 3.76 | 3.29 | 0.08 | -0.05 | -0.02 | 1.46 | 1.53 | 1.89 | -0.01 | -0.14 | -0.02 | 1.913 | 0.426 | 32.36 | 11.8 |
| 7.6 | 3.40 | 3.69 | 3.20 | 0.06 | -0.02 | -0.06 | 1.60 | 1.72 | 1.97 | 0.04 | -0.15 | 0.03 | 1.908 | 0.462 | 35.55 | 12.0 |
| 7.7 | 3.32 | 3.65 | 3.20 | 0.02 | 0.03 | -0.09 | 1.53 | 1.72 | 1.88 | 0.04 | -0.19 | -0.02 | 1.896 | 0.451 | 35.23 | 11.8 |
| 7.8 | 3.52 | 3.70 | 3.28 | 0.02 | 0.14 | -0.07 | 1.44 | 1.77 | 1.90 | 0.04 | -0.16 | -0.06 | 1.922 | 0.443 | 35.06 | 12.0 |
| 7.9 | 3.76 | 3.77 | 3.31 | 0.00 | 0.15 | 0.00 | 1.65 | 1.90 | 1.97 | 0.09 | -0.06 | -0.04 | 1.958 | 0.470 | 37.60 | 12.7 |
| 8.0 | 3.77 | 3.69 | 3.36 | -0.12 | 0.12 | -0.05 | 1.94 | 2.08 | 2.00 | 0.06 | -0.04 | 0.06 | 1.966 | 0.510 | 41.38 | 13.2 |
| 8.1 | 3.67 | 3.61 | 3.40 | -0.10 | 0.14 | -0.16 | 2.21 | 2.07 | 2.20 | -0.09 | 0.00 | -0.02 | 1.966 | 0.549 | 45.10 | 13.6 |
| 8.2 | 3.39 | 3.67 | 3.19 | -0.02 | 0.08 | -0.10 | 2.34 | 2.14 | 2.27 | -0.09 | 0.04 | -0.14 | 1.938 | 0.581 | 48.31 | 13.6 |
| 8.3 | 3.20 | 3.64 | 3.20 | 0.00 | 0.06 | -0.01 | 2.27 | 2.24 | 2.14 | -0.09 | 0.01 | -0.13 | 1.918 | 0.578 | 48.62 | 13.3 |
| 8.4 | 3.10 | 3.66 | 3.30 | 0.05 | 0.08 | -0.01 | 2.13 | 2.32 | 2.19 | -0.08 | 0.01 | -0.10 | 1.920 | 0.577 | 49.14 | 13.3 |
| 8.5 | 3.18 | 3.67 | 3.37 | 0.07 | 0.07 | 0.03 | 2.00 | 2.48 | 2.30 | -0.06 | 0.03 | -0.13 | 1.935 | 0.584 | 50.28 | 13.5 |
| 8.6 | 3.35 | 3.56 | 3.36 | 0.10 | 0.04 | 0.11 | 1.97 | 2.68 | 2.43 | -0.03 | 0.03 | -0.07 | 1.947 | 0.607 | 52.89 | 14.0 |
| 8.7 | 3.53 | 3.41 | 3.38 | 0.09 | 0.04 | 0.06 | 2.17 | 2.75 | 2.59 | 0.04 | 0.01 | 0.02 | 1.961 | 0.638 | 56.29 | 14.5 |
| 8.8 | 3.45 | 3.30 | 3.23 | 0.02 | 0.07 | 0.00 | 2.42 | 2.82 | 2.81 | 0.06 | 0.01 | 0.00 | 1.949 | 0.688 | 61.39 | 15.0 |
| 8.9 | 3.32 | 3.18 | 3.04 | -0.01 | 0.09 | 0.00 | 2.48 | 2.84 | 2.85 | -0.01 | 0.08 | -0.04 | 1.919 | 0.709 | 64.00 | 15.0 |
| 9.0 | 3.26 | 3.10 | 2.95 | 0.04 | 0.03 | 0.02 | 2.51 | 2.86 | 2.83 | -0.03 | 0.08 | -0.07 | 1.903 | 0.719 | 65.58 | 14.9 |
| 9.1 | 3.25 | 3.03 | 2.89 | 0.07 | 0.02 | 0.06 | 2.57 | 2.89 | 2.90 | 0.02 | 0.10 | -0.06 | 1.897 | 0.734 | 67.74 | 15.1 |
| 9.2 | 3.19 | 2.93 | 2.76 | 0.01 | -0.04 | 0.07 | 2.64 | 2.95 | 2.96 | 0.04 | 0.09 | -0.07 | 1.881 | 0.757 | 70.62 | 15.3 |
| 9.3 | 3.22 | 2.80 | 2.60 | 0.01 | -0.05 | 0.13 | 2.66 | 2.92 | 2.96 | 0.01 | 0.04 | -0.06 | 1.860 | 0.766 | 72.17 | 15.2 |
| 9.4 | 3.22 | 2.78 | 2.52 | 0.02 | -0.04 | 0.15 | 2.86 | 2.85 | 2.87 | -0.01 | 0.04 | 0.01 | 1.854 | 0.772 | 73.53 | 15.2 |
| 9.5 | 3.08 | 2.78 | 2.49 | 0.04 | -0.06 | 0.13 | 3.00 | 2.87 | 2.86 | 0.01 | 0.02 | 0.05 | 1.845 | 0.788 | 75.92 | 15.4 |
| 9.6 | 2.92 | 2.78 | 2.44 | 0.04 | -0.07 | 0.11 | 3.07 | 2.88 | 2.85 | 0.02 | -0.02 | 0.09 | 1.831 | 0.801 | 77.93 | 15.4 |
| 9.7 | 2.78 | 2.80 | 2.41 | 0.04 | -0.02 | 0.06 | 3.06 | 2.99 | 2.85 | 0.03 | -0.05 | 0.10 | 1.824 | 0.814 | 80.02 | 15.5 |
| 9.8 | 2.69 | 2.68 | 2.36 | 0.03 | 0.01 | 0.05 | 3.03 | 3.08 | 2.83 | 0.04 | -0.03 | 0.07 | 1.805 | 0.826 | 82.02 | 15.6 |
| 9.9 | 2.70 | 2.65 | 2.38 | 0.02 | 0.02 | 0.09 | 3.01 | 3.07 | 2.85 | 0.04 | 0.01 | 0.08 | 1.805 | 0.825 | 82.74 | 15.5 |
| 10.0 | 2.67 | 2.61 | 2.32 | 0.03 | -0.02 | 0.05 | 3.10 | 3.23 | 2.91 | 0.05 | 0.01 | 0.14 | 1.806 | 0.852 | 86.40 | 16.0 |
| 10.1 | 2.64 | 2.45 | 2.28 | 0.02 | -0.02 | 0.02 | 3.13 | 3.26 | 2.92 | 0.07 | -0.02 | 0.11 | 1.791 | 0.867 | 88.76 | 16.1 |
| 10.2 | 2.65 | 2.38 | 2.23 | -0.02 | 0.00 | 0.03 | 3.28 | 3.32 | 2.98 | 0.08 | -0.03 | 0.14 | 1.792 | 0.890 | 92.05 | 16.5 |
| 10.3 | 2.49 | 2.24 | 2.13 | -0.04 | 0.02 | -0.02 | 3.47 | 3.32 | 3.05 | 0.05 | -0.01 | 0.14 | 1.773 | 0.925 | 96.54 | 17.0 |
| 10.4 | 2.28 | 2.19 | 1.98 | -0.04 | 0.00 | -0.01 | 3.57 | 3.38 | 3.03 | 0.06 | 0.02 | 0.15 | 1.748 | 0.952 | 100.31 | 17.3 |
| 10.5 | 2.03 | 2.01 | 1.93 | -0.07 | -0.03 | -0.08 | 3.57 | 3.41 | 2.97 | 0.03 | 0.00 | 0.16 | 1.711 | 0.969 | 103.10 | 17.4 |
| 10.6 | 1.87 | 1.94 | 1.87 | -0.05 | -0.02 | -0.10 | 3.53 | 3.38 | 2.99 | 0.01 | -0.05 | 0.10 | 1.688 | 0.977 | 104.99 | 17.4 |
| 10.7 | 1.69 | 1.80 | 1.78 | -0.05 | 0.04 | -0.08 | 3.50 | 3.48 | 2.93 | 0.04 | -0.02 | 0.08 | 1.658 | 0.996 | 108.04 | 17.7 |
| 10.8 | 1.49 | 1.57 | 1.77 | -0.09 | 0.02 | -0.09 | 3.41 | 3.42 | 2.88 | 0.02 | 0.05 | 0.09 | 1.617 | 1.002 | 109.63 | 17.6 |
| 10.9 | 1.38 | 1.45 | 1.78 | -0.08 | -0.07 | -0.11 | 3.26 | 3.33 | 2.87 | -0.03 | 0.03 | 0.06 | 1.588 | 0.992 | 109.58 | 17.4 |
| 11.0 | 1.33 | 1.32 | 1.79 | -0.05 | -0.08 | -0.09 | 3.14 | 3.23 | 2.95 | -0.04 | -0.06 | 0.04 | 1.569 | 0.990 | 110.37 | 17.3 |
| 11.1 | 1.29 | 1.29 | 1.67 | -0.06 | -0.01 | -0.07 | 3.04 | 3.08 | 3.03 | -0.04 | -0.10 | 0.03 | 1.546 | 0.987 | 111.07 | 17.1 |
| 11.2 | 1.29 | 1.30 | 1.53 | -0.04 | 0.03 | -0.05 | 2.98 | 3.06 | 3.04 | -0.06 | -0.08 | 0.06 | 1.533 | 0.987 | 112.00 | 17.0 |
| 11.3 | 1.23 | 1.21 | 1.38 | -0.03 | 0.06 | -0.11 | 2.96 | 3.06 | 2.96 | -0.04 | -0.08 | 0.07 | 1.504 | 0.996 | 114.07 | 17.2 |
| 11.4 | 1.18 | 1.11 | 1.35 | -0.05 | 0.10 | -0.10 | 2.89 | 2.97 | 2.86 | -0.08 | -0.03 | 0.00 | 1.477 | 0.983 | 113.61 | 16.9 |
| 11.5 | 1.13 | 1.06 | 1.31 | -0.01 | 0.08 | -0.05 | 2.84 | 2.88 | 2.85 | -0.12 | 0.02 | 0.04 | 1.458 | 0.980 | 114.21 | 16.7 |
| 11.6 | 1.08 | 1.04 | 1.22 | 0.08 | 0.05 | -0.11 | 2.74 | 2.79 | 2.78 | -0.11 | 0.02 | 0.07 | 1.432 | 0.967 | 113.74 | 16.4 |
| 11.7 | 1.11 | 1.04 | 1.21 | 0.09 | 0.06 | -0.13 | 2.66 | 2.75 | 2.67 | 0.00 | 0.03 | -0.01 | 1.420 | 0.949 | 112.48 | 16.0 |
| 11.8 | 1.12 | 0.97 | 1.27 | 0.01 | 0.01 | -0.07 | 2.66 | 2.71 | 2.65 | 0.02 | 0.06 | -0.01 | 1.417 | 0.943 | 112.78 | 15.8 |
| 11.9 | 1.05 | 0.93 | 1.20 | -0.01 | -0.01 | -0.09 | 2.64 | 2.59 | 2.68 | -0.03 | -0.01 | 0.04 | 1.397 | 0.944 | 113.82 | 15.8 |
| 12.0 | 1.00 | 0.99 | 1.16 | 0.02 | 0.05 | -0.13 | 2.56 | 2.49 | 2.60 | -0.03 | -0.01 | 0.00 | 1.379 | 0.924 | 112.34 | 15.3 |
| 12.1 | 1.02 | 1.02 | 1.18 | 0.00 | 0.05 | -0.09 | 2.44 | 2.46 | 2.56 | -0.03 | 0.05 | -0.02 | 1.375 | 0.904 | 110.90 | 14.9 |
| 12.2 | 1.09 | 1.09 | 1.18 | 0.01 | 0.01 | -0.10 | 2.41 | 2.43 | 2.57 | -0.07 | 0.05 | -0.01 | 1.385 | 0.892 | 110.30 | 14.6 |
| 12.3 | 1.10 | 1.10 | 1.12 | 0.08 | 0.00 | -0.10 | 2.43 | 2.50 | 2.57 | -0.07 | 0.03 | -0.04 | 1.386 | 0.901 | 112.34 | 14.8 |
| 12.4 | 1.09 | 1.03 | 1.10 | 0.10 | 0.00 | -0.06 | 2.39 | 2.50 | 2.50 | 0.01 | 0.04 | -0.03 | 1.371 | 0.898 | 112.80 | 14.7 |
| 12.5 | 1.15 | 1.02 | 1.12 | 0.04 | -0.03 | -0.08 | 2.38 | 2.43 | 2.47 | 0.03 | 0.03 | -0.01 | 1.371 | 0.885 | 112.17 | 14.4 |
| 13.0 | 0.97 | 0.97 | 0.97 | 0.00 | -0.01 | -0.11 | 2.47 | 2.46 | 2.49 | -0.03 | 0.01 | -0.06 | 1.347 | 0.919 | 121.06 | 15.2 |
| 13.5 | 0.89 | 0.88 | 0.98 | 0.04 | 0.05 | -0.13 | 2.30 | 2.29 | 2.33 | 0.03 | -0.04 | -0.06 | 1.303 | 0.884 | 120.99 | 14.4 |
| 14.0 | 0.98 | 0.91 | 0.91 | 0.00 | 0.00 | -0.03 | 2.41 | 2.44 | 2.54 | 0.01 | 0.12 | -0.17 | 1.335 | 0.922 | 130.79 | 15.2 |
| 14.5 | 0.67 | 0.45 | 0.43 | 0.00 | -0.04 | 0.10 | 2.39 | 2.50 | 2.59 | 0.06 | 0.00 | -0.02 | 1.238 | 1.007 | 148.01 | 17.8 |
| 15.0 | 0.51 | 0.36 | 0.19 | 0.01 | -0.01 | 0.10 | 2.28 | 2.11 | 2.19 | -0.01 | -0.03 | -0.02 | 1.136 | 0.966 | 146.84 | 17.4 |
| 15.5 | 0.29 | 0.30 | 0.15 | -0.05 | -0.01 | 0.02 | 2.42 | 2.19 | 2.09 | 0.02 | -0.03 | 0.05 | 1.117 | 1.000 | 157.06 | 18.5 |
| 16.0 | -0.07 | 0.01 | 0.01 | -0.01 | 0.03 | 0.06 | 2.27 | 2.04 | 1.99 | -0.03 | 0.02 | 0.07 | 1.021 | 1.028 | 166.76 | 20.6 |
| 16.5 | -0.17 | -0.10 | -0.11 | 0.01 | 0.01 | -0.02 | 1.71 | 1.70 | 1.58 | -0.02 | 0.01 | 0.04 | 0.878 | 0.949 | 158.67 | 20.7 |
| 17.0 | -0.02 | 0.06 | 0.06 | 0.01 | -0.01 | -0.09 | 1.61 | 1.57 | 1.51 | -0.03 | 0.02 | -0.01 | 0.894 | 0.876 | 150.98 | 17.9 |
| 17.5 | 0.00 | 0.04 | 0.10 | 0.02 | -0.04 | -0.03 | 1.45 | 1.41 | 1.40 | 0.00 | 0.00 | -0.02 | 0.857 | 0.829 | 147.08 | 17.2 |
| 18.0 | 0.07 | 0.09 | 0.14 | 0.03 | -0.01 | 0.00 | 1.37 | 1.34 | 1.35 | 0.05 | -0.04 | -0.02 | 0.854 | 0.794 | 144.82 | 16.1 |
| 18.5 | 0.07 | 0.10 | 0.15 | 0.00 | -0.01 | 0.03 | 1.32 | 1.31 | 1.30 | 0.02 | -0.03 | -0.01 | 0.843 | 0.776 | 145.46 | 15.7 |
| 19.0 | -0.01 | 0.02 | 0.08 | -0.04 | -0.02 | 0.00 | 1.36 | 1.34 | 1.37 | 0.03 | -0.02 | -0.03 | 0.833 | 0.814 | 156.72 | 17.2 |
| 19.5 | -0.13 | -0.11 | -0.09 | 0.00 | 0.06 | 0.03 | 1.25 | 1.26 | 1.30 | 0.00 | -0.01 | 0.00 | 0.763 | 0.833 | 164.54 | 19.7 |
| 20.0 | -0.26 | -0.28 | -0.27 | 0.00 | -0.01 | -0.02 | 1.01 | 1.04 | 1.07 | -0.02 | 0.04 | 0.02 | 0.634 | 0.820 | 166.18 | 24.1 |
| 20.5 | -0.16 | -0.20 | -0.22 | -0.01 | -0.01 | -0.03 | 0.85 | 0.88 | 0.90 | -0.01 | 0.01 | -0.02 | 0.593 | 0.737 | 153.22 | 23.0 |
| 21.0 | -0.11 | -0.13 | -0.15 | 0.02 | -0.02 | -0.02 | 0.72 | 0.74 | 0.75 | 0.01 | -0.01 | -0.01 | 0.554 | 0.663 | 141.19 | 22.4 |
| 21.5 | -0.09 | -0.10 | -0.10 | -0.02 | 0.00 | 0.01 | 0.66 | 0.65 | 0.65 | 0.01 | -0.01 | -0.02 | 0.532 | 0.616 | 134.29 | 22.0 |
| 22.0 | -0.03 | -0.05 | -0.06 | -0.01 | 0.00 | 0.01 | 0.58 | 0.58 | 0.59 | -0.01 | -0.01 | -0.01 | 0.520 | 0.562 | 125.40 | 20.8 |
| 22.5 | 0.03 | 0.00 | -0.01 | 0.00 | 0.00 | 0.01 | 0.51 | 0.50 | 0.49 | 0.00 | 0.00 | -0.01 | 0.503 | 0.498 | 113.48 | 19.7 |
| 23.0 | 0.07 | 0.08 | 0.06 | 0.00 | 0.02 | 0.01 | 0.46 | 0.43 | 0.44 | 0.01 | -0.01 | 0.00 | 0.512 | 0.437 | 101.78 | 17.3 |
| 23.5 | 0.10 | 0.12 | 0.09 | 0.00 | 0.00 | 0.01 | 0.41 | 0.40 | 0.40 | 0.00 | 0.01 | 0.00 | 0.510 | 0.398 | 94.88 | 16.3 |

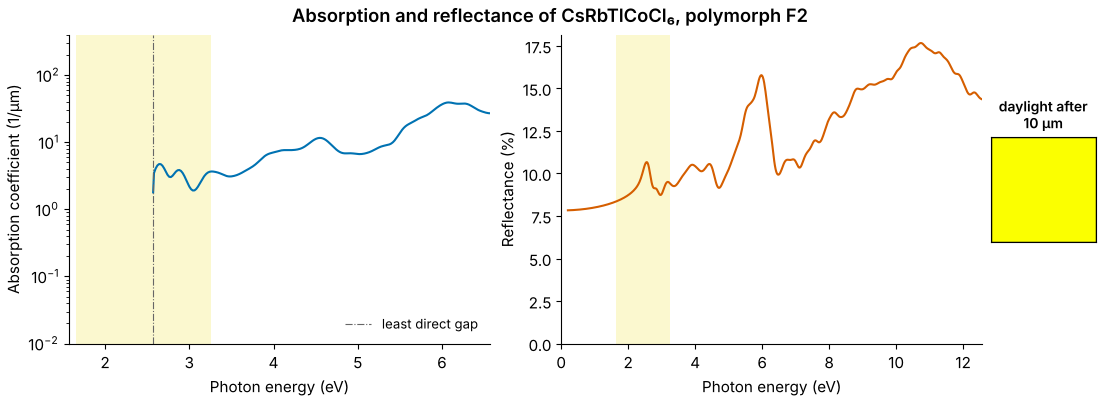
Ordering F2-20 (P1). The absorption coefficient of the mean permittivity (left), and the reflectance face on as a mean over polarisations, smoothed by 0.05 eV (middle), moved up by 0.77 eV to HSE06's gap. Yellow marks the visible range. The square is the colour of daylight after 10 µm of the crystal, with no loss to reflection.

Daylight that has passed 10 µm of the crystal has the CIELAB coordinates L* 99, a* -27, b* 100, which is yellow. With no shift it has L* 1, a* 7, b* 1, which is black. Daylight and the eye are the CIE's standards, D65 and the observer of 1931.

These are the most prominent peaks of the mean ε₂ between bands below 13 eV, after smoothing by 0.1 eV. The shares are those of the transitions within 0.25 eV of each, by the shells on which they start and end.

| Energy (eV) | ε₂ | Largest shares |
| --- | --- | --- |
| 2.72 | 0.48 | Cl p → Tl s 22%, Co d → Tl s 21% and Cl p → Cl p 14% |
| 4.52 | 0.86 | Cl p → Tl s 32%, Cl p → Cl p 21% and Co d → Co d 16% |
| 6.06 | 2.37 | Cl p → Tl s 20%, Cl p → Cl p 15% and Cl p → Co d 14% |
| 10.48 | 3.31 | Cl p → Cs d 21%, Cl p → Rb d 11% and Cl p → Cl p 10% |

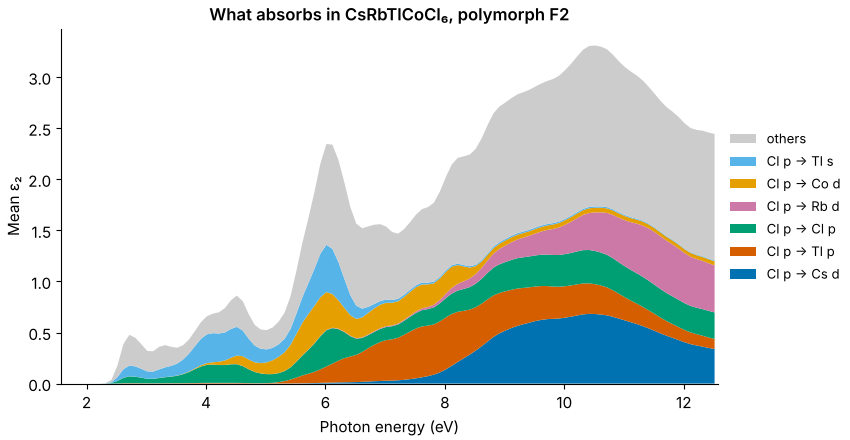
Ordering F2-20 (P1). The mean ε₂, moved up by 0.77 eV to HSE06's gap, smoothed by 0.1 eV and split by the shells on which its transitions start and end. The shares are those at the coarser mesh's points, by the states' weights in the atoms' spheres.

#### Energy loss and films

A fast electron loses energy in proportion to −Im(1/ε), which peaks at a plasmon, where ε₁ passes through zero. A peak at which ε₁ stays far from zero comes from transitions between bands, and the main plasmon can lie above the range shown. Local fields, which are left out, move such peaks, and transitions above 30 eV count here only by their static part. The curve is highest near the end of its range, and isn't reliable there, since local fields can damp such a rise strongly and the calculated bands are running out.

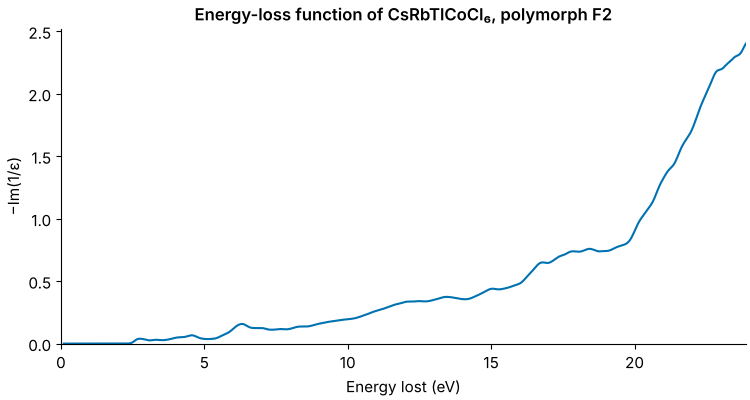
Ordering F2-20 (P1). The loss function of the mean permittivity, as fast electrons would see it at small angles, moved up by 0.77 eV to HSE06's gap, smoothed by 0.1 eV.

A free-standing film of thickness d passes the share |(1 − r²) e^(iδ) / (1 − r² e^(2iδ))|² of the light, with r = (√ε − 1)/(√ε + 1) and δ = 2π √ε d/λ. The table gives it in %, for the mean permittivity.

| Wavelength (nm) | 50 nm | 200 nm | 1000 nm |
| --- | --- | --- | --- |
| 193 | 19.7 | 0.2 | 0.0 |
| 248 | 60.8 | 22.1 | 0.1 |
| 355 | 60.7 | 47.2 | 3.7 |
| 405 | 64.3 | 60.7 | 12.3 |
| 486 | 66.8 | 68.5 | 91.1 |
| 589 | 77.1 | 81.9 | 79.9 |
| 656 | 80.5 | 95.1 | 72.0 |
| 1064 | 91.1 | 78.2 | 75.6 |
| 1550 | 95.5 | 73.1 | 80.2 |
| 2500 | 98.2 | 81.6 | 74.1 |

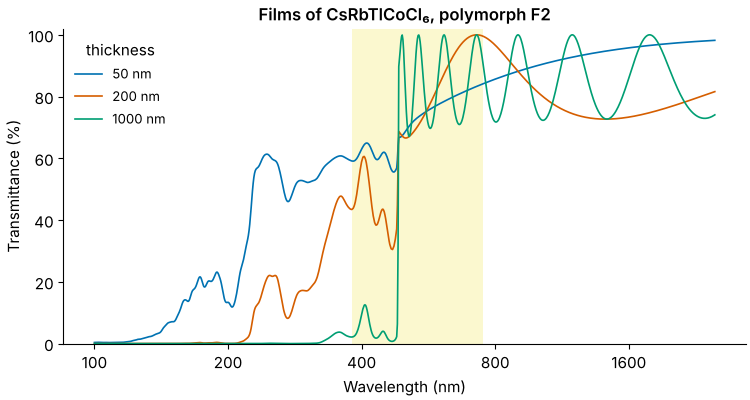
Ordering F2-20 (P1). The transmittance of free-standing films of fine grains, with their interference fringes, moved up by 0.77 eV to HSE06's gap. Yellow marks the visible range.

#### Refractive index

Under the gap the principal indices are the roots of the tensor's eigenvalues, and the birefringence is the greatest less the least. The lattice's part, which lowers the index in the infrared, is left out.

| Wavelength (nm) | Least | Middle | Greatest | Mean | Birefringence |
| --- | --- | --- | --- | --- | --- |
| 589 | 1.829 | 1.843 | 1.876 | 1.849 | 0.047 |
| 656 | 1.812 | 1.823 | 1.851 | 1.829 | 0.039 |
| 1064 | 1.782 | 1.788 | 1.811 | 1.793 | 0.029 |
| 1550 | 1.773 | 1.779 | 1.801 | 1.784 | 0.027 |
| 2500 | 1.769 | 1.774 | 1.795 | 1.780 | 0.026 |
| 5000 | 1.767 | 1.772 | 1.793 | 1.777 | 0.026 |

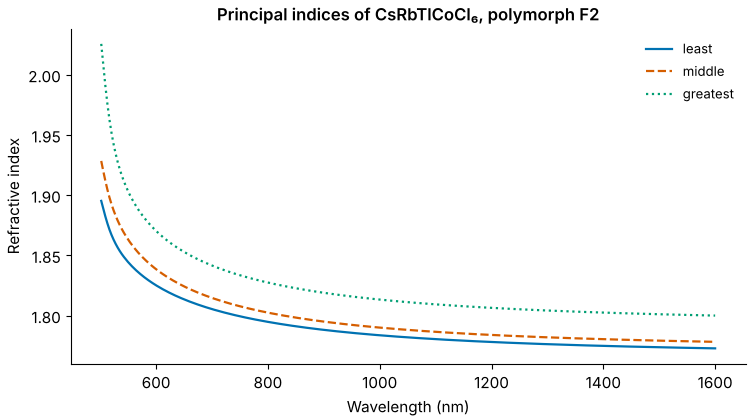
Ordering F2-20 (P1). The three principal refractive indices where the crystal doesn't absorb by direct transitions, moved up by 0.77 eV to HSE06's gap. The lattice's part is left out.

Up to 1.93 eV the mean permittivity fits Sellmeier's form n² = 2.6169 + 0.5402 λ²/(λ² − 0.11093), with λ in µm, and misses by 3.0e-04 as a root mean square. From it come the group index, n − λ dn/dλ, and the dispersion of the group velocity, λ³/(2πc²) d²n/dλ². The lattice's part, which turns the dispersion negative in the infrared, is left out.

| Wavelength (nm) | Index | Group index | Dispersion (fs²/mm) |
| --- | --- | --- | --- |
| 656 | 1.829 | 1.967 | 693 |
| 1064 | 1.793 | 1.830 | 233 |
| 1550 | 1.784 | 1.800 | 134 |
| 2500 | 1.780 | 1.785 | 76 |

#### As a solar absorber

A film of thickness d with a mirror behind it absorbs the share 1 − exp(−2αd) of each energy in the standard spectrum AM1.5G (ASTM G173, 1000 W/m²), which gives its short-circuit current J. Its dark current is taken as the emission of a perfect absorber with its gap of 2.4093 eV, without spin–orbit coupling, at 300 K: J₀ = 2πq (kT)³ (x² + 2x + 2) exp(−x)/(h³c²) = 8.14e-35 mA/cm², with q the electron's charge and x the gap over kT. So a weak edge lowers the current, and isn't allowed to raise the open-circuit voltage, V = kT ln(J/J₀ + 1)/q. The efficiency is the greatest power on the diode's curve, J × V × the fill factor, over the sunlight's. All the sunlight above the gap would give 7.4 mA/cm² and 14.3%, which is Shockley and Queisser's limit. Defects, reflection and transport are left out.

| Thickness (nm) | J (mA/cm²) | Share of the light above the gap (%) | V (V) | Fill factor | Efficiency (%) |
| --- | --- | --- | --- | --- | --- |
| 50 | 1.57 | 21 | 2.041 | 0.933 | 3.0 |
| 100 | 2.66 | 36 | 2.054 | 0.933 | 5.1 |
| 200 | 3.97 | 54 | 2.065 | 0.933 | 7.6 |
| 500 | 5.15 | 70 | 2.072 | 0.934 | 10.0 |
| 1000 | 5.37 | 73 | 2.073 | 0.934 | 10.4 |
| 2000 | 5.38 | 73 | 2.073 | 0.934 | 10.4 |
| 5000 | 5.38 | 73 | 2.073 | 0.934 | 10.4 |

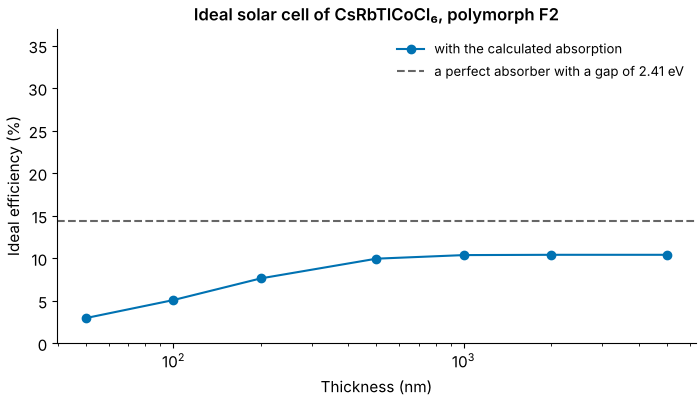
Ordering F2-20 (P1). An ideal solar cell's efficiency against the film's thickness, with two passes of the light and a perfect absorber's dark current.

#### Error bars

Each value was found again from the coarser mesh's spectrum, and with the gap raised by its own error bar. Its error bar is the root of the sum of the two changes' squares. That covers the sampling of the Brillouin zone alone. The last column has each value with r²SCAN+rVV10+U's own gap, and so shows how much it hangs on the functional. Neither covers excitons, local fields or the lattice's motion.

|  | Finer mesh | Coarser mesh | Gap raised by its error bar | ± | With no shift |
| --- | --- | --- | --- | --- | --- |
| Mean electronic permittivity after the shift | 3.157 | 3.172 | 3.151 | 0.016 | 3.380 |
| Least principal permittivity | 3.120 | 3.126 | 3.115 | 0.008 | 3.333 |
| Greatest principal permittivity | 3.213 | 3.217 | 3.207 | 0.007 | 3.450 |
| Mean index at 589 nm | 1.8490 | 1.8536 | 1.8458 | 0.0057 | – |
| Birefringence at 589 nm without local fields | 0.0471 | 0.0470 | 0.0460 | 0.0011 | – |
| Energy at which absorption first reaches 1 per µm (eV) | 2.570 | 2.570 | 2.591 | 0.021 | 1.808 |
| Absorption 0.5 eV above the least direct gap (1/µm) | 1.95 | 3.15 | 1.97 | 1.20 | 1.43 |
| Absorption 1 eV above the least direct gap (1/µm) | 3.26 | 3.20 | 3.28 | 0.07 | 2.53 |
| Ideal solar efficiency of a 500 nm film (%) | 9.96 | 9.88 | 9.60 | 0.37 | 21.85 |
| Ideal solar efficiency of a 2 µm film (%) | 10.41 | 10.41 | 10.02 | 0.40 | 24.07 |
| Solar limit of a perfect absorber with the same gap (%) | 14.33 | 14.33 | 13.92 | 0.41 | 30.08 |
| Reflectance at 589 nm (%) | 8.88 | 8.95 | 8.83 | 0.08 | 9.54 |

The error bar of HSE06's gaps is the 0.0208 eV between its two meshes, and covers the mesh alone.

### Ordering F2-1 (P1)

#### Set-up

The cell has 40 atoms, and these vectors in Å, which fix the axes x, y and z and all fractional coordinates: a₁ = (7.1894, 0.0000, 0.0000); a₂ = (0.1416, 12.9852, 0.0000); a₃ = (3.3472, 1.5310, 12.9408). The ground state is that of r²SCAN+rVV10 in VASP, at 600 eV on a 3×2×2 mesh, with 368 valence electrons. A Hubbard U − J of 2.2 eV on the d shell of Co is added, as calculated in VASP for this composition, chosen within the range tried to match HSE06's moment, and the structure is kept as it was relaxed, without a U and with the relaxation's own spins. The spins are in the lowest collinear order that was found for a cell of 40 atoms, with opposed sublattices.

```
       N       E                     dE             d eps       ncg     rms          rms(c)
DAV:   1     0.529307783465E+04    0.52931E+04   -0.17721E+05 12840   0.207E+03
DAV:   2     0.649641561774E+03   -0.46434E+04   -0.44232E+04 11190   0.826E+02
DAV:   3    -0.511826950541E+03   -0.11615E+04   -0.10976E+04 13920   0.439E+02
DAV:   4    -0.727331578887E+03   -0.21550E+03   -0.21125E+03 14400   0.220E+02
DAV:   5    -0.758383956751E+03   -0.31052E+02   -0.30595E+02 14310   0.862E+01
DAV:   6    -0.764731669723E+03   -0.63477E+01   -0.62502E+01 14400   0.389E+01    0.663E+02
DAV:   7    -0.627915124160E+03    0.13682E+03   -0.30061E+02 13005   0.200E+02    0.405E+01
DAV:   8    -0.630032865763E+03   -0.21177E+01   -0.61990E+01 13755   0.155E+02    0.310E+01
DAV:   9    -0.630649974784E+03   -0.61711E+00   -0.12176E+01 13950   0.662E+01    0.963E+01
DAV:  10    -0.629868589724E+03    0.78139E+00   -0.35675E+00 13800   0.364E+01    0.994E+01
DAV:  11    -0.630635600903E+03   -0.76701E+00   -0.29799E+00 14175   0.204E+01    0.959E+01
DAV:  12    -0.631233283481E+03   -0.59768E+00   -0.62697E-01 14400   0.725E+00    0.896E+01
DAV:  13    -0.631883000351E+03   -0.64972E+00   -0.16209E+00 14295   0.233E+01    0.304E+01
DAV:  14    -0.631864596591E+03    0.18404E-01   -0.94287E-01 14160   0.901E+00    0.133E+01
DAV:  15    -0.631998126751E+03   -0.13353E+00   -0.12120E-01 13785   0.310E+00    0.109E+01
DAV:  16    -0.632129199004E+03   -0.13107E+00   -0.14661E+00 13860   0.170E+01    0.873E+01
DAV:  17    -0.632225671550E+03   -0.96473E-01   -0.38398E-01 12930   0.279E+00    0.828E+01
DAV:  18    -0.632255262364E+03   -0.29591E-01   -0.64269E-02 14400   0.156E+00    0.864E+01
DAV:  19    -0.632252795111E+03    0.24673E-02   -0.61206E-02 13980   0.341E+00    0.648E+01
DAV:  20    -0.632282212100E+03   -0.29417E-01   -0.24468E-01 14040   0.454E+00    0.210E+01
DAV:  21    -0.632340848102E+03   -0.58636E-01   -0.40545E-01 14025   0.104E+01    0.208E+01
DAV:  22    -0.632305594571E+03    0.35254E-01   -0.23379E-01 14310   0.719E+00    0.288E+01
DAV:  23    -0.632371109155E+03   -0.65515E-01   -0.71866E-02 14400   0.383E+00    0.210E+01
DAV:  24    -0.632409224438E+03   -0.38115E-01   -0.57302E-02 13845   0.488E+00    0.695E+00
DAV:  25    -0.632415015696E+03   -0.57913E-02   -0.59980E-02 14400   0.327E+00    0.107E+01
DAV:  26    -0.632416282987E+03   -0.12673E-02   -0.21896E-02 14400   0.766E-01    0.119E+01
DAV:  27    -0.632410886921E+03    0.53961E-02   -0.10706E-02 13995   0.259E+00    0.774E+00
DAV:  28    -0.632407596917E+03    0.32900E-02   -0.18796E-02 14295   0.192E+00    0.279E+00
DAV:  29    -0.632408287924E+03   -0.69101E-03   -0.54449E-03 13755   0.304E-01    0.230E+00
DAV:  30    -0.632407254148E+03    0.10338E-02   -0.57121E-03 14310   0.949E-01    0.537E+00
DAV:  31    -0.632408658728E+03   -0.14046E-02   -0.45328E-03 14265   0.151E+00    0.414E+00
DAV:  32    -0.632409729720E+03   -0.10710E-02   -0.59425E-03 13650   0.145E+00    0.637E-01
DAV:  33    -0.632410127415E+03   -0.39769E-03   -0.18435E-03 13605   0.329E-01    0.121E+00
DAV:  34    -0.632410308167E+03   -0.18075E-03   -0.30045E-04  9990   0.247E-01    0.173E+00
DAV:  35    -0.632410792189E+03   -0.48402E-03   -0.12741E-03 12765   0.577E-01    0.295E+00
DAV:  36    -0.632411339862E+03   -0.54767E-03   -0.14386E-03 13260   0.623E-01    0.127E+00
DAV:  37    -0.632411608282E+03   -0.26842E-03   -0.40912E-04  9465   0.252E-01    0.784E-01
DAV:  38    -0.632411842393E+03   -0.23411E-03   -0.24020E-04  9525   0.233E-01    0.510E-01
DAV:  39    -0.632412163133E+03   -0.32074E-03   -0.36793E-04  9105   0.273E-01    0.190E-01
DAV:  40    -0.632412383649E+03   -0.22052E-03   -0.26657E-04  9525   0.236E-01    0.295E-01
DAV:  41    -0.632412628320E+03   -0.24467E-03   -0.24129E-04  9090   0.252E-01    0.570E-01
DAV:  42    -0.632413060015E+03   -0.43170E-03   -0.75467E-04 11100   0.434E-01    0.930E-01
DAV:  43    -0.632413234973E+03   -0.17496E-03   -0.19337E-04  8205   0.197E-01    0.915E-01
DAV:  44    -0.632413500733E+03   -0.26576E-03   -0.31857E-04  8625   0.287E-01    0.587E-01
DAV:  45    -0.632413999179E+03   -0.49845E-03   -0.13855E-03 11310   0.545E-01    0.241E-01
DAV:  46    -0.632414319695E+03   -0.32052E-03   -0.59461E-04  9855   0.347E-01    0.174E-01
DAV:  47    -0.632414655081E+03   -0.33539E-03   -0.68521E-04 10230   0.391E-01    0.388E-01
DAV:  48    -0.632414857060E+03   -0.20198E-03   -0.26062E-04  8400   0.214E-01    0.618E-01
DAV:  49    -0.632414966059E+03   -0.10900E-03   -0.98169E-05  7680   0.123E-01    0.473E-01
DAV:  50    -0.632415391674E+03   -0.42562E-03   -0.11328E-03 10260   0.441E-01    0.284E-01
DAV:  51    -0.632415491381E+03   -0.99707E-04   -0.12724E-04  8220   0.902E-02    0.349E-01
DAV:  52    -0.632415637802E+03   -0.14642E-03   -0.13646E-04  7155   0.169E-01    0.308E-01
DAV:  53    -0.632415793932E+03   -0.15613E-03   -0.16882E-04  7530   0.169E-01    0.300E-01
DAV:  54    -0.632415931776E+03   -0.13784E-03   -0.15366E-04  7950   0.144E-01    0.298E-01
DAV:  55    -0.632416176030E+03   -0.24425E-03   -0.39798E-04  8805   0.242E-01    0.392E-01
DAV:  56    -0.632416291455E+03   -0.11542E-03   -0.18308E-04  8250   0.106E-01    0.406E-01
DAV:  57    -0.632416290200E+03    0.12552E-05   -0.40344E-05  6390   0.457E-02
   1 F= -.63241629E+03 E0= -.63241629E+03  d E =-.499783E-70  mag=     5.9998
```

Its density was then held while many empty bands were found on other meshes. ε₂ is the sum of the squared dipoles of all the vertical transitions at each energy, broadened by Gaussians of 0.1 eV, since tetrahedra need too much memory in so large a cell. This treats electrons and holes as independent, so it has no excitons, no local fields and no transitions that need a phonon. These are the optical run's main settings.

```
ENCUT = 600
NBANDS = 521
ISMEAR = 0
SIGMA = 0.1
ISPIN = 2
LDAU = True
LDAUL = -1 2 -1 -1 -1
LDAUU = 0.0 2.2 0.0 0.0 0.0
METAGGA = R2SCAN
LUSE_VDW = True
BPARAM = 11.95
CPARAM = 0.0093
ICHARG = 11
LOPTICS = True
OMEGAMAX = 120
NEDOS = 12001
CSHIFT = 1e-06
```

#### Convergence

On the 2×1×1 mesh VASP's real part begins with the static tensor:

```
  frequency dependent      REAL DIELECTRIC FUNCTION (independent particle, no local field effects) density-density
     E(ev)        X           Y           Z
    0.000000    3.419369    3.448431    3.391937
```

On the 3×2×2 mesh VASP's real part begins with the static tensor:

```
  frequency dependent      REAL DIELECTRIC FUNCTION (independent particle, no local field effects) density-density
     E(ev)        X           Y           Z
    0.000000    3.352496    3.433146    3.409492
```

| Mesh | Distinct points | Bands | Complete to (eV) | Least direct gap (eV) | ε₁(0) along x | Along y | Along z | Mean |
| --- | --- | --- | --- | --- | --- | --- | --- | --- |
| 2×1×1 | 2 | 540 | 23.2 | 1.740 | 3.419 | 3.448 | 3.392 | 3.419 |
| 3×2×2 | 8 | 540 | 23.17 | 1.720 | 3.352 | 3.433 | 3.409 | 3.398 |

A run is complete up to its top band's lowest level, measured from the valence top. VASP rounds the number of bands up to suit its processors, so two meshes can have unlike numbers. The finer mesh is the one used from here on. As a check, the static limit was also summed directly from the dipoles at the mesh's points, as ε = 1 + (8π e²/V) Σ w r²/ΔE, where r² is the squared dipole as a mean over x, y and z, with e² = 14.400 eV Å, V = 1208.09 Å³ and w each point's weight with its spins. That gives 3.398, against 3.398 from VASP. Up to 21 eV, where both runs are complete, this sum is 3.351 on the coarser mesh and 3.329 on the finer. The table shows how this sum and the oscillator strengths build up with the transitions' energy.

| Up to (eV) | ε₁(0) so far | Electrons' worth of strength |
| --- | --- | --- |
| 2 | 1.052 | 0.15 |
| 3 | 1.154 | 0.70 |
| 4 | 1.281 | 2.07 |
| 5 | 1.396 | 4.22 |
| 6 | 1.620 | 10.04 |
| 7 | 1.775 | 15.79 |
| 8 | 1.962 | 25.08 |
| 9 | 2.171 | 38.33 |
| 10 | 2.389 | 55.53 |
| 12 | 2.711 | 89.24 |
| 14 | 2.950 | 124.64 |
| 16 | 3.126 | 159.03 |
| 18 | 3.231 | 185.35 |
| 20 | 3.308 | 209.40 |
| 22 | 3.345 | 223.72 |
| 24 | 3.367 | 233.64 |
| 26 | 3.379 | 240.40 |
| 28 | 3.386 | 244.58 |
| 30 | 3.390 | 248.00 |
| all | 3.398 | 259.08 |

A complete set of bands would give about the cell's 368 electrons, so 109 are missing, all in transitions above 23.17 eV. One electron's strength at the energy ΔE adds (4π e² ħ²/mV)/ΔE² = 1.14 eV²/ΔE² to the static permittivity. So the permittivity here is too low, by at most 109 × 1.14/23.17² = 0.23, and by less as far as those transitions lie higher.

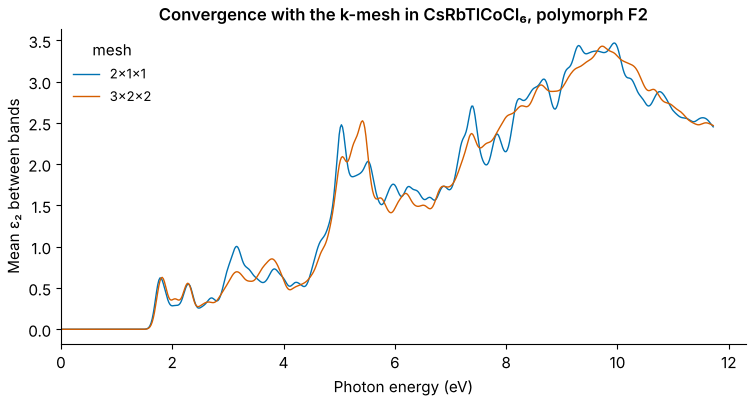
Ordering F2-1 (P1). The mean ε₂ of transitions between bands on each k-mesh, as calculated, with no shift and no further smoothing.

#### The gap

The band edges were sought on the finer mesh and in a further run at the held density, at Γ and at the points where the band edges lay without a U. These are VASP's levels in eV round the gap, where the edges and the least direct gap lie.

```
 spin component 1
 k-point     2 :       0.5000    0.0000    0.0000
  band No.  band energies     occupation
    186       0.3957      1.00000
    187       0.6616      1.00000
    188       2.4441      0.00000
    189       3.0321      0.00000
 spin component 1
 k-point     1 :       0.0000    0.0000    0.5000
  band No.  band energies     occupation
    186       0.3243      1.00000
    187       0.5247      1.00000
    188       2.2451      0.00000
    189       2.6700      0.00000
```

So r²SCAN+rVV10+U has the valence top at (0.5, 0, 0), spin 1 and the conduction bottom at (0, 0, 0.5), spin 1, and its gap is 2.2451 − 0.6616 = 1.583 eV. The least direct gap is 1.720 eV, at (0, 0, 0.5), spin 1.

A semilocal functional tends to make gaps too narrow, so the levels were calculated again in the hybrid HSE06, with no U. A gap needs fewer k-points than a spectrum does. It was run at 500 eV on a 2×1×1 mesh, with the points where the band edges lay without a U added at no weight where the mesh lacks them. r²SCAN+U was run first with the same settings and no rVV10, to give the starting orbitals and a gap to compare with.

```
 spin component 1
 k-point     1 :       0.0000    0.0000    0.0000
  band No.  band energies     occupation
    186       0.3280      1.00000
    187       0.5246      1.00000
    188       2.2773      0.00000
    189       2.6778      0.00000
 k-point     2 :       0.5000    0.0000    0.0000
  band No.  band energies     occupation
    186       0.4063      1.00000
    187       0.6644      1.00000
    188       2.4568      0.00000
    189       3.0531      0.00000
 k-point     3 :       0.0000    0.0000    0.5000
  band No.  band energies     occupation
    186       0.3280      1.00000
    187       0.5250      1.00000
    188       2.2614      0.00000
    189       2.6941      0.00000
 spin component 2
 k-point     1 :       0.0000    0.0000    0.0000
  band No.  band energies     occupation
    180       0.3038      1.00000
    181       0.4092      1.00000
    182       2.2851      0.00000
    183       2.6539      0.00000
 k-point     2 :       0.5000    0.0000    0.0000
  band No.  band energies     occupation
    180       0.3074      1.00000
    181       0.5734      1.00000
    182       2.4660      0.00000
    183       3.0555      0.00000
 k-point     3 :       0.0000    0.0000    0.5000
  band No.  band energies     occupation
    180       0.3055      1.00000
    181       0.4061      1.00000
    182       2.2736      0.00000
    183       2.6687      0.00000
```

Its gap is 2.2614 − 0.6644 = 1.597 eV, and its least direct gap among these few points 1.736 eV. The hybrid then took these settings and cycles.

```
ENCUT = 500
NBANDS = 200
ISPIN = 2
GGA = PE
LHFCALC = True
HFSCREEN = 0.20787
PRECFOCK = Fast
```

```
       N       E                     dE             d eps       ncg     rms          rms(c)
DAV:   1    -0.192900687391E+03   -0.19290E+03   -0.52727E+00  3520   0.165E+01    0.215E+01
DAV:   2    -0.192962185916E+03   -0.61499E-01   -0.55001E-01  4720   0.786E+00    0.234E+01
DAV:   3    -0.192966032701E+03   -0.38468E-02   -0.56760E-02  4620   0.320E+00    0.182E+01
DAV:   4    -0.192966221517E+03   -0.18882E-03   -0.11863E-02  3280   0.676E-01    0.145E+01
DAV:   5    -0.192965938472E+03    0.28304E-03   -0.47397E-03  2320   0.765E-01    0.112E+01
DAV:   6    -0.192965903976E+03    0.34496E-04   -0.45669E-03  2480   0.569E-01    0.854E+00
DAV:   7    -0.192965865930E+03    0.38046E-04   -0.16399E-03  1920   0.431E-01
   1 F= -.19296587E+03 E0= -.19296587E+03  d E =-.100469E-57  mag=     6.0000
```

These are its levels at every point that was run.

```
 spin component 1
 k-point     1 :       0.0000    0.0000    0.0000
  band No.  band energies     occupation
    186      -0.3213      1.00000
    187       0.0799      1.00000
    188       2.5319      0.00000
    189       2.9672      0.00000
 k-point     2 :       0.5000    0.0000    0.0000
  band No.  band energies     occupation
    186      -0.0087      1.00000
    187       0.2126      1.00000
    188       2.7357      0.00000
    189       3.3796      0.00000
 k-point     3 :       0.0000    0.0000    0.5000
  band No.  band energies     occupation
    186      -0.2864      1.00000
    187       0.0776      1.00000
    188       2.5138      0.00000
    189       2.9861      0.00000
 spin component 2
 k-point     1 :       0.0000    0.0000    0.0000
  band No.  band energies     occupation
    180      -0.3708      1.00000
    181      -0.0789      1.00000
    182       2.5375      0.00000
    183       2.9447      0.00000
 k-point     2 :       0.5000    0.0000    0.0000
  band No.  band energies     occupation
    180      -0.1788      1.00000
    181       0.0942      1.00000
    182       2.7423      0.00000
    183       3.3826      0.00000
 k-point     3 :       0.0000    0.0000    0.5000
  band No.  band energies     occupation
    180      -0.3205      1.00000
    181      -0.0867      1.00000
    182       2.5233      0.00000
    183       2.9623      0.00000
```

The valence top lies at (0.5, 0, 0) in spin 1 and the conduction bottom at (0, 0, 0.5) in spin 1, so the gap is 2.5138 − 0.2126 = 2.301 eV. Among these points the least direct gap is 2.436 eV, at (0, 0, 0.5). At the same settings the hybrid thus changes the gap by +0.704 eV. Those settings, with no rVV10, a lower cutoff and fewer points, take the gap from r²SCAN+rVV10+U's 1.583 to 1.597 eV, which no error bar here covers. Against the gap of the spectrum's own bands, HSE06's lies 2.3012 − 1.5835 = 0.7177 eV higher. Moving all their empty levels up by that puts their least direct gap at 1.720 + 0.718 = 2.44 eV.

These are the gaps within each spin, from the levels of those two runs.

| Spin | r²SCAN+U (eV) | HSE06 (eV) | Change |
| --- | --- | --- | --- |
| 1 | 1.597 | 2.301 | +0.704 |
| 2 | 1.700 | 2.429 | +0.729 |

For an error bar both were run again on a 1×1×1 mesh. First r²SCAN+U, then HSE06:

```
 spin component 1
 k-point     2 :       0.5000    0.0000    0.0000
  band No.  band energies     occupation
    186       0.4144      1.00000
    187       0.6631      1.00000
    188       2.5244      0.00000
    189       3.0902      0.00000
 spin component 1
 k-point     3 :       0.0000    0.0000    0.5000
  band No.  band energies     occupation
    186       0.3205      1.00000
    187       0.5321      1.00000
    188       2.3204      0.00000
    189       2.7302      0.00000
```

```
 spin component 1
 k-point     2 :       0.5000    0.0000    0.0000
  band No.  band energies     occupation
    186       0.0472      1.00000
    187       0.2617      1.00000
    188       2.7785      0.00000
    189       3.3809      0.00000
 spin component 1
 k-point     3 :       0.0000    0.0000    0.5000
  band No.  band energies     occupation
    186      -0.3287      1.00000
    187       0.0496      1.00000
    188       2.5829      0.00000
    189       3.0475      0.00000
```

Here the gaps are 2.3204 − 0.6631 = 1.657 eV and 2.5829 − 0.2617 = 2.321 eV, so the hybrid's change is +0.664 eV. HSE06's gaps on the two meshes differ by |2.3012 − 2.3212| = 0.0200 eV.

Spin–orbit coupling was left out, since without a U no p, d or f shell of arsenic or a heavier element makes up 5% of either band edge.

#### Which transitions are allowed

A transition's oscillator strength along an axis is f = ΔE |r|² / (ħ²/2m), with r the dipole between its two states, read from VASP's file WAVEDER. It is added up over degenerate levels, for one spin. ħ²/2m is 3.810 eV Å². Here and below, physical constants are CODATA's. V1 is the highest filled band and C1 the lowest empty one. Here a transition counts as allowed if f reaches 0.05 along some axis, as forbidden if it stays under 0.001, and as weak in between. These are the lowest at the points of the further run, among those from at most the 11 highest filled bands to at most the 7 lowest empty ones, with r²SCAN+rVV10+U's own energies.

At (0, 0, 0.5):

| ΔE (eV) | Spin | From | To | r² along x, y, z (Å²) | f along x | f along y | f along z | Kind |
| --- | --- | --- | --- | --- | --- | --- | --- | --- |
| 1.720 | 1 | V1 (Co d 41%, Cl p 37% and Tl s 20%) | C1 (Tl s 58% and Cl p 34%) | 0.0025, 0.4639, 0.0101 | 0.0011 | 0.2095 | 0.0046 | allowed |
| 1.750 | 2 | V1 (Co d 52%, Cl p 29% and Tl s 17%) | C1 (Tl s 58% and Cl p 34%) | 0.0086, 0.3050, 0.0334 | 0.0040 | 0.1401 | 0.0153 | allowed |
| 1.921 | 1 | V2 (Co d 79% and Cl p 19%) | C1 (Tl s 58% and Cl p 34%) | 0.0006, 0.0028, 0.0312 | 0.0003 | 0.0014 | 0.0157 | weak |
| 1.969 | 2 | V2 (Co d 81% and Cl p 18%) | C1 (Tl s 58% and Cl p 34%) | 0.0091, 0.0159, 0.0115 | 0.0047 | 0.0082 | 0.0060 | weak |
| 1.976 | 1 | V3 (Co d 52%, Cl p 36% and Tl s 10%) | C1 (Tl s 58% and Cl p 34%) | 0.0000, 0.0563, 0.0959 | 0.0000 | 0.0292 | 0.0498 | weak |
| 1.996 | 2 | V3 (Co d 76% and Cl p 21%) | C1 (Tl s 58% and Cl p 34%) | 0.0112, 0.0129, 0.0941 | 0.0059 | 0.0067 | 0.0493 | weak |
| 2.037 | 1 | V4 (Cl p 57% and Co d 38%) | C1 (Tl s 58% and Cl p 34%) | 0.0223, 0.0048, 0.0410 | 0.0119 | 0.0025 | 0.0219 | weak |
| 2.043 | 2 | V4 (Co d 75% and Cl p 20%) | C1 (Tl s 58% and Cl p 34%) | 0.0012, 0.0351, 0.0751 | 0.0006 | 0.0188 | 0.0402 | weak |
| 2.145 | 1 | V1 (Co d 41%, Cl p 37% and Tl s 20%) | C2 (Tl s 57% and Cl p 36%) | 0.0010, 0.0009, 0.0001 | 0.0006 | 0.0005 | 0.0001 | forbidden |
| 2.150 | 2 | V1 (Co d 52%, Cl p 29% and Tl s 17%) | C2 (Tl s 57% and Cl p 35%) | 0.0012, 0.0134, 0.0036 | 0.0007 | 0.0076 | 0.0021 | weak |
| 2.224 | 2 | V5 (Co d 41%, Cl p 40% and Tl s 16%) | C1 (Tl s 58% and Cl p 34%) | 0.0005, 0.0545, 0.3577 | 0.0003 | 0.0318 | 0.2088 | allowed |
| 2.225 | 1 | V5 (Cl p 51%, Co d 25% and Tl s 21%) | C1 (Tl s 58% and Cl p 34%) | 0.0020, 0.0022, 0.6566 | 0.0012 | 0.0013 | 0.3834 | allowed |

At (0.5, 0, 0):

| ΔE (eV) | Spin | From | To | r² along x, y, z (Å²) | f along x | f along y | f along z | Kind |
| --- | --- | --- | --- | --- | --- | --- | --- | --- |
| 1.783 | 1 | V1 (Co d 41%, Cl p 35% and Tl s 23%) | C1 (Tl s 57% and Cl p 37%) | 0.1328, 0.1597, 0.1130 | 0.0621 | 0.0747 | 0.0529 | allowed |
| 1.883 | 2 | V1 (Co d 48%, Cl p 30% and Tl s 20%) | C1 (Tl s 57% and Cl p 37%) | 0.3310, 0.1674, 0.0936 | 0.1636 | 0.0827 | 0.0463 | allowed |
| 2.048 | 1 | V2 (Cl p 40%, Co d 35% and Tl s 23%) | C1 (Tl s 57% and Cl p 37%) | 0.1875, 0.0206, 0.0435 | 0.1008 | 0.0111 | 0.0234 | allowed |
| 2.090 | 2 | V2 (Co d 70% and Cl p 23%) | C1 (Tl s 57% and Cl p 37%) | 0.0026, 0.0432, 0.0256 | 0.0014 | 0.0237 | 0.0140 | weak |
| 2.143 | 1 | V3 (Co d 70% and Cl p 23%) | C1 (Tl s 57% and Cl p 37%) | 0.0597, 0.0381, 0.0077 | 0.0336 | 0.0214 | 0.0043 | weak |
| 2.172 | 2 | V3 (Co d 73% and Cl p 21%) | C1 (Tl s 57% and Cl p 37%) | 0.0357, 0.0174, 0.0234 | 0.0203 | 0.0099 | 0.0134 | weak |
| 2.223 | 2 | V4 (Co d 75% and Cl p 19%) | C1 (Tl s 57% and Cl p 37%) | 0.0077, 0.0144, 0.0071 | 0.0045 | 0.0084 | 0.0042 | weak |
| 2.341 | 1 | V4 (Co d 62% and Cl p 30%) | C1 (Tl s 57% and Cl p 37%) | 0.0251, 0.0643, 0.0439 | 0.0154 | 0.0395 | 0.0270 | weak |
| 2.358 | 2 | V5 (Co d 55%, Cl p 27% and Tl s 16%) | C1 (Tl s 57% and Cl p 37%) | 0.0558, 0.0869, 0.0748 | 0.0345 | 0.0538 | 0.0463 | allowed |
| 2.370 | 1 | V1 (Co d 41%, Cl p 35% and Tl s 23%) | C2 (Tl s 55% and Cl p 39%) | 0.0000, 0.0007, 0.0112 | 0.0000 | 0.0004 | 0.0069 | weak |
| 2.466 | 2 | V1 (Co d 48%, Cl p 30% and Tl s 20%) | C2 (Tl s 55% and Cl p 39%) | 0.0008, 0.0008, 0.0080 | 0.0006 | 0.0005 | 0.0052 | weak |
| 2.476 | 2 | V6 (Co d 76% and Cl p 21%) | C1 (Tl s 57% and Cl p 37%) | 0.0019, 0.0116, 0.0000 | 0.0013 | 0.0075 | 0.0000 | weak |

At Γ:

| ΔE (eV) | Spin | From | To | r² along x, y, z (Å²) | f along x | f along y | f along z | Kind |
| --- | --- | --- | --- | --- | --- | --- | --- | --- |
| 1.740 | 1 | V1 (Co d 40%, Cl p 38% and Tl s 20%) | C1 (Tl s 58% and Cl p 35%) | 0.0026, 0.4482, 0.0122 | 0.0012 | 0.2046 | 0.0056 | allowed |
| 1.772 | 2 | V1 (Co d 52%, Cl p 29% and Tl s 17%) | C1 (Tl s 58% and Cl p 35%) | 0.0102, 0.3747, 0.0001 | 0.0047 | 0.1742 | 0.0000 | allowed |
| 1.938 | 1 | V2 (Co d 79% and Cl p 19%) | C1 (Tl s 58% and Cl p 35%) | 0.0002, 0.0044, 0.0021 | 0.0001 | 0.0023 | 0.0010 | weak |
| 1.978 | 2 | V2 (Co d 81% and Cl p 18%) | C1 (Tl s 58% and Cl p 35%) | 0.0193, 0.0423, 0.0124 | 0.0100 | 0.0220 | 0.0064 | weak |
| 2.002 | 1 | V3 (Co d 54% and Cl p 37%) | C1 (Tl s 58% and Cl p 35%) | 0.0015, 0.0434, 0.0119 | 0.0008 | 0.0228 | 0.0063 | weak |
| 2.016 | 2 | V3 (Co d 79% and Cl p 19%) | C1 (Tl s 58% and Cl p 35%) | 0.0152, 0.0266, 0.0063 | 0.0081 | 0.0141 | 0.0034 | weak |
| 2.060 | 1 | V4 (Cl p 51% and Co d 44%) | C1 (Tl s 58% and Cl p 35%) | 0.0031, 0.0113, 0.0088 | 0.0017 | 0.0061 | 0.0047 | weak |
| 2.071 | 2 | V4 (Co d 80% and Cl p 17%) | C1 (Tl s 58% and Cl p 35%) | 0.0008, 0.0253, 0.0000 | 0.0004 | 0.0137 | 0.0000 | weak |
| 2.130 | 1 | V1 (Co d 40%, Cl p 38% and Tl s 20%) | C2 (Tl s 57% and Cl p 35%) | 0.0001, 0.0566, 0.0113 | 0.0001 | 0.0317 | 0.0063 | weak |
| 2.145 | 2 | V1 (Co d 52%, Cl p 29% and Tl s 17%) | C2 (Tl s 56% and Cl p 35%) | 0.0001, 0.0279, 0.0049 | 0.0001 | 0.0157 | 0.0028 | weak |
| 2.232 | 2 | V5 (Co d 42%, Cl p 38% and Tl s 17%) | C1 (Tl s 58% and Cl p 35%) | 0.0011, 0.0389, 0.4085 | 0.0006 | 0.0228 | 0.2393 | allowed |
| 2.283 | 2 | V6 (Co d 53% and Cl p 36%) | C1 (Tl s 58% and Cl p 35%) | 0.0147, 0.0541, 0.0417 | 0.0088 | 0.0324 | 0.0250 | weak |

The lowest transition, at (0, 0, 0.5), goes from Co d 41%, Cl p 37% and Tl s 20% to Tl s 58% and Cl p 34%. It is allowed, with f = 0.209 along y.

#### The spectrum

These are rows of VASP's imaginary part, every 0.1 eV and then every 0.5, on the 3×2×2 mesh, from just under the gap, before any shift.

```
  frequency dependent IMAGINARY DIELECTRIC FUNCTION (independent particle, no local field effects) density-density
     E(ev)      X         Y         Z
    1.500000    0.000078    0.001538    0.000112
    1.600000    0.006893    0.072964    0.008666
    1.700000    0.097569    0.638668    0.115609
    1.800000    0.291712    1.227760    0.338365
    1.900000    0.284282    0.710223    0.403775
    2.000000    0.302697    0.257233    0.517742
    2.100000    0.311403    0.241491    0.516590
    2.200000    0.180020    0.352225    0.764437
    2.300000    0.211850    0.411760    1.031999
    2.400000    0.188967    0.292360    0.512866
    2.500000    0.278131    0.299476    0.279156
    2.600000    0.252072    0.369532    0.340311
    2.700000    0.160226    0.487813    0.322524
    2.800000    0.175869    0.528553    0.335167
    2.900000    0.406176    0.474361    0.457607
    3.000000    0.878123    0.352947    0.433039
    3.100000    1.380201    0.310545    0.340180
    3.200000    1.247437    0.404675    0.420607
    3.300000    0.720481    0.563413    0.543945
    3.400000    0.434383    0.592580    0.706156
    3.500000    0.475942    0.726305    0.631922
    3.600000    0.577556    1.034658    0.561110
    3.700000    0.664664    1.097073    0.661380
    3.800000    0.701274    0.980907    0.884616
    3.900000    0.633087    0.647194    1.012657
    4.000000    0.500184    0.483273    0.811304
    4.100000    0.384275    0.495618    0.563261
    4.200000    0.426705    0.559431    0.543381
    4.300000    0.438093    0.555380    0.615606
    4.400000    0.420143    0.642150    0.656581
    4.500000    0.490638    0.783814    0.674634
    4.600000    0.886616    0.786009    0.711879
    4.700000    1.307239    0.879829    0.729210
    4.800000    1.488677    1.155402    0.781485
    4.900000    1.935108    1.528104    1.004161
    5.000000    2.992579    1.809748    1.129159
    5.100000    3.000206    2.018769    1.163408
    5.200000    2.426099    2.545185    1.342714
    5.300000    2.404685    3.013997    1.535922
    5.400000    2.471779    2.775689    2.274398
    5.500000    2.092859    1.955004    2.618799
    5.600000    1.414794    1.378125    2.274309
    5.700000    1.191127    1.150352    2.390655
    5.800000    1.052327    1.220146    2.375259
    5.900000    1.023266    1.216486    2.048068
    6.000000    1.170329    1.263218    1.968670
    6.100000    1.392592    1.302036    2.052609
    6.200000    1.595886    1.296238    2.041309
    6.300000    1.515382    1.282104    1.847454
    6.400000    1.509606    1.229481    1.721938
    6.500000    1.521558    1.256791    1.741906
    6.600000    1.408745    1.318294    1.692872
    6.700000    1.378472    1.510868    1.654023
    6.800000    1.488939    1.728994    1.857174
    6.900000    1.558217    1.723038    1.894363
    7.000000    1.599743    1.647562    1.947876
    7.100000    1.689042    1.846288    1.965066
    7.200000    1.876757    2.211242    1.983304
    7.300000    2.239844    2.226699    2.262517
    7.400000    2.402379    2.205422    2.505012
    7.500000    2.153877    2.270645    2.223296
    7.600000    2.127011    2.322115    2.197207
    7.700000    2.001090    2.516414    2.290469
    7.800000    1.988437    2.633026    2.422927
    7.900000    2.089875    2.745395    2.553642
    8.000000    2.237891    2.765386    2.721148
    8.100000    2.254939    2.813777    2.748157
    8.200000    2.410206    2.845814    2.756706
    8.300000    2.505734    2.864461    2.766811
    8.400000    2.521169    2.845948    2.737570
    8.500000    2.596986    2.921837    2.945691
    8.600000    2.812015    2.991886    3.061328
    8.700000    3.008257    2.909391    2.865146
    8.800000    3.079210    2.799232    2.776892
    8.900000    3.014955    2.826510    2.807666
    9.000000    3.011938    2.993339    2.755682
    9.100000    3.122863    3.150155    2.833666
    9.200000    3.210403    3.229019    2.939428
    9.300000    3.363898    3.262454    2.886587
    9.400000    3.365096    3.325936    2.950920
    9.500000    3.350000    3.372008    3.080074
    9.600000    3.430697    3.470113    3.109891
    9.700000    3.649059    3.526064    3.098356
    9.800000    3.700194    3.404668    3.083749
    9.900000    3.625607    3.361333    3.089976
   10.000000    3.475368    3.366036    3.066277
   10.100000    3.349435    3.442885    2.993888
   10.200000    3.290345    3.416018    2.966688
   10.300000    3.218455    3.312049    3.005803
   10.400000    3.063903    3.135460    2.999846
   10.500000    2.900549    2.997880    2.892701
   10.600000    2.841342    2.930962    2.919379
   10.700000    2.779673    2.944511    2.925779
   10.800000    2.705247    2.856116    2.781373
   10.900000    2.727214    2.782432    2.702045
   11.000000    2.754767    2.718468    2.644761
   11.100000    2.666408    2.639855    2.651968
   11.200000    2.559601    2.522082    2.689101
   11.300000    2.469467    2.433239    2.660535
   11.400000    2.413390    2.433101    2.607654
   11.500000    2.416610    2.463630    2.564898
   11.600000    2.450057    2.521075    2.527395
   11.700000    2.451797    2.465632    2.523247
   12.000000    2.458170    2.489626    2.466545
   12.500000    2.348166    2.354923    2.395689
   13.000000    2.281541    2.323200    2.500344
   13.500000    2.496331    2.555851    2.782770
   14.000000    2.283937    2.214977    2.439671
   14.500000    2.378334    2.230038    2.291762
   15.000000    2.370159    2.233640    2.066959
   15.500000    1.948337    1.865208    1.764545
   16.000000    1.544414    1.554506    1.433181
   16.500000    1.505973    1.493292    1.328400
   17.000000    1.338295    1.422619    1.313868
   17.500000    1.341473    1.361522    1.297267
   18.000000    1.290314    1.313218    1.341165
   18.500000    1.324623    1.312302    1.380328
   19.000000    1.155891    1.142250    1.292421
   19.500000    0.923205    0.969550    0.990304
   20.000000    0.775082    0.798372    0.801757
   20.500000    0.659137    0.703544    0.711422
   21.000000    0.605249    0.602100    0.617741
   21.500000    0.547061    0.529716    0.535319
   22.000000    0.480957    0.454914    0.458078
   22.500000    0.445487    0.417688    0.436373
   23.000000    0.399144    0.388362    0.375491
```

Every transition under 30 eV was moved up by the 0.718 eV that brings the gap to HSE06's, with its dipole kept, and ε₁ was found again. That takes the mean static permittivity from 3.40 to 3.18, with principal values from 3.15 to 3.25.

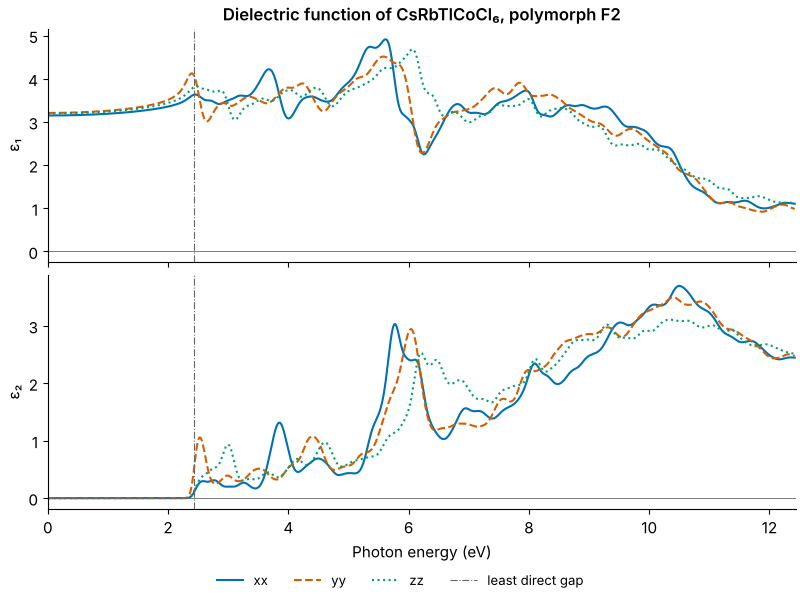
Ordering F2-1 (P1). The real (top) and imaginary (bottom) diagonal parts of the dielectric tensor from independent transitions in r²SCAN+rVV10+U, moved up by 0.72 eV to HSE06's gap, smoothed by 0.05 eV.

The table gives the tensor that results, in the axes above, each value as a mean over 0.02 eV. The complex index is n + ik = √ε, the absorption coefficient is α = 4πk/λ, and the reflectance face on is |(√ε − 1)/(√ε + 1)|². In the table n, k and α are those of the mean of the tensor's diagonal, and R is the mean over its three principal polarisations.

| Energy (eV) | ε₁ xx | ε₁ yy | ε₁ zz | ε₁ xy | ε₁ xz | ε₁ yz | ε₂ xx | ε₂ yy | ε₂ zz | ε₂ xy | ε₂ xz | ε₂ yz | n | k | α (1/µm) | R (%) |
| --- | --- | --- | --- | --- | --- | --- | --- | --- | --- | --- | --- | --- | --- | --- | --- | --- |
| 0.0 | 3.15 | 3.21 | 3.19 | 0.00 | -0.01 | 0.05 | 0.00 | 0.00 | 0.00 | 0.00 | 0.00 | 0.00 | 1.784 | 0.000 | 0.00 | 7.9 |
| 0.5 | 3.16 | 3.22 | 3.20 | 0.00 | -0.01 | 0.05 | 0.00 | 0.00 | 0.00 | 0.00 | 0.00 | 0.00 | 1.787 | 0.000 | 0.00 | 8.0 |
| 1.0 | 3.19 | 3.26 | 3.24 | 0.00 | -0.01 | 0.05 | 0.00 | 0.00 | 0.00 | 0.00 | 0.00 | 0.00 | 1.797 | 0.000 | 0.00 | 8.1 |
| 1.5 | 3.25 | 3.34 | 3.31 | 0.00 | -0.01 | 0.06 | 0.00 | 0.00 | 0.00 | 0.00 | 0.00 | 0.00 | 1.816 | 0.000 | 0.00 | 8.4 |
| 1.6 | 3.26 | 3.36 | 3.33 | 0.00 | -0.01 | 0.06 | 0.00 | 0.00 | 0.00 | 0.00 | 0.00 | 0.00 | 1.821 | 0.000 | 0.00 | 8.5 |
| 1.7 | 3.28 | 3.39 | 3.35 | 0.00 | -0.01 | 0.06 | 0.00 | 0.00 | 0.00 | 0.00 | 0.00 | 0.00 | 1.827 | 0.000 | 0.00 | 8.6 |
| 1.8 | 3.30 | 3.42 | 3.37 | 0.00 | -0.01 | 0.07 | 0.00 | 0.00 | 0.00 | 0.00 | 0.00 | 0.00 | 1.834 | 0.000 | 0.00 | 8.7 |
| 1.9 | 3.33 | 3.46 | 3.40 | 0.00 | -0.01 | 0.07 | 0.00 | 0.00 | 0.00 | 0.00 | 0.00 | 0.00 | 1.843 | 0.000 | 0.00 | 8.8 |
| 2.0 | 3.36 | 3.51 | 3.44 | 0.00 | -0.01 | 0.08 | 0.00 | 0.00 | 0.00 | 0.00 | 0.00 | 0.00 | 1.853 | 0.000 | 0.00 | 8.9 |
| 2.1 | 3.39 | 3.58 | 3.48 | 0.00 | -0.01 | 0.09 | 0.00 | 0.00 | 0.00 | 0.00 | 0.00 | 0.00 | 1.866 | 0.000 | 0.00 | 9.1 |
| 2.2 | 3.43 | 3.69 | 3.54 | 0.00 | -0.01 | 0.10 | 0.00 | 0.00 | 0.00 | 0.00 | 0.00 | 0.00 | 1.885 | 0.000 | 0.00 | 9.4 |
| 2.3 | 3.51 | 3.92 | 3.64 | 0.00 | -0.01 | 0.14 | 0.00 | 0.00 | 0.00 | 0.00 | 0.00 | 0.00 | 1.920 | 0.000 | 0.00 | 9.9 |
| 2.4 | 3.62 | 4.23 | 3.79 | -0.01 | -0.02 | 0.21 | 0.00 | 0.00 | 0.00 | 0.00 | 0.00 | 0.00 | 1.970 | 0.000 | 0.00 | 10.6 |
| 2.5 | 3.64 | 3.74 | 3.84 | -0.05 | -0.02 | 0.14 | 0.26 | 1.20 | 0.31 | 0.00 | 0.00 | 0.23 | 1.939 | 0.152 | 3.85 | 10.6 |
| 2.6 | 3.49 | 2.96 | 3.74 | -0.03 | -0.04 | -0.02 | 0.30 | 0.85 | 0.40 | -0.04 | -0.02 | 0.19 | 1.848 | 0.140 | 3.69 | 9.2 |
| 2.7 | 3.51 | 3.07 | 3.75 | 0.00 | 0.00 | -0.04 | 0.28 | 0.29 | 0.49 | -0.05 | -0.05 | 0.12 | 1.858 | 0.095 | 2.61 | 9.1 |
| 2.8 | 3.42 | 3.34 | 3.66 | 0.02 | 0.02 | -0.09 | 0.33 | 0.23 | 0.53 | -0.01 | 0.00 | 0.07 | 1.866 | 0.097 | 2.76 | 9.2 |
| 2.9 | 3.42 | 3.46 | 3.79 | -0.02 | -0.02 | -0.04 | 0.20 | 0.33 | 0.69 | -0.02 | 0.00 | -0.06 | 1.889 | 0.108 | 3.17 | 9.6 |
| 3.0 | 3.50 | 3.38 | 3.39 | 0.04 | 0.00 | 0.09 | 0.21 | 0.42 | 1.04 | -0.05 | -0.03 | 0.03 | 1.857 | 0.150 | 4.56 | 9.4 |
| 3.1 | 3.55 | 3.37 | 2.96 | 0.05 | 0.01 | -0.01 | 0.19 | 0.30 | 0.61 | 0.02 | 0.00 | 0.06 | 1.818 | 0.101 | 3.17 | 8.6 |
| 3.2 | 3.63 | 3.49 | 3.21 | 0.00 | -0.01 | 0.02 | 0.26 | 0.29 | 0.28 | 0.02 | 0.01 | 0.00 | 1.856 | 0.075 | 2.42 | 9.0 |
| 3.3 | 3.58 | 3.59 | 3.38 | 0.00 | -0.02 | 0.06 | 0.27 | 0.35 | 0.33 | -0.01 | 0.00 | 0.04 | 1.876 | 0.085 | 2.83 | 9.4 |
| 3.4 | 3.66 | 3.58 | 3.40 | 0.01 | -0.01 | 0.00 | 0.17 | 0.48 | 0.33 | 0.00 | -0.02 | 0.05 | 1.885 | 0.087 | 3.00 | 9.5 |
| 3.5 | 3.87 | 3.52 | 3.51 | 0.01 | -0.01 | 0.00 | 0.16 | 0.52 | 0.32 | 0.00 | -0.02 | 0.01 | 1.908 | 0.088 | 3.12 | 9.8 |
| 3.6 | 4.15 | 3.43 | 3.55 | 0.01 | 0.01 | 0.03 | 0.35 | 0.50 | 0.44 | 0.00 | -0.04 | -0.02 | 1.929 | 0.111 | 4.05 | 10.2 |
| 3.7 | 4.26 | 3.45 | 3.47 | 0.02 | 0.05 | 0.08 | 0.80 | 0.37 | 0.45 | 0.01 | 0.00 | 0.00 | 1.936 | 0.139 | 5.22 | 10.3 |
| 3.8 | 3.95 | 3.58 | 3.53 | 0.00 | 0.00 | 0.08 | 1.31 | 0.31 | 0.35 | 0.03 | 0.04 | 0.02 | 1.928 | 0.170 | 6.53 | 10.5 |
| 3.9 | 3.29 | 3.75 | 3.69 | -0.02 | -0.01 | 0.10 | 1.31 | 0.38 | 0.40 | -0.02 | 0.00 | 0.03 | 1.900 | 0.183 | 7.22 | 10.2 |
| 4.0 | 3.02 | 3.81 | 3.74 | 0.03 | 0.00 | 0.11 | 0.81 | 0.55 | 0.52 | -0.05 | 0.01 | 0.10 | 1.884 | 0.166 | 6.74 | 9.7 |
| 4.1 | 3.22 | 3.78 | 3.72 | 0.09 | 0.00 | 0.05 | 0.46 | 0.60 | 0.69 | -0.01 | 0.00 | 0.16 | 1.896 | 0.154 | 6.39 | 9.8 |
| 4.2 | 3.50 | 3.90 | 3.55 | 0.10 | 0.01 | -0.04 | 0.45 | 0.68 | 0.66 | 0.09 | 0.01 | 0.10 | 1.917 | 0.156 | 6.66 | 10.1 |
| 4.3 | 3.57 | 3.86 | 3.64 | -0.04 | 0.00 | -0.01 | 0.57 | 0.99 | 0.55 | 0.14 | 0.03 | 0.06 | 1.930 | 0.182 | 7.94 | 10.5 |
| 4.4 | 3.60 | 3.57 | 3.78 | -0.10 | -0.05 | -0.04 | 0.65 | 1.10 | 0.64 | 0.01 | 0.04 | 0.06 | 1.921 | 0.207 | 9.22 | 10.4 |
| 4.5 | 3.53 | 3.32 | 3.80 | 0.00 | -0.06 | -0.06 | 0.70 | 1.01 | 0.84 | -0.02 | -0.01 | 0.01 | 1.898 | 0.224 | 10.24 | 10.2 |
| 4.6 | 3.47 | 3.21 | 3.60 | 0.00 | -0.04 | -0.04 | 0.65 | 0.71 | 1.01 | 0.04 | -0.03 | -0.09 | 1.863 | 0.212 | 9.87 | 9.6 |
| 4.7 | 3.47 | 3.41 | 3.34 | -0.05 | -0.01 | 0.12 | 0.53 | 0.49 | 0.86 | 0.04 | -0.04 | -0.11 | 1.853 | 0.170 | 8.08 | 9.3 |
| 4.8 | 3.61 | 3.60 | 3.40 | -0.07 | -0.01 | 0.18 | 0.39 | 0.49 | 0.59 | -0.01 | -0.02 | 0.03 | 1.885 | 0.130 | 6.31 | 9.6 |
| 4.9 | 3.80 | 3.72 | 3.60 | -0.04 | 0.00 | 0.11 | 0.41 | 0.55 | 0.54 | -0.05 | -0.04 | 0.11 | 1.930 | 0.130 | 6.45 | 10.3 |
| 5.0 | 3.91 | 3.81 | 3.73 | 0.00 | 0.02 | 0.04 | 0.44 | 0.56 | 0.60 | -0.04 | -0.02 | 0.09 | 1.958 | 0.136 | 6.88 | 10.7 |
| 5.1 | 4.07 | 3.97 | 3.77 | 0.01 | 0.01 | 0.05 | 0.43 | 0.62 | 0.65 | -0.01 | -0.02 | 0.04 | 1.989 | 0.142 | 7.35 | 11.2 |
| 5.2 | 4.38 | 4.04 | 3.83 | -0.01 | 0.03 | 0.08 | 0.46 | 0.77 | 0.67 | -0.01 | -0.02 | 0.05 | 2.027 | 0.157 | 8.26 | 11.8 |
| 5.3 | 4.74 | 4.07 | 3.90 | 0.04 | 0.07 | 0.11 | 0.80 | 0.79 | 0.70 | -0.03 | 0.01 | 0.04 | 2.067 | 0.185 | 9.93 | 12.4 |
| 5.4 | 4.72 | 4.28 | 3.97 | 0.04 | 0.04 | 0.17 | 1.26 | 0.85 | 0.73 | 0.08 | 0.10 | 0.08 | 2.091 | 0.226 | 12.34 | 12.9 |
| 5.5 | 4.73 | 4.48 | 4.14 | -0.08 | -0.06 | 0.19 | 1.43 | 1.10 | 0.76 | 0.05 | 0.07 | 0.18 | 2.125 | 0.257 | 14.35 | 13.5 |
| 5.6 | 4.95 | 4.53 | 4.27 | -0.06 | -0.06 | 0.10 | 1.82 | 1.45 | 0.97 | -0.06 | -0.01 | 0.29 | 2.165 | 0.327 | 18.55 | 14.5 |
| 5.7 | 4.78 | 4.42 | 4.23 | 0.02 | 0.00 | -0.02 | 2.83 | 1.77 | 1.12 | -0.06 | -0.07 | 0.25 | 2.161 | 0.441 | 25.49 | 15.3 |
| 5.8 | 3.51 | 4.34 | 4.29 | 0.09 | 0.12 | 0.00 | 3.12 | 1.97 | 1.14 | -0.02 | 0.01 | 0.16 | 2.073 | 0.501 | 29.45 | 15.0 |
| 5.9 | 3.17 | 4.29 | 4.44 | 0.10 | 0.06 | 0.08 | 2.48 | 2.44 | 1.30 | 0.14 | 0.17 | 0.30 | 2.054 | 0.505 | 30.19 | 14.6 |
| 6.0 | 3.05 | 3.70 | 4.59 | -0.12 | -0.09 | -0.16 | 2.41 | 2.96 | 1.49 | 0.22 | 0.17 | 0.39 | 2.024 | 0.565 | 34.36 | 15.0 |
| 6.1 | 2.92 | 2.72 | 4.76 | -0.29 | -0.13 | -0.22 | 2.43 | 2.90 | 2.11 | 0.03 | 0.08 | 0.24 | 1.966 | 0.631 | 39.04 | 15.1 |
| 6.2 | 2.25 | 2.20 | 4.04 | -0.21 | -0.13 | -0.35 | 2.24 | 2.09 | 2.65 | -0.19 | 0.09 | 0.18 | 1.803 | 0.645 | 40.56 | 13.0 |
| 6.3 | 2.27 | 2.37 | 3.63 | -0.01 | -0.22 | -0.30 | 1.48 | 1.44 | 2.30 | -0.24 | 0.04 | -0.05 | 1.735 | 0.502 | 32.08 | 10.2 |
| 6.4 | 2.55 | 2.75 | 3.68 | 0.10 | -0.24 | -0.14 | 1.23 | 1.16 | 2.34 | -0.09 | -0.09 | -0.13 | 1.786 | 0.442 | 28.67 | 10.1 |
| 6.5 | 2.78 | 3.02 | 3.26 | 0.00 | -0.12 | 0.04 | 1.07 | 1.21 | 2.44 | -0.03 | -0.17 | -0.04 | 1.792 | 0.438 | 28.85 | 10.3 |
| 6.6 | 3.07 | 3.09 | 3.09 | 0.00 | -0.05 | -0.04 | 1.01 | 1.22 | 2.08 | -0.12 | -0.13 | 0.18 | 1.801 | 0.399 | 26.68 | 10.2 |
| 6.7 | 3.32 | 3.21 | 3.23 | 0.09 | -0.07 | -0.23 | 1.13 | 1.24 | 1.95 | -0.08 | -0.11 | 0.08 | 1.847 | 0.391 | 26.54 | 10.6 |
| 6.8 | 3.44 | 3.24 | 3.23 | 0.07 | -0.02 | -0.14 | 1.35 | 1.30 | 2.05 | -0.03 | -0.17 | -0.04 | 1.865 | 0.420 | 28.94 | 11.1 |
| 6.9 | 3.36 | 3.26 | 3.08 | 0.07 | 0.05 | -0.11 | 1.57 | 1.30 | 2.06 | -0.03 | -0.10 | 0.02 | 1.853 | 0.444 | 31.04 | 11.2 |
| 7.0 | 3.19 | 3.29 | 2.97 | 0.04 | 0.01 | -0.15 | 1.55 | 1.29 | 1.89 | 0.02 | -0.06 | 0.00 | 1.827 | 0.431 | 30.59 | 10.7 |
| 7.1 | 3.22 | 3.36 | 3.04 | 0.01 | 0.03 | -0.15 | 1.51 | 1.24 | 1.74 | -0.04 | -0.06 | -0.04 | 1.837 | 0.407 | 29.27 | 10.6 |
| 7.2 | 3.19 | 3.49 | 3.16 | 0.05 | 0.00 | -0.12 | 1.53 | 1.25 | 1.73 | -0.05 | 0.01 | -0.08 | 1.856 | 0.404 | 29.50 | 10.8 |
| 7.3 | 3.17 | 3.64 | 3.15 | 0.08 | -0.09 | -0.10 | 1.43 | 1.29 | 1.71 | -0.03 | -0.02 | -0.09 | 1.865 | 0.396 | 29.31 | 10.9 |
| 7.4 | 3.31 | 3.79 | 3.32 | 0.08 | -0.11 | -0.05 | 1.37 | 1.46 | 1.64 | -0.01 | -0.11 | -0.12 | 1.905 | 0.391 | 29.32 | 11.3 |
| 7.5 | 3.46 | 3.76 | 3.43 | 0.09 | -0.05 | 0.00 | 1.45 | 1.70 | 1.83 | 0.03 | -0.18 | -0.08 | 1.932 | 0.430 | 32.72 | 12.0 |
| 7.6 | 3.48 | 3.62 | 3.36 | 0.06 | -0.01 | -0.01 | 1.56 | 1.74 | 1.90 | 0.05 | -0.17 | -0.04 | 1.921 | 0.451 | 34.74 | 12.1 |
| 7.7 | 3.53 | 3.68 | 3.37 | 0.06 | 0.03 | 0.00 | 1.60 | 1.65 | 1.93 | 0.06 | -0.20 | -0.05 | 1.931 | 0.448 | 34.93 | 12.2 |
| 7.8 | 3.62 | 3.91 | 3.36 | 0.04 | 0.10 | 0.03 | 1.68 | 1.79 | 1.97 | 0.09 | -0.18 | 0.00 | 1.960 | 0.462 | 36.52 | 12.7 |
| 7.9 | 3.71 | 3.89 | 3.45 | -0.03 | 0.14 | -0.03 | 1.84 | 2.15 | 1.97 | 0.12 | -0.14 | 0.06 | 1.983 | 0.501 | 40.11 | 13.3 |
| 8.0 | 3.75 | 3.63 | 3.58 | -0.13 | 0.16 | -0.13 | 2.15 | 2.25 | 2.19 | 0.03 | -0.09 | 0.02 | 1.990 | 0.553 | 44.80 | 13.9 |
| 8.1 | 3.35 | 3.59 | 3.31 | -0.04 | 0.14 | -0.13 | 2.42 | 2.20 | 2.50 | -0.07 | -0.05 | -0.10 | 1.947 | 0.609 | 49.98 | 14.0 |
| 8.2 | 3.16 | 3.60 | 3.07 | 0.01 | 0.15 | -0.06 | 2.18 | 2.26 | 2.26 | -0.05 | -0.04 | -0.14 | 1.902 | 0.587 | 48.75 | 13.2 |
| 8.3 | 3.15 | 3.63 | 3.25 | 0.02 | 0.15 | 0.00 | 2.15 | 2.31 | 2.19 | -0.04 | -0.01 | -0.14 | 1.917 | 0.578 | 48.63 | 13.3 |
| 8.4 | 3.11 | 3.63 | 3.28 | 0.05 | 0.14 | 0.06 | 2.01 | 2.49 | 2.28 | -0.04 | 0.03 | -0.12 | 1.921 | 0.589 | 50.15 | 13.4 |
| 8.5 | 3.27 | 3.54 | 3.33 | 0.09 | 0.08 | 0.07 | 1.98 | 2.61 | 2.39 | 0.00 | 0.04 | -0.06 | 1.934 | 0.601 | 51.74 | 13.7 |
| 8.6 | 3.38 | 3.42 | 3.31 | 0.06 | 0.09 | 0.06 | 2.06 | 2.74 | 2.53 | 0.08 | 0.00 | -0.06 | 1.941 | 0.629 | 54.86 | 14.2 |
| 8.7 | 3.38 | 3.29 | 3.24 | -0.01 | 0.13 | 0.09 | 2.23 | 2.75 | 2.69 | 0.08 | 0.04 | -0.04 | 1.934 | 0.661 | 58.28 | 14.5 |
| 8.8 | 3.36 | 3.22 | 3.06 | -0.05 | 0.09 | 0.07 | 2.25 | 2.80 | 2.76 | 0.05 | 0.09 | 0.01 | 1.917 | 0.680 | 60.62 | 14.6 |
| 8.9 | 3.40 | 3.13 | 2.98 | -0.05 | 0.05 | 0.04 | 2.38 | 2.84 | 2.75 | -0.03 | 0.08 | 0.02 | 1.911 | 0.695 | 62.69 | 14.7 |
| 9.0 | 3.33 | 3.03 | 2.89 | 0.02 | 0.02 | 0.00 | 2.49 | 2.87 | 2.77 | -0.03 | 0.06 | 0.01 | 1.896 | 0.714 | 65.13 | 14.8 |
| 9.1 | 3.30 | 2.98 | 2.89 | 0.00 | 0.03 | -0.02 | 2.52 | 2.85 | 2.73 | 0.01 | 0.03 | -0.07 | 1.889 | 0.714 | 65.90 | 14.7 |
| 9.2 | 3.34 | 2.96 | 2.92 | -0.02 | 0.06 | 0.07 | 2.58 | 2.92 | 2.90 | -0.04 | 0.05 | -0.14 | 1.902 | 0.737 | 68.70 | 15.2 |
| 9.3 | 3.37 | 2.83 | 2.66 | 0.05 | 0.03 | 0.19 | 2.77 | 2.99 | 3.06 | -0.06 | 0.09 | -0.07 | 1.887 | 0.779 | 73.47 | 15.7 |
| 9.4 | 3.24 | 2.68 | 2.43 | 0.08 | -0.03 | 0.18 | 2.98 | 2.93 | 2.90 | -0.02 | 0.08 | 0.05 | 1.848 | 0.795 | 75.71 | 15.5 |
| 9.5 | 3.04 | 2.69 | 2.48 | 0.09 | -0.04 | 0.12 | 3.07 | 2.80 | 2.78 | 0.03 | 0.01 | 0.08 | 1.832 | 0.787 | 75.82 | 15.2 |
| 9.6 | 2.88 | 2.80 | 2.47 | 0.06 | 0.00 | 0.11 | 3.03 | 2.81 | 2.81 | 0.06 | -0.02 | 0.08 | 1.828 | 0.789 | 76.75 | 15.2 |
| 9.7 | 2.89 | 2.85 | 2.45 | 0.06 | 0.04 | 0.09 | 3.00 | 2.96 | 2.77 | 0.06 | -0.01 | 0.10 | 1.833 | 0.794 | 78.03 | 15.3 |
| 9.8 | 2.87 | 2.79 | 2.51 | 0.05 | 0.06 | 0.08 | 3.11 | 3.12 | 2.81 | 0.12 | 0.02 | 0.10 | 1.842 | 0.817 | 81.17 | 15.7 |
| 9.9 | 2.82 | 2.66 | 2.44 | -0.04 | 0.04 | 0.07 | 3.18 | 3.23 | 2.93 | 0.14 | 0.07 | 0.12 | 1.834 | 0.849 | 85.22 | 16.2 |
| 10.0 | 2.71 | 2.54 | 2.34 | -0.09 | -0.02 | 0.05 | 3.35 | 3.26 | 2.90 | 0.06 | 0.06 | 0.12 | 1.815 | 0.873 | 88.50 | 16.4 |
| 10.1 | 2.51 | 2.46 | 2.38 | -0.04 | -0.02 | 0.04 | 3.38 | 3.32 | 2.93 | 0.01 | 0.01 | 0.13 | 1.801 | 0.890 | 91.13 | 16.6 |
| 10.2 | 2.43 | 2.35 | 2.31 | -0.01 | 0.01 | 0.04 | 3.34 | 3.36 | 3.06 | 0.04 | 0.00 | 0.13 | 1.787 | 0.911 | 94.14 | 16.8 |
| 10.3 | 2.42 | 2.27 | 2.17 | -0.04 | 0.03 | 0.03 | 3.40 | 3.44 | 3.11 | 0.06 | 0.03 | 0.18 | 1.777 | 0.933 | 97.36 | 17.2 |
| 10.4 | 2.33 | 2.06 | 2.05 | -0.06 | 0.01 | -0.05 | 3.61 | 3.52 | 3.11 | 0.04 | 0.06 | 0.20 | 1.758 | 0.971 | 102.35 | 17.7 |
| 10.5 | 2.00 | 1.86 | 1.97 | -0.06 | -0.04 | -0.09 | 3.72 | 3.43 | 3.08 | 0.00 | 0.05 | 0.15 | 1.714 | 0.995 | 105.93 | 17.9 |
| 10.6 | 1.74 | 1.81 | 1.90 | -0.04 | -0.03 | -0.09 | 3.64 | 3.37 | 3.09 | -0.01 | 0.00 | 0.13 | 1.679 | 1.002 | 107.68 | 17.9 |
| 10.7 | 1.53 | 1.75 | 1.77 | -0.01 | 0.02 | -0.10 | 3.51 | 3.36 | 3.09 | -0.01 | 0.01 | 0.12 | 1.644 | 1.010 | 109.53 | 17.9 |
| 10.8 | 1.44 | 1.65 | 1.69 | -0.01 | -0.02 | -0.13 | 3.36 | 3.42 | 3.00 | 0.02 | 0.07 | 0.09 | 1.616 | 1.008 | 110.36 | 17.8 |
| 10.9 | 1.38 | 1.45 | 1.69 | -0.01 | -0.07 | -0.12 | 3.29 | 3.43 | 2.96 | 0.04 | 0.02 | 0.06 | 1.592 | 1.013 | 111.92 | 17.8 |
| 11.0 | 1.26 | 1.27 | 1.65 | -0.05 | -0.05 | -0.11 | 3.24 | 3.33 | 3.01 | 0.07 | -0.03 | 0.05 | 1.562 | 1.022 | 113.96 | 17.9 |
| 11.1 | 1.13 | 1.13 | 1.52 | -0.13 | -0.02 | -0.12 | 3.10 | 3.18 | 3.01 | 0.04 | -0.04 | 0.03 | 1.518 | 1.021 | 114.81 | 17.8 |
| 11.2 | 1.11 | 1.11 | 1.44 | -0.10 | 0.00 | -0.09 | 2.92 | 3.02 | 2.90 | -0.06 | -0.04 | 0.00 | 1.485 | 0.992 | 112.63 | 17.1 |
| 11.3 | 1.16 | 1.14 | 1.48 | -0.04 | 0.03 | -0.07 | 2.84 | 2.94 | 2.90 | -0.05 | -0.03 | 0.02 | 1.486 | 0.974 | 111.53 | 16.7 |
| 11.4 | 1.13 | 1.11 | 1.33 | -0.05 | 0.03 | -0.06 | 2.79 | 2.94 | 2.95 | -0.05 | -0.01 | 0.03 | 1.469 | 0.985 | 113.79 | 16.9 |
| 11.5 | 1.15 | 1.03 | 1.23 | -0.02 | 0.02 | -0.07 | 2.71 | 2.87 | 2.80 | -0.08 | -0.01 | 0.06 | 1.441 | 0.969 | 112.95 | 16.4 |
| 11.6 | 1.19 | 1.01 | 1.24 | 0.02 | 0.03 | -0.11 | 2.72 | 2.80 | 2.71 | -0.05 | 0.00 | 0.04 | 1.435 | 0.956 | 112.42 | 16.2 |
| 11.7 | 1.13 | 0.96 | 1.24 | 0.01 | 0.02 | -0.09 | 2.75 | 2.73 | 2.65 | -0.01 | 0.01 | 0.01 | 1.421 | 0.955 | 113.20 | 16.1 |
| 11.8 | 1.03 | 0.93 | 1.29 | -0.03 | 0.03 | -0.09 | 2.69 | 2.65 | 2.64 | -0.01 | 0.02 | 0.00 | 1.406 | 0.946 | 113.10 | 15.9 |
| 11.9 | 0.99 | 0.91 | 1.26 | -0.03 | 0.00 | -0.06 | 2.58 | 2.55 | 2.68 | -0.06 | 0.03 | -0.01 | 1.390 | 0.937 | 113.01 | 15.7 |
| 12.0 | 1.01 | 0.97 | 1.19 | 0.01 | 0.01 | -0.06 | 2.48 | 2.44 | 2.67 | -0.08 | -0.01 | 0.04 | 1.379 | 0.918 | 111.71 | 15.2 |
| 12.1 | 1.06 | 1.05 | 1.14 | 0.05 | 0.03 | -0.10 | 2.43 | 2.43 | 2.62 | -0.04 | 0.02 | 0.05 | 1.378 | 0.904 | 110.89 | 14.8 |
| 12.2 | 1.12 | 1.09 | 1.13 | 0.04 | 0.00 | -0.13 | 2.41 | 2.45 | 2.57 | -0.01 | 0.03 | 0.02 | 1.384 | 0.896 | 110.76 | 14.7 |
| 12.3 | 1.13 | 1.06 | 1.12 | 0.03 | -0.01 | -0.12 | 2.45 | 2.52 | 2.53 | -0.01 | 0.02 | -0.02 | 1.386 | 0.903 | 112.52 | 14.8 |
| 12.4 | 1.10 | 0.98 | 1.14 | 0.03 | 0.00 | -0.11 | 2.45 | 2.48 | 2.52 | 0.00 | 0.00 | 0.00 | 1.375 | 0.903 | 113.43 | 14.8 |
| 12.5 | 1.11 | 1.00 | 1.12 | 0.02 | 0.02 | -0.15 | 2.43 | 2.40 | 2.53 | 0.01 | 0.02 | -0.02 | 1.371 | 0.896 | 113.50 | 14.7 |
| 13.0 | 0.94 | 0.93 | 1.01 | 0.02 | 0.01 | -0.09 | 2.40 | 2.36 | 2.46 | 0.01 | -0.01 | -0.10 | 1.333 | 0.904 | 119.12 | 14.8 |
| 13.5 | 0.92 | 0.89 | 1.10 | 0.01 | 0.06 | -0.09 | 2.27 | 2.35 | 2.42 | 0.01 | -0.03 | -0.10 | 1.325 | 0.885 | 121.12 | 14.4 |
| 14.0 | 0.87 | 0.87 | 1.00 | -0.03 | -0.04 | 0.06 | 2.55 | 2.45 | 2.76 | -0.07 | 0.13 | -0.18 | 1.352 | 0.956 | 135.66 | 16.1 |
| 14.5 | 0.64 | 0.40 | 0.30 | -0.04 | -0.03 | 0.04 | 2.25 | 2.33 | 2.65 | -0.02 | -0.03 | -0.02 | 1.204 | 1.001 | 147.11 | 17.8 |
| 15.0 | 0.56 | 0.47 | 0.26 | 0.02 | -0.02 | 0.09 | 2.30 | 2.17 | 2.17 | -0.04 | -0.01 | 0.00 | 1.159 | 0.955 | 145.20 | 16.9 |
| 15.5 | 0.24 | 0.29 | 0.02 | -0.02 | 0.04 | 0.00 | 2.36 | 2.19 | 2.10 | 0.04 | -0.08 | 0.03 | 1.097 | 1.010 | 158.62 | 19.0 |
| 16.0 | -0.21 | -0.04 | -0.15 | 0.03 | 0.06 | 0.02 | 2.27 | 2.15 | 1.95 | -0.03 | 0.08 | 0.02 | 0.998 | 1.063 | 172.46 | 22.1 |
| 16.5 | -0.18 | -0.13 | -0.12 | 0.01 | 0.02 | -0.02 | 1.53 | 1.70 | 1.47 | -0.03 | 0.02 | 0.01 | 0.846 | 0.928 | 155.15 | 20.8 |
| 17.0 | 0.03 | 0.03 | 0.01 | 0.00 | 0.00 | -0.04 | 1.57 | 1.49 | 1.42 | 0.00 | 0.03 | -0.03 | 0.870 | 0.858 | 147.75 | 17.8 |
| 17.5 | -0.01 | 0.06 | 0.13 | 0.02 | -0.04 | -0.05 | 1.46 | 1.44 | 1.35 | -0.01 | 0.02 | -0.01 | 0.859 | 0.825 | 146.26 | 16.9 |
| 18.0 | 0.06 | 0.03 | 0.14 | 0.02 | -0.02 | 0.02 | 1.39 | 1.33 | 1.30 | 0.02 | -0.02 | -0.05 | 0.843 | 0.796 | 145.24 | 16.3 |
| 18.5 | 0.09 | 0.07 | 0.23 | -0.01 | -0.02 | 0.04 | 1.31 | 1.33 | 1.30 | 0.02 | -0.01 | 0.01 | 0.852 | 0.772 | 144.78 | 15.4 |
| 19.0 | 0.02 | 0.03 | 0.11 | -0.04 | 0.01 | 0.02 | 1.38 | 1.32 | 1.40 | -0.02 | -0.02 | -0.01 | 0.842 | 0.810 | 156.08 | 16.9 |
| 19.5 | -0.20 | -0.16 | -0.11 | 0.01 | 0.04 | 0.01 | 1.17 | 1.28 | 1.36 | -0.01 | 0.02 | 0.02 | 0.749 | 0.847 | 167.31 | 20.8 |
| 20.0 | -0.27 | -0.22 | -0.31 | 0.01 | -0.01 | -0.04 | 1.03 | 1.01 | 1.12 | -0.01 | 0.02 | 0.05 | 0.639 | 0.823 | 166.77 | 24.0 |
| 20.5 | -0.19 | -0.20 | -0.23 | 0.01 | -0.01 | -0.04 | 0.82 | 0.86 | 0.90 | 0.00 | -0.02 | -0.02 | 0.584 | 0.739 | 153.50 | 23.5 |
| 21.0 | -0.14 | -0.13 | -0.14 | 0.02 | -0.02 | -0.04 | 0.70 | 0.73 | 0.75 | 0.01 | -0.01 | -0.02 | 0.549 | 0.663 | 141.06 | 22.8 |
| 21.5 | -0.09 | -0.11 | -0.11 | 0.00 | 0.00 | 0.00 | 0.62 | 0.63 | 0.66 | 0.00 | -0.01 | -0.03 | 0.520 | 0.612 | 133.29 | 22.5 |
| 22.0 | -0.01 | -0.05 | -0.08 | -0.01 | 0.01 | 0.00 | 0.58 | 0.58 | 0.60 | 0.00 | -0.02 | -0.01 | 0.521 | 0.564 | 125.81 | 20.8 |
| 22.5 | 0.03 | 0.00 | 0.00 | 0.00 | 0.01 | 0.01 | 0.49 | 0.46 | 0.47 | -0.01 | 0.00 | -0.01 | 0.492 | 0.479 | 109.20 | 19.9 |
| 23.0 | 0.08 | 0.08 | 0.07 | 0.00 | 0.02 | 0.02 | 0.45 | 0.43 | 0.45 | 0.01 | -0.01 | -0.01 | 0.512 | 0.430 | 100.17 | 17.1 |
| 23.5 | 0.11 | 0.12 | 0.08 | 0.00 | 0.01 | 0.02 | 0.43 | 0.41 | 0.41 | 0.01 | -0.01 | 0.00 | 0.516 | 0.402 | 95.76 | 16.1 |

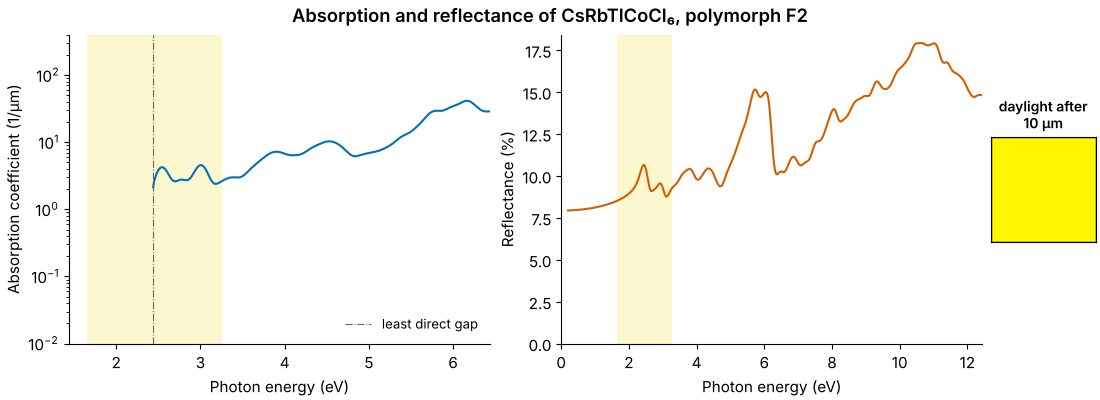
Ordering F2-1 (P1). The absorption coefficient of the mean permittivity (left), and the reflectance face on as a mean over polarisations, smoothed by 0.05 eV (middle), moved up by 0.72 eV to HSE06's gap. Yellow marks the visible range. The square is the colour of daylight after 10 µm of the crystal, with no loss to reflection.

Daylight that has passed 10 µm of the crystal has the CIELAB coordinates L* 96, a* -15, b* 134, which is yellow. With no shift it has L* 0, a* 1, b* 0, which is black. Daylight and the eye are the CIE's standards, D65 and the observer of 1931.

These are the most prominent peaks of the mean ε₂ between bands below 12 eV, after smoothing by 0.1 eV. The shares are those of the transitions within 0.25 eV of each, by the shells on which they start and end.

| Energy (eV) | ε₂ | Largest shares |
| --- | --- | --- |
| 2.58 | 0.46 | Co d → Tl s 27%, Cl p → Tl s 19% and Co d → Cl p 17% |
| 4.48 | 0.80 | Cl p → Tl s 32%, Cl p → Cl p 21% and Co d → Co d 14% |
| 6.08 | 2.33 | Cl p → Tl s 18%, Cl p → Cl p 14% and Cl p → Co d 13% |
| 10.48 | 3.39 | Cl p → Cs d 21%, Cl p → Rb d 11% and Cl p → Cl p 10% |

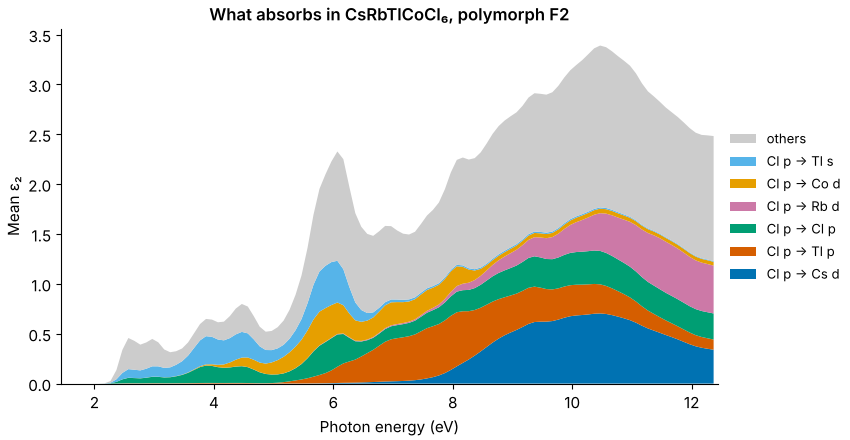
Ordering F2-1 (P1). The mean ε₂, moved up by 0.72 eV to HSE06's gap, smoothed by 0.1 eV and split by the shells on which its transitions start and end. The shares are those at the coarser mesh's points, by the states' weights in the atoms' spheres.

#### Energy loss and films

A fast electron loses energy in proportion to −Im(1/ε), which peaks at a plasmon, where ε₁ passes through zero. A peak at which ε₁ stays far from zero comes from transitions between bands, and the main plasmon can lie above the range shown. Local fields, which are left out, move such peaks, and transitions above 30 eV count here only by their static part. The curve is highest near the end of its range, and isn't reliable there, since local fields can damp such a rise strongly and the calculated bands are running out.

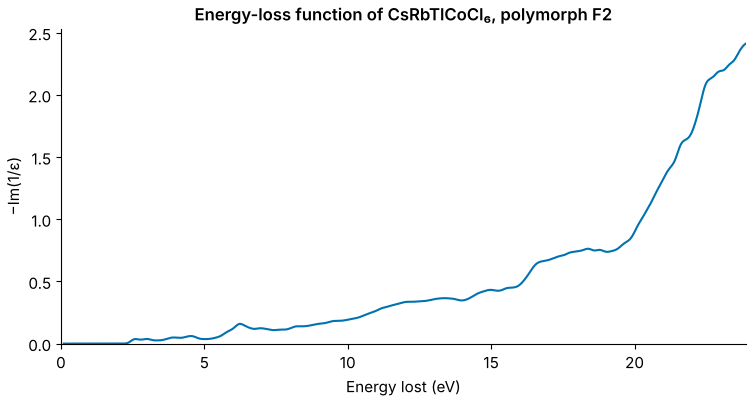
Ordering F2-1 (P1). The loss function of the mean permittivity, as fast electrons would see it at small angles, moved up by 0.72 eV to HSE06's gap, smoothed by 0.1 eV.

A free-standing film of thickness d passes the share |(1 − r²) e^(iδ) / (1 − r² e^(2iδ))|² of the light, with r = (√ε − 1)/(√ε + 1) and δ = 2π √ε d/λ. The table gives it in %, for the mean permittivity.

| Wavelength (nm) | 50 nm | 200 nm | 1000 nm |
| --- | --- | --- | --- |
| 193 | 21.2 | 0.3 | 0.0 |
| 248 | 60.4 | 20.7 | 0.1 |
| 355 | 60.0 | 46.3 | 3.7 |
| 405 | 60.0 | 39.5 | 1.6 |
| 486 | 57.9 | 32.9 | 1.2 |
| 589 | 76.2 | 80.2 | 74.6 |
| 656 | 79.9 | 94.3 | 73.1 |
| 1064 | 90.9 | 78.1 | 74.5 |
| 1550 | 95.4 | 72.7 | 79.2 |
| 2500 | 98.2 | 81.3 | 73.6 |

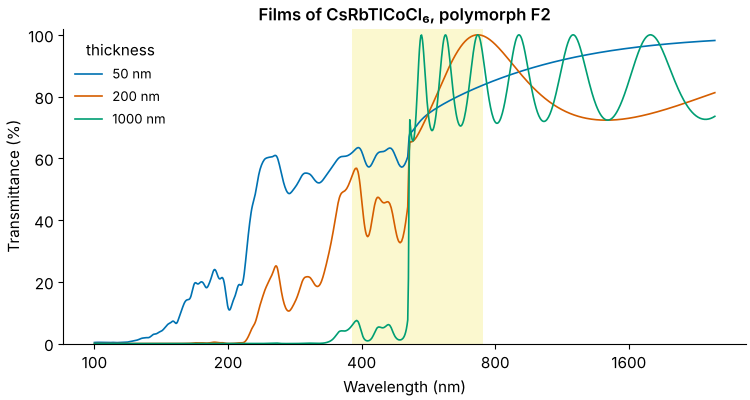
Ordering F2-1 (P1). The transmittance of free-standing films of fine grains, with their interference fringes, moved up by 0.72 eV to HSE06's gap. Yellow marks the visible range.

#### Refractive index

Under the gap the principal indices are the roots of the tensor's eigenvalues, and the birefringence is the greatest less the least. The lattice's part, which lowers the index in the infrared, is left out.

| Wavelength (nm) | Least | Middle | Greatest | Mean | Birefringence |
| --- | --- | --- | --- | --- | --- |
| 589 | 1.841 | 1.853 | 1.907 | 1.867 | 0.066 |
| 656 | 1.823 | 1.831 | 1.872 | 1.842 | 0.049 |
| 1064 | 1.789 | 1.794 | 1.823 | 1.802 | 0.033 |
| 1550 | 1.781 | 1.784 | 1.811 | 1.792 | 0.031 |
| 2500 | 1.776 | 1.780 | 1.806 | 1.787 | 0.029 |
| 5000 | 1.774 | 1.777 | 1.803 | 1.785 | 0.029 |

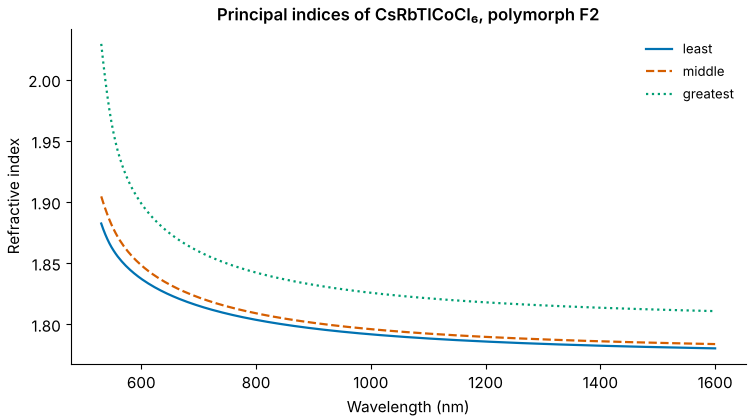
Ordering F2-1 (P1). The three principal refractive indices where the crystal doesn't absorb by direct transitions, moved up by 0.72 eV to HSE06's gap. The lattice's part is left out.

Up to 1.83 eV the mean permittivity fits Sellmeier's form n² = 2.6612 + 0.5224 λ²/(λ² − 0.12216), with λ in µm, and misses by 2.8e-04 as a root mean square. From it come the group index, n − λ dn/dλ, and the dispersion of the group velocity, λ³/(2πc²) d²n/dλ². The lattice's part, which turns the dispersion negative in the infrared, is left out.

| Wavelength (nm) | Index | Group index | Dispersion (fs²/mm) |
| --- | --- | --- | --- |
| 1064 | 1.802 | 1.841 | 256 |
| 1550 | 1.792 | 1.809 | 145 |
| 2500 | 1.787 | 1.793 | 81 |

#### As a solar absorber

A film of thickness d with a mirror behind it absorbs the share 1 − exp(−2αd) of each energy in the standard spectrum AM1.5G (ASTM G173, 1000 W/m²), which gives its short-circuit current J. Its dark current is taken as the emission of a perfect absorber with its gap of 2.3012 eV, without spin–orbit coupling, at 300 K: J₀ = 2πq (kT)³ (x² + 2x + 2) exp(−x)/(h³c²) = 4.87e-33 mA/cm², with q the electron's charge and x the gap over kT. So a weak edge lowers the current, and isn't allowed to raise the open-circuit voltage, V = kT ln(J/J₀ + 1)/q. The efficiency is the greatest power on the diode's curve, J × V × the fill factor, over the sunlight's. All the sunlight above the gap would give 8.9 mA/cm² and 16.5%, which is Shockley and Queisser's limit. Defects, reflection and transport are left out.

| Thickness (nm) | J (mA/cm²) | Share of the light above the gap (%) | V (V) | Fill factor | Efficiency (%) |
| --- | --- | --- | --- | --- | --- |
| 50 | 1.99 | 22 | 1.941 | 0.930 | 3.6 |
| 100 | 3.40 | 38 | 1.955 | 0.930 | 6.2 |
| 200 | 5.10 | 57 | 1.966 | 0.931 | 9.3 |
| 500 | 6.69 | 75 | 1.973 | 0.931 | 12.3 |
| 1000 | 6.97 | 78 | 1.974 | 0.931 | 12.8 |
| 2000 | 6.99 | 78 | 1.974 | 0.931 | 12.8 |
| 5000 | 6.99 | 78 | 1.974 | 0.931 | 12.8 |

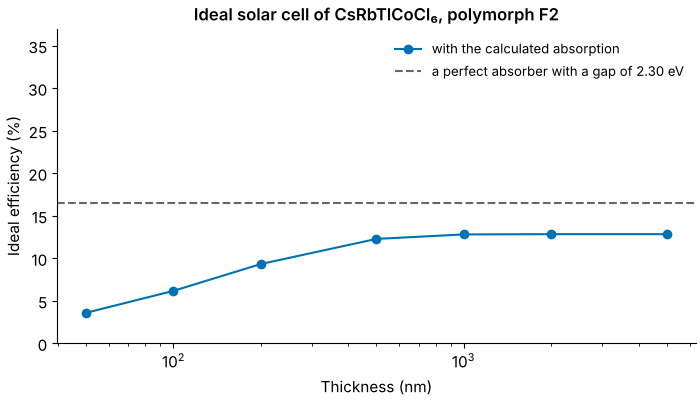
Ordering F2-1 (P1). An ideal solar cell's efficiency against the film's thickness, with two passes of the light and a perfect absorber's dark current.

#### Error bars

Each value was found again from the coarser mesh's spectrum, and with the gap raised by its own error bar. Its error bar is the root of the sum of the two changes' squares. That covers the sampling of the Brillouin zone alone. The last column has each value with r²SCAN+rVV10+U's own gap, and so shows how much it hangs on the functional. Neither covers excitons, local fields or the lattice's motion.

|  | Finer mesh | Coarser mesh | Gap raised by its error bar | ± | With no shift |
| --- | --- | --- | --- | --- | --- |
| Mean electronic permittivity after the shift | 3.183 | 3.202 | 3.178 | 0.019 | 3.398 |
| Least principal permittivity | 3.145 | 3.149 | 3.140 | 0.006 | 3.349 |
| Greatest principal permittivity | 3.248 | 3.254 | 3.242 | 0.008 | 3.480 |
| Mean index at 589 nm | 1.8670 | 1.8741 | 1.8632 | 0.0080 | – |
| Birefringence at 589 nm without local fields | 0.0658 | 0.0707 | 0.0635 | 0.0054 | – |
| Energy at which absorption first reaches 1 per µm (eV) | 2.438 | 2.438 | 2.458 | 0.020 | 1.730 |
| Absorption 0.5 eV above the least direct gap (1/µm) | 3.81 | 3.56 | 3.83 | 0.25 | 2.83 |
| Absorption 1 eV above the least direct gap (1/µm) | 2.98 | 3.44 | 3.00 | 0.46 | 2.32 |
| Ideal solar efficiency of a 500 nm film (%) | 12.28 | 12.10 | 11.95 | 0.38 | 23.28 |
| Ideal solar efficiency of a 2 µm film (%) | 12.84 | 12.84 | 12.48 | 0.36 | 25.75 |
| Solar limit of a perfect absorber with the same gap (%) | 16.47 | 16.47 | 16.06 | 0.42 | 30.84 |
| Reflectance at 589 nm (%) | 9.15 | 9.25 | 9.09 | 0.12 | 9.71 |

The error bar of HSE06's gaps is the 0.0200 eV between its two meshes, and covers the mesh alone.

### Ordering F2-143 (P1)

#### Set-up

The cell has 40 atoms, and these vectors in Å, which fix the axes x, y and z and all fractional coordinates: a₁ = (7.1493, 0.0000, 0.0000); a₂ = (0.2204, 12.9702, 0.0000); a₃ = (3.3447, 1.3840, 13.1251). The ground state is that of r²SCAN+rVV10 in VASP, at 600 eV on a 3×2×2 mesh, with 368 valence electrons. A Hubbard U − J of 2.2 eV on the d shell of Co is added, as calculated in VASP for this composition, chosen within the range tried to match HSE06's moment, and the structure is kept as it was relaxed, without a U and with the relaxation's own spins. The spins are parallel, as in the relaxation, which need not be the lowest order.

```
       N       E                     dE             d eps       ncg     rms          rms(c)
DAV:   1     0.526816131511E+04    0.52682E+04   -0.17436E+05 13140   0.194E+03
DAV:   2     0.601506145539E+03   -0.46667E+04   -0.44048E+04 11970   0.760E+02
DAV:   3    -0.544029850252E+03   -0.11455E+04   -0.10747E+04 14880   0.409E+02
DAV:   4    -0.737102165120E+03   -0.19307E+03   -0.18846E+03 15360   0.204E+02
DAV:   5    -0.762161960541E+03   -0.25060E+02   -0.24631E+02 15330   0.932E+01
DAV:   6    -0.766807847416E+03   -0.46459E+01   -0.45872E+01 15360   0.358E+01    0.677E+02
DAV:   7    -0.638956333907E+03    0.12785E+03   -0.74682E+01 13800   0.765E+01    0.233E+02
DAV:   8    -0.630290521232E+03    0.86658E+01   -0.46560E+01 15360   0.597E+01    0.111E+02
DAV:   9    -0.629030972774E+03    0.12595E+01   -0.16050E+01 15075   0.320E+01    0.250E+01
DAV:  10    -0.629264085273E+03   -0.23311E+00   -0.88974E+00 14925   0.183E+01    0.251E+01
DAV:  11    -0.629635420366E+03   -0.37134E+00   -0.27085E+00 15090   0.101E+01    0.357E+01
DAV:  12    -0.629893402292E+03   -0.25798E+00   -0.16738E+00 15300   0.775E+00    0.390E+01
DAV:  13    -0.630322323463E+03   -0.42892E+00   -0.39860E-01 15360   0.545E+00    0.410E+01
DAV:  14    -0.631569295874E+03   -0.12470E+01   -0.39404E+00 15090   0.326E+01    0.209E+01
DAV:  15    -0.630432978946E+03    0.11363E+01   -0.53467E+00 15330   0.250E+01    0.115E+01
DAV:  16    -0.631119100177E+03   -0.68612E+00   -0.18810E+00 14865   0.188E+01    0.103E+01
DAV:  17    -0.631395365717E+03   -0.27627E+00   -0.52235E-01 15360   0.990E+00    0.102E+01
DAV:  18    -0.631667939341E+03   -0.27257E+00   -0.13022E-01 14640   0.834E+00    0.703E+00
DAV:  19    -0.632009969040E+03   -0.34203E+00   -0.44370E-01 13995   0.149E+01    0.846E+00
DAV:  20    -0.632018285602E+03   -0.83166E-02   -0.17167E-01 14985   0.669E+00    0.406E+00
DAV:  21    -0.632054259471E+03   -0.35974E-01   -0.12256E-01 14775   0.793E+00    0.376E+00
DAV:  22    -0.632072475413E+03   -0.18216E-01   -0.31231E-02 15060   0.211E+00    0.330E+00
DAV:  23    -0.632085844849E+03   -0.13369E-01   -0.11303E-02 15330   0.221E+00    0.240E+00
DAV:  24    -0.632098714130E+03   -0.12869E-01   -0.18320E-02 14835   0.351E+00    0.287E+00
DAV:  25    -0.632104010471E+03   -0.52963E-02   -0.94045E-03 14835   0.198E+00    0.150E+00
DAV:  26    -0.632121858060E+03   -0.17848E-01   -0.28647E-02 15165   0.359E+00    0.191E+00
DAV:  27    -0.632122268747E+03   -0.41069E-03   -0.79483E-03 14940   0.807E-01    0.222E+00
DAV:  28    -0.632122622838E+03   -0.35409E-03   -0.14477E-03 14265   0.356E-01    0.254E+00
DAV:  29    -0.632127637324E+03   -0.50145E-02   -0.35074E-03 14985   0.107E+00    0.942E-01
DAV:  30    -0.632131467603E+03   -0.38303E-02   -0.54539E-03 14865   0.162E+00    0.200E+00
DAV:  31    -0.632133128928E+03   -0.16613E-02   -0.27813E-03 14010   0.935E-01    0.172E+00
DAV:  32    -0.632135531450E+03   -0.24025E-02   -0.19805E-03 14580   0.856E-01    0.150E+00
DAV:  33    -0.632135491444E+03    0.40005E-04   -0.72164E-04 14490   0.358E-01    0.183E+00
DAV:  34    -0.632139628574E+03   -0.41371E-02   -0.37493E-03 14610   0.163E+00    0.101E+00
DAV:  35    -0.632141648354E+03   -0.20198E-02   -0.39090E-03 14820   0.999E-01    0.989E-01
DAV:  36    -0.632142308014E+03   -0.65966E-03   -0.10794E-03 13725   0.289E-01    0.141E+00
DAV:  37    -0.632142450443E+03   -0.14243E-03   -0.24558E-04 10875   0.363E-01    0.114E+00
DAV:  38    -0.632143593278E+03   -0.11428E-02   -0.19878E-03 14475   0.111E+00    0.494E-01
DAV:  39    -0.632144442185E+03   -0.84891E-03   -0.21286E-03 14370   0.827E-01    0.741E-01
DAV:  40    -0.632144702306E+03   -0.26012E-03   -0.61476E-04 14580   0.336E-01    0.563E-01
DAV:  41    -0.632145139101E+03   -0.43680E-03   -0.35018E-04 11430   0.382E-01    0.406E-01
DAV:  42    -0.632145743820E+03   -0.60472E-03   -0.80801E-04 12990   0.522E-01    0.836E-01
DAV:  43    -0.632146032931E+03   -0.28911E-03   -0.57532E-04 12810   0.346E-01    0.217E-01
DAV:  44    -0.632146156319E+03   -0.12339E-03   -0.17624E-04 10095   0.113E-01    0.379E-01
DAV:  45    -0.632146213363E+03   -0.57045E-04   -0.33185E-05  7320   0.821E-02    0.360E-01
DAV:  46    -0.632146414433E+03   -0.20107E-03   -0.71438E-05  8445   0.171E-01    0.490E-01
DAV:  47    -0.632146775660E+03   -0.36123E-03   -0.33913E-04 11535   0.336E-01    0.857E-01
DAV:  48    -0.632146851373E+03   -0.75713E-04   -0.94895E-05  8760   0.151E-01    0.686E-01
DAV:  49    -0.632147129193E+03   -0.27782E-03   -0.45660E-04 13050   0.432E-01    0.464E-01
DAV:  50    -0.632147254588E+03   -0.12540E-03   -0.43575E-04 13425   0.141E-01    0.632E-01
DAV:  51    -0.632147269484E+03   -0.14896E-04   -0.45086E-05  7545   0.387E-02    0.772E-01
DAV:  52    -0.632147254230E+03    0.15254E-04   -0.67960E-05  8805   0.184E-01    0.383E-01
DAV:  53    -0.632147440529E+03   -0.18630E-03   -0.89800E-05  9195   0.212E-01    0.268E-01
DAV:  54    -0.632147730180E+03   -0.28965E-03   -0.32054E-04 11175   0.346E-01    0.392E-01
DAV:  55    -0.632147862319E+03   -0.13214E-03   -0.90985E-05  7980   0.155E-01    0.364E-01
DAV:  56    -0.632148142032E+03   -0.27971E-03   -0.47285E-04 11775   0.428E-01    0.254E-01
DAV:  57    -0.632148318025E+03   -0.17599E-03   -0.32485E-04 11460   0.322E-01    0.204E-01
DAV:  58    -0.632148425677E+03   -0.10765E-03   -0.95817E-05  8565   0.170E-01    0.284E-01
DAV:  59    -0.632148507854E+03   -0.82177E-04   -0.72105E-05  8055   0.183E-01    0.223E-01
DAV:  60    -0.632148568095E+03   -0.60242E-04   -0.11856E-04  8160   0.134E-01    0.219E-01
DAV:  61    -0.632148631352E+03   -0.63257E-04   -0.72385E-05  7545   0.132E-01    0.183E-01
DAV:  62    -0.632148703799E+03   -0.72446E-04   -0.11825E-04  8385   0.159E-01    0.205E-01
DAV:  63    -0.632148740170E+03   -0.36371E-04   -0.71291E-05  7365   0.824E-02    0.155E-01
DAV:  64    -0.632148766210E+03   -0.26040E-04   -0.12296E-05  5550   0.679E-02    0.133E-01
DAV:  65    -0.632148831379E+03   -0.65169E-04   -0.59609E-05  7665   0.171E-01    0.742E-02
DAV:  66    -0.632148875404E+03   -0.44025E-04   -0.56285E-05  7230   0.975E-02    0.437E-02
DAV:  67    -0.632148891716E+03   -0.16312E-04   -0.10066E-04  7275   0.390E-02    0.502E-02
DAV:  68    -0.632148897393E+03   -0.56773E-05   -0.24061E-06  4560   0.362E-02
   1 F= -.63214890E+03 E0= -.63214890E+03  d E =-.921485E-43  mag=    12.0006
```

Its density was then held while many empty bands were found on other meshes. ε₂ is the sum of the squared dipoles of all the vertical transitions at each energy, broadened by Gaussians of 0.1 eV, since tetrahedra need too much memory in so large a cell. This treats electrons and holes as independent, so it has no excitons, no local fields and no transitions that need a phonon. These are the optical run's main settings.

```
ENCUT = 600
NBANDS = 526
ISMEAR = 0
SIGMA = 0.1
ISPIN = 2
LDAU = True
LDAUL = -1 2 -1 -1 -1
LDAUU = 0.0 2.2 0.0 0.0 0.0
METAGGA = R2SCAN
LUSE_VDW = True
BPARAM = 11.95
CPARAM = 0.0093
ICHARG = 11
LOPTICS = True
OMEGAMAX = 120
NEDOS = 12001
CSHIFT = 1e-06
```

#### Convergence

On the 2×1×1 mesh VASP's real part begins with the static tensor:

```
  frequency dependent      REAL DIELECTRIC FUNCTION (independent particle, no local field effects) density-density
     E(ev)        X           Y           Z
    0.000000    3.362977    3.272940    3.255039
```

On the 3×2×2 mesh VASP's real part begins with the static tensor:

```
  frequency dependent      REAL DIELECTRIC FUNCTION (independent particle, no local field effects) density-density
     E(ev)        X           Y           Z
    0.000000    3.295421    3.264062    3.251346
```

| Mesh | Distinct points | Bands | Complete to (eV) | Least direct gap (eV) | ε₁(0) along x | Along y | Along z | Mean |
| --- | --- | --- | --- | --- | --- | --- | --- | --- |
| 2×1×1 | 2 | 540 | 23.25 | 1.793 | 3.363 | 3.273 | 3.255 | 3.297 |
| 3×2×2 | 8 | 540 | 23.25 | 1.793 | 3.295 | 3.264 | 3.251 | 3.270 |

A run is complete up to its top band's lowest level, measured from the valence top. VASP rounds the number of bands up to suit its processors, so two meshes can have unlike numbers. The finer mesh is the one used from here on. As a check, the static limit was also summed directly from the dipoles at the mesh's points, as ε = 1 + (8π e²/V) Σ w r²/ΔE, where r² is the squared dipole as a mean over x, y and z, with e² = 14.400 eV Å, V = 1217.06 Å³ and w each point's weight with its spins. That gives 3.270, against 3.270 from VASP. Up to 21 eV, where both runs are complete, this sum is 3.228 on the coarser mesh and 3.201 on the finer. The table shows how this sum and the oscillator strengths build up with the transitions' energy.

| Up to (eV) | ε₁(0) so far | Electrons' worth of strength |
| --- | --- | --- |
| 2 | 1.001 | 0.00 |
| 3 | 1.045 | 0.28 |
| 4 | 1.161 | 1.55 |
| 5 | 1.260 | 3.39 |
| 6 | 1.497 | 9.62 |
| 7 | 1.663 | 15.79 |
| 8 | 1.839 | 24.63 |
| 9 | 2.055 | 38.41 |
| 10 | 2.269 | 55.44 |
| 12 | 2.587 | 88.96 |
| 14 | 2.820 | 123.66 |
| 16 | 3.002 | 159.53 |
| 18 | 3.106 | 185.83 |
| 20 | 3.179 | 209.06 |
| 22 | 3.217 | 223.71 |
| 24 | 3.239 | 233.82 |
| 26 | 3.251 | 240.31 |
| 28 | 3.258 | 244.49 |
| 30 | 3.262 | 247.96 |
| all | 3.270 | 259.20 |

A complete set of bands would give about the cell's 368 electrons, so 109 are missing, all in transitions above 23.25 eV. One electron's strength at the energy ΔE adds (4π e² ħ²/mV)/ΔE² = 1.13 eV²/ΔE² to the static permittivity. So the permittivity here is too low, by at most 109 × 1.13/23.25² = 0.23, and by less as far as those transitions lie higher.

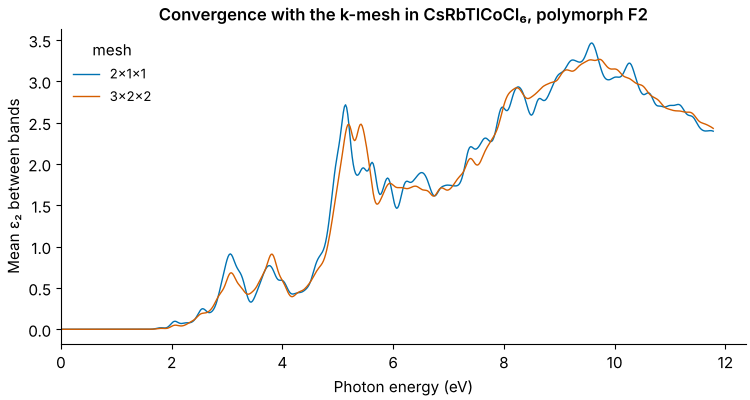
Ordering F2-143 (P1). The mean ε₂ of transitions between bands on each k-mesh, as calculated, with no shift and no further smoothing.

#### The gap

The band edges were sought on the finer mesh and in a further run at the held density, at Γ and at the points where the band edges lay without a U. These are VASP's levels in eV round the gap, where the edges and the least direct gap lie.

```
 spin component 2
 k-point     1 :       0.0000    0.0000    0.0000
  band No.  band energies     occupation
    177       0.4251      1.00000
    178       0.4345      1.00000
    179       2.2271      0.00000
    180       2.4771      0.00000
 spin component 1
 k-point     1 :       0.0000    0.0000    0.0000
  band No.  band energies     occupation
    189      -0.0157      1.00000
    190       0.0840      1.00000
    191       2.2176      0.00000
    192       2.5126      0.00000
```

So r²SCAN+rVV10+U has the valence top at Γ, spin 2 and the conduction bottom at Γ, spin 1, and its gap is 2.2176 − 0.4345 = 1.783 eV. The least direct gap is 1.793 eV, at Γ, spin 2.

A semilocal functional tends to make gaps too narrow, so the levels were calculated again in the hybrid HSE06, with no U. A gap needs fewer k-points than a spectrum does. It was run at 500 eV on a 2×1×1 mesh, with the points where the band edges lay without a U added at no weight where the mesh lacks them. r²SCAN+U was run first with the same settings and no rVV10, to give the starting orbitals and a gap to compare with.

```
 spin component 1
 k-point     1 :       0.0000    0.0000    0.0000
  band No.  band energies     occupation
    189      -0.0009      1.00000
    190       0.0983      1.00000
    191       2.2373      0.00000
    192       2.5324      0.00000
 k-point     2 :       0.5000    0.0000    0.0000
  band No.  band energies     occupation
    189       0.0124      1.00000
    190       0.0498      1.00000
    191       2.5290      0.00000
    192       2.8997      0.00000
 spin component 2
 k-point     1 :       0.0000    0.0000    0.0000
  band No.  band energies     occupation
    177       0.4322      1.00000
    178       0.4382      1.00000
    179       2.2470      0.00000
    180       2.5091      0.00000
 k-point     2 :       0.5000    0.0000    0.0000
  band No.  band energies     occupation
    177       0.4119      1.00000
    178       0.4232      1.00000
    179       2.5381      0.00000
    180       2.8772      0.00000
```

Its gap is 2.2373 − 0.4382 = 1.799 eV, and its least direct gap among these few points 1.809 eV. The hybrid then took these settings and cycles.

```
ENCUT = 500
NBANDS = 210
ISPIN = 2
GGA = PE
LHFCALC = True
HFSCREEN = 0.20787
PRECFOCK = Fast
```

```
       N       E                     dE             d eps       ncg     rms          rms(c)
DAV:   1    -0.192720829641E+03   -0.19272E+03   -0.53584E+00  2400   0.149E+01    0.239E+01
DAV:   2    -0.192768986133E+03   -0.48156E-01   -0.40717E-01  3240   0.580E+00    0.226E+01
DAV:   3    -0.192770864849E+03   -0.18787E-02   -0.50355E-02  3060   0.287E+00    0.178E+01
DAV:   4    -0.192770880299E+03   -0.15450E-04   -0.12361E-02  2250   0.589E-01    0.139E+01
DAV:   5    -0.192770519511E+03    0.36079E-03   -0.50096E-03  1740   0.685E-01    0.107E+01
DAV:   6    -0.192770203058E+03    0.31645E-03   -0.19415E-03  1560   0.474E-01    0.825E+00
DAV:   7    -0.192770029539E+03    0.17352E-03   -0.17088E-03  1620   0.360E-01
   1 F= -.19277003E+03 E0= -.19277003E+03  d E =-.426034-119  mag=    12.0000
```

These are its levels at every point that was run.

```
 spin component 1
 k-point     1 :       0.0000    0.0000    0.0000
  band No.  band energies     occupation
    189      -0.4751      1.00000
    190      -0.4630      1.00000
    191       2.5265      0.00000
    192       2.8120      0.00000
 k-point     2 :       0.5000    0.0000    0.0000
  band No.  band energies     occupation
    189      -0.4910      1.00000
    190      -0.3946      1.00000
    191       2.8450      0.00000
    192       3.2132      0.00000
 spin component 2
 k-point     1 :       0.0000    0.0000    0.0000
  band No.  band energies     occupation
    177      -0.3037      1.00000
    178      -0.2593      1.00000
    179       2.5332      0.00000
    180       2.7886      0.00000
 k-point     2 :       0.5000    0.0000    0.0000
  band No.  band energies     occupation
    177      -0.3187      1.00000
    178      -0.2450      1.00000
    179       2.8513      0.00000
    180       3.1900      0.00000
```

The valence top lies at (0.5, 0, 0) in spin 2 and the conduction bottom at Γ in spin 1, so the gap is 2.5265 − (-0.2450) = 2.772 eV. Among these points the least direct gap is 2.792 eV, at Γ. At the same settings the hybrid thus changes the gap by +0.972 eV. Those settings, with no rVV10, a lower cutoff and fewer points, take the gap from r²SCAN+rVV10+U's 1.783 to 1.799 eV, which no error bar here covers. Against the gap of the spectrum's own bands, HSE06's lies 2.7715 − 1.7831 = 0.9884 eV higher. Moving all their empty levels up by that puts their least direct gap at 1.793 + 0.988 = 2.78 eV.

These are the gaps within each spin, from the levels of those two runs.

| Spin | r²SCAN+U (eV) | HSE06 (eV) | Change |
| --- | --- | --- | --- |
| 1 | 2.139 | 2.922 | +0.783 |
| 2 | 1.809 | 2.778 | +0.969 |

So one shift doesn't suit every transition. The table of error bars also has the values with all of them moved by 0.783 eV, which shows what that could do to the permittivity and index, and doesn't apply to the edge.

For an error bar both were run again on a 1×1×1 mesh. First r²SCAN+U, then HSE06:

```
 spin component 2
 k-point     1 :       0.0000    0.0000    0.0000
  band No.  band energies     occupation
    177       0.4505      1.00000
    178       0.4589      1.00000
    179       2.2809      0.00000
    180       2.5656      0.00000
 spin component 1
 k-point     1 :       0.0000    0.0000    0.0000
  band No.  band energies     occupation
    189       0.0243      1.00000
    190       0.1382      1.00000
    191       2.2710      0.00000
    192       2.5882      0.00000
```

```
 spin component 2
 k-point     1 :       0.0000    0.0000    0.0000
  band No.  band energies     occupation
    177      -0.2940      1.00000
    178      -0.2324      1.00000
    179       2.5870      0.00000
    180       2.8706      0.00000
 spin component 1
 k-point     1 :       0.0000    0.0000    0.0000
  band No.  band energies     occupation
    189      -0.4691      1.00000
    190      -0.4551      1.00000
    191       2.5802      0.00000
    192       2.8936      0.00000
```

Here the gaps are 2.2710 − 0.4589 = 1.812 eV and 2.5802 − (-0.2324) = 2.813 eV, so the hybrid's change is +1.001 eV. HSE06's gaps on the two meshes differ by |2.7715 − 2.8126| = 0.0411 eV.

Spin–orbit coupling was left out, since without a U no p, d or f shell of arsenic or a heavier element makes up 5% of either band edge.

#### Which transitions are allowed

A transition's oscillator strength along an axis is f = ΔE |r|² / (ħ²/2m), with r the dipole between its two states, read from VASP's file WAVEDER. It is added up over degenerate levels, for one spin. ħ²/2m is 3.810 eV Å². Here and below, physical constants are CODATA's. V1 is the highest filled band and C1 the lowest empty one. Here a transition counts as allowed if f reaches 0.05 along some axis, as forbidden if it stays under 0.001, and as weak in between. These are the lowest at the points of the further run, among those from at most the 11 highest filled bands to at most the 7 lowest empty ones, with r²SCAN+rVV10+U's own energies.

At Γ:

| ΔE (eV) | Spin | From | To | r² along x, y, z (Å²) | f along x | f along y | f along z | Kind |
| --- | --- | --- | --- | --- | --- | --- | --- | --- |
| 1.793 | 2 | V1 (Co d 78% and Cl p 20%) | C1 (Tl s 58% and Cl p 34%) | 0.0038, 0.0156, 0.0066 | 0.0018 | 0.0073 | 0.0031 | weak |
| 1.802 | 2 | V2 (Co d 78% and Cl p 19%) | C1 (Tl s 58% and Cl p 34%) | 0.0005, 0.0052, 0.0087 | 0.0002 | 0.0024 | 0.0041 | weak |
| 1.931 | 2 | V3 (Co d 80% and Cl p 19%) | C1 (Tl s 58% and Cl p 34%) | 0.0002, 0.0012, 0.0004 | 0.0001 | 0.0006 | 0.0002 | forbidden |
| 2.018 | 2 | V4 (Co d 80% and Cl p 18%) | C1 (Tl s 58% and Cl p 34%) | 0.0011, 0.0034, 0.0015 | 0.0006 | 0.0018 | 0.0008 | weak |
| 2.043 | 2 | V1 (Co d 78% and Cl p 20%) | C2 (Tl s 56% and Cl p 33%) | 0.0082, 0.0015, 0.0968 | 0.0044 | 0.0008 | 0.0519 | allowed |
| 2.048 | 2 | V5 (Co d 83% and Cl p 16%) | C1 (Tl s 58% and Cl p 34%) | 0.0018, 0.0001, 0.0000 | 0.0009 | 0.0000 | 0.0000 | forbidden |
| 2.052 | 2 | V2 (Co d 78% and Cl p 19%) | C2 (Tl s 56% and Cl p 33%) | 0.0004, 0.0016, 0.0825 | 0.0002 | 0.0009 | 0.0445 | weak |
| 2.134 | 1 | V1 (Cl p 62% and Co d 36%) | C1 (Tl s 59% and Cl p 34%) | 0.0050, 0.0000, 0.0001 | 0.0028 | 0.0000 | 0.0000 | weak |
| 2.151 | 2 | V6 (Co d 83% and Cl p 14%) | C1 (Tl s 58% and Cl p 34%) | 0.0000, 0.0003, 0.0053 | 0.0000 | 0.0002 | 0.0030 | weak |
| 2.181 | 2 | V3 (Co d 80% and Cl p 19%) | C2 (Tl s 56% and Cl p 33%) | 0.0066, 0.0000, 0.0021 | 0.0038 | 0.0000 | 0.0012 | weak |
| 2.233 | 1 | V2 (Cl p 53%, Co d 24% and Tl s 20%) | C1 (Tl s 59% and Cl p 34%) | 0.0008, 0.0414, 0.0078 | 0.0005 | 0.0243 | 0.0046 | weak |
| 2.268 | 2 | V4 (Co d 80% and Cl p 18%) | C2 (Tl s 56% and Cl p 33%) | 0.0017, 0.0032, 0.0380 | 0.0010 | 0.0019 | 0.0226 | weak |

The lowest transition, at Γ, goes from Co d 78% and Cl p 20% to Tl s 58% and Cl p 34%. It is weak, with f = 0.007 along y. The lowest allowed one at the points listed lies 0.250 eV higher, at Γ.

#### The spectrum

These are rows of VASP's imaginary part, every 0.1 eV and then every 0.5, on the 3×2×2 mesh, from just under the gap, before any shift.

```
  frequency dependent IMAGINARY DIELECTRIC FUNCTION (independent particle, no local field effects) density-density
     E(ev)      X         Y         Z
    1.500000    0.000001    0.000001    0.000001
    1.600000    0.000122    0.000196    0.000159
    1.700000    0.002638    0.003863    0.003812
    1.800000    0.007910    0.010787    0.013739
    1.900000    0.005076    0.008505    0.017360
    2.000000    0.011757    0.024589    0.073931
    2.100000    0.019157    0.038234    0.083264
    2.200000    0.022972    0.043346    0.056891
    2.300000    0.037508    0.050202    0.126533
    2.400000    0.074258    0.084984    0.182133
    2.500000    0.108896    0.142140    0.278457
    2.600000    0.090778    0.198412    0.297612
    2.700000    0.145471    0.200696    0.355904
    2.800000    0.348128    0.275900    0.399151
    2.900000    0.693684    0.275145    0.388013
    3.000000    1.263296    0.218672    0.310016
    3.100000    1.410221    0.282462    0.336241
    3.200000    0.933894    0.389588    0.338657
    3.300000    0.648664    0.392956    0.351844
    3.400000    0.390685    0.369506    0.496976
    3.500000    0.345024    0.551535    0.551477
    3.600000    0.515255    0.708847    0.589085
    3.700000    0.662858    0.685635    0.875309
    3.800000    0.613371    0.888887    1.218002
    3.900000    0.425321    0.823836    1.018908
    4.000000    0.484745    0.547353    0.726821
    4.100000    0.385943    0.421825    0.525677
    4.200000    0.314391    0.458655    0.424000
    4.300000    0.377028    0.525755    0.456992
    4.400000    0.441030    0.486456    0.542573
    4.500000    0.610417    0.502484    0.590584
    4.600000    0.761271    0.634481    0.649552
    4.700000    0.726484    0.891123    0.714705
    4.800000    1.143634    0.972050    0.765020
    4.900000    1.819688    1.055779    1.095847
    5.000000    2.524092    1.236372    1.568507
    5.100000    2.765126    1.971660    1.916843
    5.200000    2.994297    2.539309    1.871461
    5.300000    2.919731    2.258158    1.619447
    5.400000    2.711037    2.694510    1.934509
    5.500000    2.476895    1.994822    2.347554
    5.600000    1.608132    1.413042    2.491368
    5.700000    1.507657    1.500209    1.583275
    5.800000    1.734076    1.765881    1.322988
    5.900000    1.931733    1.912790    1.413835
    6.000000    1.802198    1.885275    1.513377
    6.100000    1.708325    2.004339    1.425209
    6.200000    1.659527    2.024508    1.446195
    6.300000    1.386697    2.041416    1.674781
    6.400000    1.300432    2.001390    1.881181
    6.500000    1.303826    1.959459    1.840621
    6.600000    1.425585    2.001328    1.618039
    6.700000    1.513302    1.896982    1.451513
    6.800000    1.544577    2.022544    1.419716
    6.900000    1.509235    2.052175    1.571528
    7.000000    1.494313    1.969780    1.583811
    7.100000    1.547331    2.038401    1.674905
    7.200000    1.673841    2.142060    1.723725
    7.300000    2.000846    1.993099    1.865131
    7.400000    2.203442    1.861944    2.134820
    7.500000    2.174876    1.785274    2.009691
    7.600000    2.270796    1.806780    2.116498
    7.700000    2.261617    2.064262    2.288555
    7.800000    2.261871    2.342941    2.331660
    7.900000    2.265721    2.586757    2.538987
    8.000000    2.267507    3.011796    2.857545
    8.100000    2.272954    3.299910    3.015493
    8.200000    2.328622    3.427117    2.954775
    8.300000    2.470848    3.284298    2.898292
    8.400000    2.518952    3.092995    2.806768
    8.500000    2.600724    3.007817    2.835737
    8.600000    2.784267    2.873357    2.930750
    8.700000    2.886063    2.823060    3.095563
    8.800000    2.885901    2.924635    3.098695
    8.900000    3.006976    2.982970    2.991756
    9.000000    3.134439    2.978713    2.998413
    9.100000    3.204004    3.112267    3.066158
    9.200000    3.126008    3.182570    3.087851
    9.300000    3.037485    3.173304    3.219842
    9.400000    3.174315    3.176712    3.259700
    9.500000    3.361576    3.241502    3.139570
    9.600000    3.365778    3.326365    3.076078
    9.700000    3.447261    3.250084    3.074918
    9.800000    3.423604    3.189567    3.094306
    9.900000    3.305802    3.177986    2.991982
   10.000000    3.262181    3.222435    2.958438
   10.100000    3.241362    3.146910    2.915671
   10.200000    3.167812    3.073017    2.900574
   10.300000    3.100337    3.025012    2.913463
   10.400000    2.967115    2.954126    2.998917
   10.500000    2.845884    2.989712    3.008248
   10.600000    2.755055    2.929345    2.913069
   10.700000    2.740454    2.848567    2.840679
   10.800000    2.690454    2.769607    2.836433
   10.900000    2.581520    2.612118    2.865309
   11.000000    2.569450    2.522897    2.880417
   11.100000    2.632717    2.435161    2.859304
   11.200000    2.653716    2.464203    2.804756
   11.300000    2.636253    2.476288    2.770125
   11.400000    2.614504    2.475899    2.735679
   11.500000    2.537859    2.400087    2.658337
   11.600000    2.458408    2.364527    2.647068
   11.700000    2.421596    2.380954    2.584582
   12.000000    2.375530    2.297191    2.449459
   12.500000    2.223287    2.231012    2.393262
   13.000000    2.274630    2.247525    2.496752
   13.500000    2.358962    2.449997    2.601296
   14.000000    2.358012    2.351894    2.409900
   14.500000    2.513749    2.348142    2.350907
   15.000000    2.420696    2.134969    2.021515
   15.500000    1.919555    2.031720    1.844350
   16.000000    1.615542    1.582834    1.608043
   16.500000    1.463809    1.440671    1.416364
   17.000000    1.377835    1.359565    1.338619
   17.500000    1.340559    1.313726    1.213269
   18.000000    1.219367    1.288906    1.174497
   18.500000    1.243316    1.212504    1.318308
   19.000000    1.054818    1.101969    1.163449
   19.500000    0.929716    1.013390    1.029314
   20.000000    0.756185    0.801772    0.845625
   20.500000    0.668971    0.667884    0.697400
   21.000000    0.618203    0.576124    0.620815
   21.500000    0.555642    0.535972    0.531206
   22.000000    0.513591    0.474209    0.464841
   22.500000    0.475493    0.453786    0.438794
   23.000000    0.417932    0.379166    0.369863
```

Every transition under 30 eV was moved up by the 0.988 eV that brings the gap to HSE06's, with its dipole kept, and ε₁ was found again. That takes the mean static permittivity from 3.27 to 3.03, with principal values from 2.98 to 3.06.

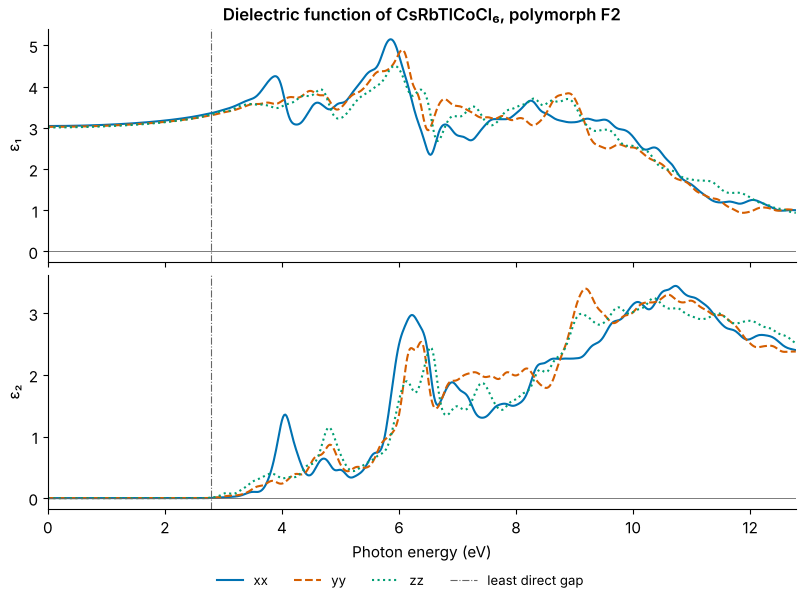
Ordering F2-143 (P1). The real (top) and imaginary (bottom) diagonal parts of the dielectric tensor from independent transitions in r²SCAN+rVV10+U, moved up by 0.99 eV to HSE06's gap, smoothed by 0.05 eV.

The table gives the tensor that results, in the axes above, each value as a mean over 0.02 eV. The complex index is n + ik = √ε, the absorption coefficient is α = 4πk/λ, and the reflectance face on is |(√ε − 1)/(√ε + 1)|². In the table n, k and α are those of the mean of the tensor's diagonal, and R is the mean over its three principal polarisations.

| Energy (eV) | ε₁ xx | ε₁ yy | ε₁ zz | ε₁ xy | ε₁ xz | ε₁ yz | ε₂ xx | ε₂ yy | ε₂ zz | ε₂ xy | ε₂ xz | ε₂ yz | n | k | α (1/µm) | R (%) |
| --- | --- | --- | --- | --- | --- | --- | --- | --- | --- | --- | --- | --- | --- | --- | --- | --- |
| 0.0 | 3.04 | 3.02 | 3.01 | 0.00 | 0.00 | 0.04 | 0.00 | 0.00 | 0.00 | 0.00 | 0.00 | 0.00 | 1.739 | 0.000 | 0.00 | 7.3 |
| 0.5 | 3.05 | 3.03 | 3.02 | 0.00 | 0.00 | 0.04 | 0.00 | 0.00 | 0.00 | 0.00 | 0.00 | 0.00 | 1.741 | 0.000 | 0.00 | 7.3 |
| 1.0 | 3.07 | 3.05 | 3.04 | 0.00 | 0.00 | 0.04 | 0.00 | 0.00 | 0.00 | 0.00 | 0.00 | 0.00 | 1.748 | 0.000 | 0.00 | 7.4 |
| 1.5 | 3.11 | 3.09 | 3.08 | 0.00 | 0.00 | 0.04 | 0.00 | 0.00 | 0.00 | 0.00 | 0.00 | 0.00 | 1.759 | 0.000 | 0.00 | 7.6 |
| 1.8 | 3.15 | 3.12 | 3.11 | 0.00 | 0.00 | 0.05 | 0.00 | 0.00 | 0.00 | 0.00 | 0.00 | 0.00 | 1.768 | 0.000 | 0.00 | 7.7 |
| 1.9 | 3.16 | 3.13 | 3.12 | 0.00 | 0.00 | 0.05 | 0.00 | 0.00 | 0.00 | 0.00 | 0.00 | 0.00 | 1.772 | 0.000 | 0.00 | 7.7 |
| 2.0 | 3.18 | 3.14 | 3.14 | 0.00 | 0.00 | 0.05 | 0.00 | 0.00 | 0.00 | 0.00 | 0.00 | 0.00 | 1.775 | 0.000 | 0.00 | 7.8 |
| 2.1 | 3.19 | 3.16 | 3.15 | 0.00 | -0.01 | 0.05 | 0.00 | 0.00 | 0.00 | 0.00 | 0.00 | 0.00 | 1.780 | 0.000 | 0.00 | 7.9 |
| 2.2 | 3.21 | 3.17 | 3.17 | 0.00 | -0.01 | 0.05 | 0.00 | 0.00 | 0.00 | 0.00 | 0.00 | 0.00 | 1.784 | 0.000 | 0.00 | 7.9 |
| 2.3 | 3.23 | 3.19 | 3.19 | 0.00 | -0.01 | 0.05 | 0.00 | 0.00 | 0.00 | 0.00 | 0.00 | 0.00 | 1.790 | 0.000 | 0.00 | 8.0 |
| 2.4 | 3.25 | 3.21 | 3.21 | 0.00 | -0.01 | 0.05 | 0.00 | 0.00 | 0.00 | 0.00 | 0.00 | 0.00 | 1.795 | 0.000 | 0.00 | 8.1 |
| 2.5 | 3.27 | 3.23 | 3.23 | 0.00 | -0.01 | 0.06 | 0.00 | 0.00 | 0.00 | 0.00 | 0.00 | 0.00 | 1.802 | 0.000 | 0.00 | 8.2 |
| 2.6 | 3.30 | 3.25 | 3.26 | 0.01 | -0.01 | 0.06 | 0.00 | 0.00 | 0.00 | 0.00 | 0.00 | 0.00 | 1.809 | 0.000 | 0.00 | 8.3 |
| 2.7 | 3.33 | 3.28 | 3.30 | 0.01 | -0.01 | 0.06 | 0.00 | 0.00 | 0.00 | 0.00 | 0.00 | 0.00 | 1.817 | 0.000 | 0.00 | 8.4 |
| 2.8 | 3.36 | 3.31 | 3.33 | 0.00 | -0.01 | 0.06 | 0.01 | 0.01 | 0.01 | 0.00 | 0.00 | 0.01 | 1.825 | 0.003 | 0.08 | 8.5 |
| 2.9 | 3.39 | 3.34 | 3.38 | 0.00 | -0.01 | 0.06 | 0.01 | 0.01 | 0.02 | 0.00 | 0.00 | 0.00 | 1.836 | 0.003 | 0.09 | 8.7 |
| 3.0 | 3.44 | 3.38 | 3.42 | 0.00 | -0.01 | 0.07 | 0.01 | 0.03 | 0.08 | 0.00 | -0.01 | 0.00 | 1.847 | 0.011 | 0.33 | 8.8 |
| 3.1 | 3.48 | 3.40 | 3.40 | 0.00 | -0.01 | 0.07 | 0.02 | 0.04 | 0.08 | 0.00 | -0.01 | 0.00 | 1.851 | 0.012 | 0.39 | 8.9 |
| 3.2 | 3.53 | 3.43 | 3.48 | 0.01 | -0.01 | 0.07 | 0.02 | 0.04 | 0.06 | 0.00 | 0.00 | 0.00 | 1.866 | 0.012 | 0.38 | 9.1 |
| 3.3 | 3.60 | 3.49 | 3.54 | 0.01 | -0.04 | 0.08 | 0.04 | 0.05 | 0.13 | 0.00 | 0.00 | -0.02 | 1.882 | 0.020 | 0.68 | 9.4 |
| 3.4 | 3.66 | 3.54 | 3.58 | 0.01 | -0.05 | 0.11 | 0.08 | 0.09 | 0.19 | 0.01 | -0.05 | 0.00 | 1.896 | 0.031 | 1.07 | 9.6 |
| 3.5 | 3.70 | 3.59 | 3.58 | 0.00 | 0.01 | 0.13 | 0.11 | 0.15 | 0.28 | 0.01 | -0.07 | 0.01 | 1.904 | 0.047 | 1.68 | 9.7 |
| 3.6 | 3.80 | 3.57 | 3.56 | 0.00 | 0.03 | 0.15 | 0.09 | 0.20 | 0.30 | 0.00 | -0.03 | 0.05 | 1.910 | 0.052 | 1.89 | 9.8 |
| 3.7 | 4.00 | 3.61 | 3.56 | 0.02 | 0.03 | 0.13 | 0.16 | 0.21 | 0.36 | -0.01 | -0.03 | 0.09 | 1.930 | 0.063 | 2.36 | 10.1 |
| 3.8 | 4.19 | 3.61 | 3.53 | 0.03 | 0.03 | 0.09 | 0.38 | 0.29 | 0.41 | 0.02 | 0.01 | 0.14 | 1.946 | 0.092 | 3.54 | 10.4 |
| 3.9 | 4.29 | 3.56 | 3.46 | -0.01 | -0.02 | 0.00 | 0.75 | 0.26 | 0.38 | 0.02 | -0.01 | 0.11 | 1.946 | 0.119 | 4.72 | 10.4 |
| 4.0 | 4.04 | 3.65 | 3.52 | 0.00 | 0.03 | 0.03 | 1.33 | 0.22 | 0.31 | 0.00 | -0.06 | 0.03 | 1.940 | 0.160 | 6.49 | 10.6 |
| 4.1 | 3.28 | 3.74 | 3.59 | 0.02 | 0.08 | 0.07 | 1.34 | 0.29 | 0.34 | 0.00 | 0.00 | 0.05 | 1.889 | 0.175 | 7.27 | 10.1 |
| 4.2 | 3.08 | 3.75 | 3.62 | 0.00 | 0.04 | 0.04 | 0.90 | 0.39 | 0.34 | 0.03 | 0.03 | 0.07 | 1.871 | 0.145 | 6.17 | 9.5 |
| 4.3 | 3.07 | 3.72 | 3.75 | -0.01 | 0.02 | 0.04 | 0.62 | 0.39 | 0.36 | 0.00 | 0.04 | 0.05 | 1.878 | 0.122 | 5.30 | 9.5 |
| 4.4 | 3.25 | 3.84 | 3.79 | 0.01 | -0.01 | 0.04 | 0.38 | 0.39 | 0.52 | 0.01 | 0.03 | 0.06 | 1.908 | 0.113 | 5.03 | 9.9 |
| 4.5 | 3.50 | 3.92 | 3.76 | -0.02 | 0.00 | 0.03 | 0.35 | 0.58 | 0.55 | 0.00 | 0.01 | 0.05 | 1.935 | 0.127 | 5.81 | 10.3 |
| 4.6 | 3.64 | 3.79 | 3.90 | 0.00 | 0.02 | 0.03 | 0.54 | 0.70 | 0.60 | -0.05 | 0.02 | 0.03 | 1.950 | 0.158 | 7.35 | 10.6 |
| 4.7 | 3.55 | 3.80 | 3.97 | 0.12 | -0.01 | 0.04 | 0.66 | 0.69 | 0.92 | -0.01 | 0.06 | 0.02 | 1.952 | 0.195 | 9.27 | 10.8 |
| 4.8 | 3.42 | 3.72 | 3.59 | 0.04 | -0.06 | 0.04 | 0.59 | 0.91 | 1.22 | 0.15 | 0.03 | -0.01 | 1.905 | 0.238 | 11.58 | 10.4 |
| 4.9 | 3.52 | 3.42 | 3.23 | -0.08 | -0.05 | 0.10 | 0.42 | 0.79 | 0.97 | 0.07 | -0.03 | -0.03 | 1.852 | 0.196 | 9.75 | 9.4 |
| 5.0 | 3.61 | 3.46 | 3.22 | -0.06 | 0.00 | 0.15 | 0.49 | 0.53 | 0.70 | 0.01 | -0.04 | 0.02 | 1.859 | 0.154 | 7.83 | 9.3 |
| 5.1 | 3.63 | 3.64 | 3.32 | -0.05 | 0.00 | 0.14 | 0.37 | 0.42 | 0.51 | 0.01 | -0.02 | 0.06 | 1.882 | 0.115 | 5.94 | 9.5 |
| 5.2 | 3.85 | 3.81 | 3.52 | -0.05 | 0.02 | 0.14 | 0.32 | 0.47 | 0.42 | 0.00 | -0.02 | 0.08 | 1.934 | 0.105 | 5.52 | 10.2 |
| 5.3 | 4.02 | 3.85 | 3.70 | -0.05 | 0.01 | 0.14 | 0.38 | 0.52 | 0.46 | -0.02 | 0.00 | 0.10 | 1.967 | 0.116 | 6.21 | 10.8 |
| 5.4 | 4.22 | 3.95 | 3.81 | -0.06 | 0.00 | 0.14 | 0.45 | 0.48 | 0.55 | -0.05 | -0.01 | 0.13 | 2.002 | 0.124 | 6.77 | 11.3 |
| 5.5 | 4.39 | 4.13 | 3.88 | -0.01 | 0.01 | 0.13 | 0.64 | 0.51 | 0.59 | -0.09 | -0.04 | 0.12 | 2.038 | 0.142 | 7.93 | 11.9 |
| 5.6 | 4.41 | 4.35 | 4.00 | 0.06 | 0.05 | 0.17 | 0.76 | 0.67 | 0.66 | -0.05 | 0.01 | 0.19 | 2.070 | 0.168 | 9.55 | 12.4 |
| 5.7 | 4.71 | 4.37 | 4.08 | 0.04 | -0.02 | 0.05 | 0.74 | 0.91 | 0.72 | 0.01 | 0.02 | 0.25 | 2.103 | 0.188 | 10.85 | 13.0 |
| 5.8 | 5.13 | 4.39 | 4.32 | 0.01 | 0.01 | 0.02 | 1.21 | 0.98 | 0.79 | 0.01 | -0.06 | 0.13 | 2.160 | 0.230 | 13.52 | 13.9 |
| 5.9 | 5.17 | 4.52 | 4.53 | -0.02 | 0.11 | 0.14 | 1.91 | 1.07 | 1.15 | -0.04 | -0.01 | 0.09 | 2.200 | 0.313 | 18.71 | 14.9 |
| 6.0 | 4.76 | 4.82 | 4.46 | 0.09 | 0.10 | 0.32 | 2.55 | 1.27 | 1.60 | -0.08 | 0.08 | 0.24 | 2.203 | 0.410 | 24.95 | 15.6 |
| 6.1 | 4.29 | 4.95 | 4.13 | 0.15 | 0.03 | 0.21 | 2.78 | 2.05 | 1.93 | 0.09 | 0.17 | 0.69 | 2.173 | 0.518 | 32.05 | 16.0 |
| 6.2 | 3.79 | 4.17 | 3.72 | -0.02 | -0.15 | -0.47 | 3.02 | 2.54 | 1.84 | 0.13 | 0.16 | 0.73 | 2.062 | 0.598 | 37.56 | 15.6 |
| 6.3 | 3.22 | 3.93 | 3.87 | -0.05 | -0.20 | -0.71 | 2.90 | 2.32 | 1.65 | 0.05 | -0.04 | 0.04 | 2.000 | 0.572 | 36.51 | 14.5 |
| 6.4 | 2.87 | 3.37 | 3.95 | -0.04 | -0.07 | -0.14 | 2.74 | 2.69 | 1.99 | 0.01 | -0.13 | -0.35 | 1.950 | 0.635 | 41.21 | 14.5 |
| 6.5 | 2.31 | 2.80 | 3.70 | 0.01 | 0.02 | 0.14 | 2.40 | 1.87 | 2.44 | 0.00 | -0.09 | 0.09 | 1.820 | 0.614 | 40.44 | 12.7 |
| 6.6 | 2.44 | 3.28 | 2.74 | -0.04 | 0.04 | -0.10 | 1.52 | 1.41 | 2.39 | 0.06 | -0.06 | 0.18 | 1.754 | 0.505 | 33.80 | 10.7 |
| 6.7 | 3.03 | 3.64 | 2.68 | -0.06 | 0.07 | -0.14 | 1.53 | 1.51 | 1.50 | -0.01 | -0.02 | 0.08 | 1.814 | 0.417 | 28.34 | 10.4 |
| 6.8 | 3.10 | 3.72 | 3.09 | -0.02 | 0.05 | -0.08 | 1.76 | 1.80 | 1.31 | -0.02 | 0.05 | 0.04 | 1.870 | 0.434 | 29.93 | 11.2 |
| 6.9 | 2.97 | 3.55 | 3.31 | -0.03 | 0.00 | -0.06 | 1.92 | 1.92 | 1.42 | -0.01 | 0.06 | 0.09 | 1.870 | 0.469 | 32.81 | 11.6 |
| 7.0 | 2.79 | 3.54 | 3.26 | 0.00 | -0.06 | -0.15 | 1.79 | 1.90 | 1.52 | -0.04 | 0.02 | 0.05 | 1.848 | 0.470 | 33.33 | 11.3 |
| 7.1 | 2.80 | 3.49 | 3.30 | 0.04 | -0.01 | -0.03 | 1.72 | 2.00 | 1.42 | 0.02 | -0.05 | -0.04 | 1.847 | 0.464 | 33.38 | 11.2 |
| 7.2 | 2.68 | 3.41 | 3.48 | -0.01 | 0.01 | 0.04 | 1.63 | 2.02 | 1.46 | 0.06 | 0.03 | 0.05 | 1.845 | 0.462 | 33.71 | 11.2 |
| 7.3 | 2.74 | 3.32 | 3.54 | -0.07 | -0.06 | 0.06 | 1.36 | 2.06 | 1.71 | 0.02 | 0.01 | 0.13 | 1.848 | 0.463 | 34.26 | 11.2 |
| 7.4 | 2.95 | 3.23 | 3.34 | -0.05 | -0.03 | -0.01 | 1.30 | 1.99 | 1.90 | -0.04 | -0.05 | 0.29 | 1.842 | 0.470 | 35.22 | 11.2 |
| 7.5 | 3.11 | 3.27 | 3.08 | 0.00 | -0.01 | -0.23 | 1.31 | 1.95 | 1.81 | -0.03 | -0.04 | 0.28 | 1.835 | 0.461 | 35.07 | 11.1 |
| 7.6 | 3.23 | 3.22 | 3.05 | -0.01 | 0.03 | -0.31 | 1.44 | 2.00 | 1.59 | 0.00 | -0.09 | 0.11 | 1.837 | 0.456 | 35.16 | 11.1 |
| 7.7 | 3.20 | 3.25 | 3.16 | -0.04 | 0.11 | -0.27 | 1.51 | 1.90 | 1.44 | -0.02 | -0.02 | 0.00 | 1.843 | 0.438 | 34.21 | 10.9 |
| 7.8 | 3.21 | 3.31 | 3.39 | -0.01 | 0.07 | -0.22 | 1.54 | 2.04 | 1.44 | -0.06 | 0.07 | -0.05 | 1.871 | 0.447 | 35.33 | 11.4 |
| 7.9 | 3.22 | 3.17 | 3.45 | 0.04 | 0.00 | -0.14 | 1.50 | 2.03 | 1.57 | -0.06 | 0.11 | -0.12 | 1.868 | 0.456 | 36.49 | 11.4 |
| 8.0 | 3.35 | 3.21 | 3.49 | 0.08 | -0.08 | -0.02 | 1.50 | 1.97 | 1.59 | 0.00 | 0.05 | -0.05 | 1.885 | 0.448 | 36.34 | 11.6 |
| 8.1 | 3.47 | 3.26 | 3.56 | 0.03 | -0.05 | -0.05 | 1.56 | 2.05 | 1.70 | 0.10 | -0.03 | 0.06 | 1.909 | 0.463 | 38.02 | 12.1 |
| 8.2 | 3.65 | 3.13 | 3.59 | -0.13 | 0.00 | -0.14 | 1.71 | 2.13 | 1.72 | 0.09 | -0.01 | 0.08 | 1.921 | 0.483 | 40.15 | 12.4 |
| 8.3 | 3.67 | 3.04 | 3.76 | -0.14 | -0.03 | -0.20 | 2.04 | 1.97 | 1.89 | -0.12 | 0.01 | 0.02 | 1.936 | 0.509 | 42.78 | 12.8 |
| 8.4 | 3.42 | 3.14 | 3.59 | 0.04 | -0.03 | -0.18 | 2.20 | 1.85 | 2.14 | -0.13 | -0.02 | -0.04 | 1.916 | 0.538 | 45.80 | 12.8 |
| 8.5 | 3.36 | 3.30 | 3.53 | 0.05 | -0.02 | -0.18 | 2.18 | 1.77 | 2.00 | -0.05 | -0.02 | -0.06 | 1.915 | 0.519 | 44.70 | 12.6 |
| 8.6 | 3.28 | 3.58 | 3.69 | 0.05 | -0.01 | -0.16 | 2.27 | 1.82 | 2.15 | -0.02 | -0.02 | -0.09 | 1.951 | 0.533 | 46.47 | 13.2 |
| 8.7 | 3.19 | 3.79 | 3.62 | 0.04 | -0.02 | -0.15 | 2.26 | 2.11 | 2.29 | -0.01 | -0.01 | -0.12 | 1.963 | 0.565 | 49.84 | 13.7 |
| 8.8 | 3.16 | 3.79 | 3.66 | 0.01 | -0.02 | -0.12 | 2.27 | 2.37 | 2.35 | 0.01 | -0.03 | -0.15 | 1.972 | 0.590 | 52.64 | 14.1 |
| 8.9 | 3.13 | 3.86 | 3.72 | -0.02 | 0.00 | -0.12 | 2.26 | 2.63 | 2.57 | -0.03 | -0.03 | -0.18 | 1.991 | 0.625 | 56.37 | 14.7 |
| 9.0 | 3.13 | 3.74 | 3.59 | 0.03 | -0.01 | -0.04 | 2.27 | 3.05 | 2.89 | -0.05 | -0.03 | -0.27 | 1.990 | 0.687 | 62.68 | 15.4 |
| 9.1 | 3.16 | 3.42 | 3.27 | 0.05 | 0.00 | 0.12 | 2.27 | 3.32 | 3.01 | -0.01 | -0.07 | -0.20 | 1.955 | 0.733 | 67.65 | 15.6 |
| 9.2 | 3.24 | 3.00 | 3.06 | 0.02 | 0.07 | 0.11 | 2.36 | 3.44 | 2.96 | 0.03 | -0.05 | -0.08 | 1.918 | 0.760 | 70.91 | 15.7 |
| 9.3 | 3.20 | 2.65 | 2.93 | -0.04 | 0.06 | 0.04 | 2.49 | 3.26 | 2.89 | -0.01 | 0.01 | -0.03 | 1.875 | 0.768 | 72.36 | 15.4 |
| 9.4 | 3.16 | 2.57 | 2.92 | -0.01 | 0.03 | 0.01 | 2.52 | 3.07 | 2.80 | -0.06 | 0.02 | -0.10 | 1.858 | 0.752 | 71.64 | 15.0 |
| 9.5 | 3.21 | 2.51 | 2.96 | 0.01 | 0.02 | 0.10 | 2.62 | 2.99 | 2.84 | -0.06 | 0.03 | -0.11 | 1.862 | 0.756 | 72.82 | 15.1 |
| 9.6 | 3.16 | 2.48 | 2.95 | 0.04 | -0.01 | 0.13 | 2.81 | 2.86 | 2.95 | -0.07 | 0.04 | -0.01 | 1.861 | 0.772 | 75.12 | 15.3 |
| 9.7 | 3.00 | 2.58 | 2.82 | 0.07 | -0.05 | 0.04 | 2.88 | 2.83 | 3.10 | -0.06 | 0.01 | 0.03 | 1.852 | 0.793 | 77.97 | 15.5 |
| 9.8 | 2.96 | 2.60 | 2.61 | 0.08 | -0.03 | 0.03 | 2.89 | 2.94 | 3.09 | -0.03 | -0.06 | -0.04 | 1.838 | 0.808 | 80.30 | 15.6 |
| 9.9 | 2.93 | 2.52 | 2.55 | 0.09 | 0.03 | 0.08 | 3.02 | 2.97 | 2.98 | -0.02 | -0.05 | -0.05 | 1.827 | 0.819 | 82.20 | 15.7 |
| 10.0 | 2.79 | 2.54 | 2.58 | 0.10 | 0.06 | 0.11 | 3.16 | 3.00 | 3.02 | 0.03 | -0.01 | 0.01 | 1.827 | 0.837 | 84.87 | 15.9 |
| 10.1 | 2.59 | 2.47 | 2.49 | 0.06 | 0.02 | 0.06 | 3.20 | 3.13 | 3.07 | 0.04 | 0.02 | 0.03 | 1.808 | 0.867 | 88.73 | 16.3 |
| 10.2 | 2.45 | 2.34 | 2.46 | 0.05 | 0.02 | 0.08 | 3.10 | 3.18 | 3.10 | 0.04 | -0.01 | 0.00 | 1.784 | 0.876 | 90.52 | 16.2 |
| 10.3 | 2.51 | 2.24 | 2.37 | 0.05 | 0.04 | 0.10 | 3.05 | 3.17 | 3.24 | 0.03 | 0.00 | 0.04 | 1.778 | 0.887 | 92.58 | 16.4 |
| 10.4 | 2.53 | 2.18 | 2.13 | 0.05 | 0.04 | 0.09 | 3.20 | 3.18 | 3.25 | 0.05 | 0.02 | 0.06 | 1.763 | 0.910 | 95.97 | 16.7 |
| 10.5 | 2.37 | 2.12 | 2.02 | 0.03 | 0.03 | 0.11 | 3.37 | 3.25 | 3.13 | 0.05 | 0.03 | 0.09 | 1.743 | 0.932 | 99.16 | 16.9 |
| 10.6 | 2.19 | 1.96 | 1.98 | 0.03 | 0.03 | 0.07 | 3.36 | 3.33 | 3.07 | 0.06 | 0.04 | 0.15 | 1.715 | 0.948 | 101.89 | 17.0 |
| 10.7 | 2.06 | 1.78 | 1.96 | -0.02 | 0.00 | 0.02 | 3.46 | 3.24 | 3.08 | 0.04 | 0.04 | 0.15 | 1.692 | 0.964 | 104.59 | 17.2 |
| 10.8 | 1.80 | 1.73 | 1.83 | 0.01 | 0.03 | -0.02 | 3.40 | 3.18 | 3.08 | -0.03 | 0.02 | 0.14 | 1.653 | 0.973 | 106.56 | 17.2 |
| 10.9 | 1.70 | 1.70 | 1.77 | 0.10 | 0.02 | -0.05 | 3.29 | 3.18 | 2.99 | -0.01 | 0.07 | 0.12 | 1.630 | 0.967 | 106.80 | 17.0 |
| 11.0 | 1.63 | 1.58 | 1.75 | 0.08 | -0.03 | -0.04 | 3.26 | 3.22 | 2.96 | 0.10 | 0.06 | 0.10 | 1.614 | 0.975 | 108.73 | 17.1 |
| 11.1 | 1.50 | 1.43 | 1.72 | 0.01 | -0.05 | -0.04 | 3.24 | 3.14 | 2.91 | 0.08 | 0.04 | 0.12 | 1.583 | 0.977 | 109.96 | 17.0 |
| 11.2 | 1.40 | 1.39 | 1.72 | 0.03 | -0.02 | -0.08 | 3.16 | 3.08 | 2.90 | 0.06 | -0.01 | 0.13 | 1.565 | 0.973 | 110.46 | 16.9 |
| 11.3 | 1.28 | 1.30 | 1.72 | 0.03 | 0.00 | -0.11 | 3.09 | 3.02 | 2.93 | 0.10 | 0.04 | 0.09 | 1.544 | 0.975 | 111.72 | 16.9 |
| 11.4 | 1.20 | 1.29 | 1.66 | -0.03 | -0.04 | -0.11 | 2.95 | 2.95 | 3.00 | 0.11 | 0.04 | 0.07 | 1.525 | 0.973 | 112.39 | 16.8 |
| 11.5 | 1.18 | 1.23 | 1.51 | -0.06 | -0.05 | -0.11 | 2.84 | 2.99 | 3.00 | 0.06 | 0.02 | 0.05 | 1.504 | 0.978 | 113.94 | 16.8 |
| 11.6 | 1.21 | 1.09 | 1.42 | -0.04 | -0.05 | -0.11 | 2.75 | 2.92 | 2.91 | 0.03 | 0.02 | 0.04 | 1.476 | 0.968 | 113.84 | 16.5 |
| 11.7 | 1.21 | 1.04 | 1.42 | -0.02 | -0.06 | -0.12 | 2.74 | 2.84 | 2.83 | 0.04 | 0.01 | 0.01 | 1.463 | 0.958 | 113.63 | 16.3 |
| 11.8 | 1.15 | 0.95 | 1.43 | -0.05 | -0.07 | -0.08 | 2.68 | 2.75 | 2.84 | 0.06 | 0.00 | 0.00 | 1.445 | 0.954 | 114.05 | 16.2 |
| 11.9 | 1.18 | 0.94 | 1.39 | -0.06 | -0.07 | -0.11 | 2.58 | 2.60 | 2.87 | 0.02 | -0.03 | 0.00 | 1.431 | 0.937 | 113.04 | 15.8 |
| 12.0 | 1.25 | 0.96 | 1.31 | -0.02 | -0.06 | -0.05 | 2.57 | 2.51 | 2.88 | -0.01 | -0.05 | -0.04 | 1.428 | 0.930 | 113.10 | 15.5 |
| 12.1 | 1.25 | 1.03 | 1.22 | -0.01 | -0.03 | -0.04 | 2.63 | 2.44 | 2.85 | 0.02 | -0.07 | 0.03 | 1.424 | 0.928 | 113.77 | 15.4 |
| 12.2 | 1.18 | 1.07 | 1.16 | -0.02 | 0.01 | -0.09 | 2.65 | 2.46 | 2.79 | 0.02 | -0.06 | 0.04 | 1.416 | 0.931 | 115.07 | 15.5 |
| 12.3 | 1.12 | 1.06 | 1.14 | -0.02 | 0.02 | -0.10 | 2.64 | 2.47 | 2.77 | 0.03 | -0.03 | 0.01 | 1.407 | 0.933 | 116.36 | 15.6 |
| 12.4 | 1.04 | 1.01 | 1.06 | -0.04 | 0.01 | -0.11 | 2.61 | 2.48 | 2.73 | 0.02 | -0.02 | 0.01 | 1.386 | 0.940 | 118.14 | 15.7 |
| 12.5 | 0.99 | 0.98 | 1.04 | -0.02 | 0.01 | -0.14 | 2.53 | 2.39 | 2.66 | 0.00 | -0.03 | -0.03 | 1.364 | 0.926 | 117.28 | 15.4 |
| 12.6 | 0.99 | 1.03 | 1.01 | 0.00 | 0.03 | -0.11 | 2.45 | 2.37 | 2.64 | 0.03 | -0.03 | -0.08 | 1.359 | 0.915 | 116.89 | 15.1 |
| 12.7 | 1.01 | 1.02 | 0.95 | -0.02 | 0.02 | -0.08 | 2.42 | 2.38 | 2.57 | 0.04 | 0.00 | -0.07 | 1.349 | 0.911 | 117.22 | 15.0 |
| 13.0 | 1.05 | 0.96 | 1.05 | -0.07 | 0.02 | -0.03 | 2.38 | 2.29 | 2.46 | 0.00 | 0.00 | -0.09 | 1.343 | 0.885 | 116.60 | 14.4 |
| 13.5 | 0.93 | 0.91 | 1.01 | -0.02 | -0.02 | -0.04 | 2.22 | 2.23 | 2.40 | 0.00 | -0.02 | 0.05 | 1.308 | 0.872 | 119.29 | 14.0 |
| 14.0 | 1.04 | 0.98 | 0.88 | -0.03 | -0.03 | 0.01 | 2.28 | 2.24 | 2.49 | -0.01 | -0.01 | 0.01 | 1.322 | 0.884 | 125.49 | 14.4 |
| 14.5 | 0.75 | 0.87 | 0.64 | -0.08 | 0.01 | -0.07 | 2.35 | 2.45 | 2.60 | -0.05 | -0.08 | -0.11 | 1.290 | 0.956 | 140.45 | 16.2 |
| 15.0 | 0.77 | 0.58 | 0.42 | 0.01 | 0.01 | 0.02 | 2.37 | 2.35 | 2.41 | 0.01 | -0.04 | -0.08 | 1.233 | 0.965 | 146.64 | 16.7 |
| 15.5 | 0.37 | 0.31 | 0.23 | -0.02 | 0.05 | 0.03 | 2.50 | 2.34 | 2.34 | 0.05 | 0.03 | -0.07 | 1.165 | 1.027 | 161.31 | 18.9 |
| 16.0 | 0.03 | 0.17 | 0.01 | -0.02 | 0.02 | 0.12 | 2.41 | 2.13 | 2.01 | -0.11 | 0.01 | 0.00 | 1.061 | 1.029 | 166.82 | 20.1 |
| 16.5 | -0.24 | -0.06 | -0.11 | 0.03 | 0.02 | 0.04 | 1.91 | 2.03 | 1.83 | -0.02 | 0.04 | 0.10 | 0.947 | 1.016 | 169.91 | 21.5 |
| 17.0 | -0.12 | -0.09 | -0.06 | 0.00 | -0.01 | -0.05 | 1.61 | 1.59 | 1.61 | -0.01 | 0.01 | 0.04 | 0.871 | 0.920 | 158.54 | 19.9 |
| 17.5 | -0.08 | -0.01 | -0.04 | 0.00 | -0.02 | -0.03 | 1.46 | 1.44 | 1.42 | 0.01 | 0.01 | 0.02 | 0.836 | 0.860 | 152.60 | 18.7 |
| 18.0 | 0.02 | -0.03 | -0.04 | -0.01 | 0.01 | -0.02 | 1.38 | 1.36 | 1.33 | 0.02 | -0.01 | -0.01 | 0.818 | 0.829 | 151.28 | 18.1 |
| 18.5 | 0.00 | 0.06 | 0.02 | -0.01 | -0.01 | -0.02 | 1.34 | 1.32 | 1.21 | -0.01 | 0.00 | 0.04 | 0.811 | 0.794 | 148.85 | 17.0 |
| 19.0 | -0.03 | 0.00 | 0.13 | 0.02 | 0.01 | -0.05 | 1.22 | 1.29 | 1.18 | -0.01 | 0.00 | -0.02 | 0.794 | 0.773 | 148.92 | 16.8 |
| 19.5 | -0.07 | -0.06 | 0.01 | 0.01 | -0.02 | -0.03 | 1.24 | 1.21 | 1.31 | 0.00 | 0.02 | -0.07 | 0.779 | 0.805 | 159.12 | 18.3 |
| 20.0 | -0.18 | -0.15 | -0.10 | -0.01 | -0.04 | 0.02 | 1.05 | 1.10 | 1.16 | 0.03 | -0.01 | -0.04 | 0.695 | 0.792 | 160.50 | 20.6 |
| 20.5 | -0.20 | -0.16 | -0.16 | 0.00 | 0.00 | 0.04 | 0.93 | 1.01 | 1.03 | 0.00 | -0.02 | -0.01 | 0.645 | 0.766 | 159.20 | 21.7 |
| 21.0 | -0.12 | -0.14 | -0.17 | -0.01 | 0.00 | 0.01 | 0.75 | 0.80 | 0.84 | 0.00 | -0.01 | 0.01 | 0.579 | 0.691 | 147.16 | 22.1 |
| 21.5 | -0.06 | -0.14 | -0.15 | -0.01 | 0.01 | 0.00 | 0.67 | 0.66 | 0.69 | 0.02 | -0.01 | -0.01 | 0.532 | 0.634 | 138.25 | 22.6 |
| 22.0 | -0.01 | -0.06 | -0.08 | 0.00 | 0.02 | 0.01 | 0.62 | 0.57 | 0.62 | -0.02 | 0.00 | 0.00 | 0.528 | 0.572 | 127.47 | 20.7 |
| 22.5 | 0.02 | 0.02 | -0.04 | 0.00 | 0.00 | -0.01 | 0.55 | 0.54 | 0.53 | -0.01 | 0.00 | -0.01 | 0.520 | 0.520 | 118.50 | 19.5 |
| 23.0 | 0.06 | 0.04 | 0.02 | 0.00 | 0.00 | 0.01 | 0.51 | 0.47 | 0.46 | 0.00 | 0.00 | -0.01 | 0.512 | 0.471 | 109.89 | 18.4 |
| 23.5 | 0.10 | 0.07 | 0.08 | -0.01 | 0.00 | 0.00 | 0.48 | 0.45 | 0.44 | 0.00 | 0.01 | 0.01 | 0.523 | 0.436 | 103.87 | 16.7 |
| 24.0 | 0.10 | 0.11 | 0.10 | 0.00 | 0.00 | 0.00 | 0.42 | 0.38 | 0.37 | 0.00 | 0.00 | 0.00 | 0.502 | 0.386 | 93.99 | 16.5 |

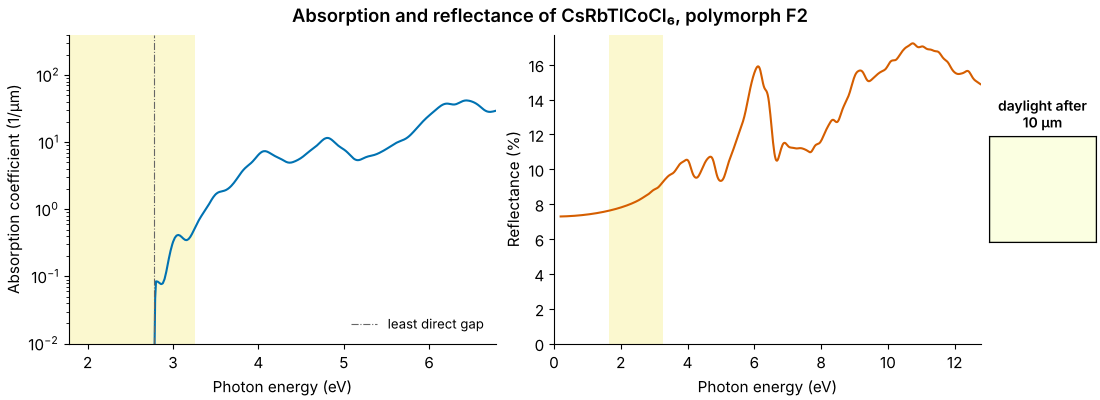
Ordering F2-143 (P1). The absorption coefficient of the mean permittivity (left), and the reflectance face on as a mean over polarisations, smoothed by 0.05 eV (middle), moved up by 0.99 eV to HSE06's gap. Yellow marks the visible range. The square is the colour of daylight after 10 µm of the crystal, with no loss to reflection.

Daylight that has passed 10 µm of the crystal has the CIELAB coordinates L* 100, a* -8, b* 15, which is pale yellow-green. With no shift it has L* 31, a* 40, b* 53, which is dark orange. Daylight and the eye are the CIE's standards, D65 and the observer of 1931.

These are the most prominent peaks of the mean ε₂ between bands below 13 eV, after smoothing by 0.1 eV. The shares are those of the transitions within 0.25 eV of each, by the shells on which they start and end.

| Energy (eV) | ε₂ | Largest shares |
| --- | --- | --- |
| 4.08 | 0.60 | Cl p → Tl s 44%, Cl p → Cl p 27% and Co d → Tl s 8% |
| 4.80 | 0.79 | Cl p → Tl s 32%, Cl p → Cl p 21% and Co d → Co d 16% |
| 6.30 | 2.37 | Cl p → Tl s 20%, Cl p → Cl p 15% and Cl p → Co d 13% |
| 10.62 | 3.25 | Cl p → Cs d 22%, Cl p → Rb d 11% and Cl p → Cl p 10% |

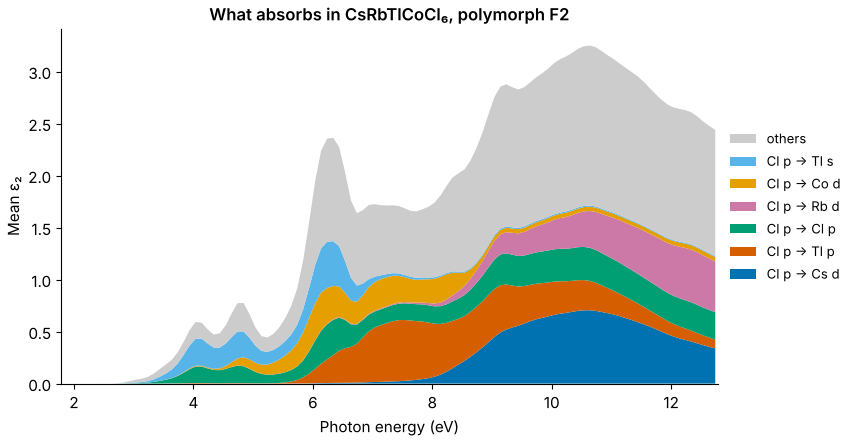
Ordering F2-143 (P1). The mean ε₂, moved up by 0.99 eV to HSE06's gap, smoothed by 0.1 eV and split by the shells on which its transitions start and end. The shares are those at the coarser mesh's points, by the states' weights in the atoms' spheres.

#### Energy loss and films

A fast electron loses energy in proportion to −Im(1/ε), which peaks at a plasmon, where ε₁ passes through zero. A peak at which ε₁ stays far from zero comes from transitions between bands, and the main plasmon can lie above the range shown. Local fields, which are left out, move such peaks, and transitions above 30 eV count here only by their static part. The curve is highest near the end of its range, and isn't reliable there, since local fields can damp such a rise strongly and the calculated bands are running out.

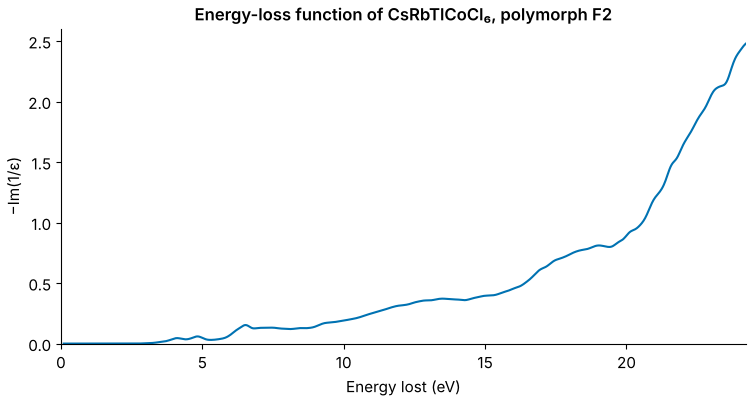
Ordering F2-143 (P1). The loss function of the mean permittivity, as fast electrons would see it at small angles, moved up by 0.99 eV to HSE06's gap, smoothed by 0.1 eV.

A free-standing film of thickness d passes the share |(1 − r²) e^(iδ) / (1 − r² e^(2iδ))|² of the light, with r = (√ε − 1)/(√ε + 1) and δ = 2π √ε d/λ. The table gives it in %, for the mean permittivity.

| Wavelength (nm) | 50 nm | 200 nm | 1000 nm |
| --- | --- | --- | --- |
| 193 | 10.4 | 0.0 | 0.0 |
| 248 | 57.5 | 18.0 | 0.0 |
| 355 | 63.8 | 63.4 | 15.8 |
| 405 | 69.2 | 82.3 | 59.3 |
| 486 | 75.1 | 71.9 | 72.9 |
| 589 | 80.3 | 87.9 | 99.3 |
| 656 | 83.0 | 97.8 | 75.2 |
| 1064 | 92.2 | 78.8 | 82.1 |
| 1550 | 96.0 | 74.9 | 85.3 |
| 2500 | 98.4 | 83.3 | 76.7 |

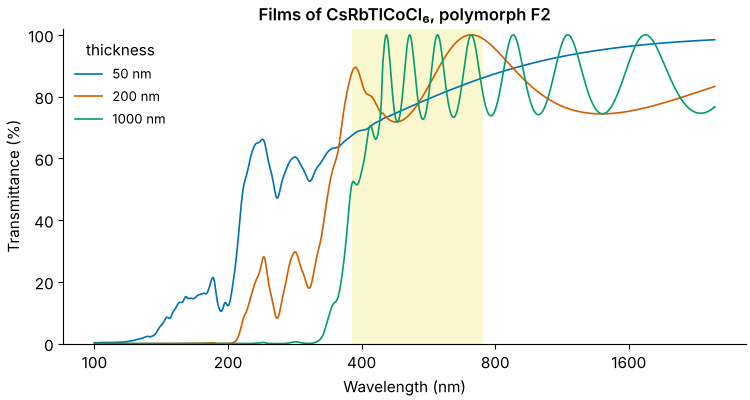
Ordering F2-143 (P1). The transmittance of free-standing films of fine grains, with their interference fringes, moved up by 0.99 eV to HSE06's gap. Yellow marks the visible range.

#### Refractive index

Under the gap the principal indices are the roots of the tensor's eigenvalues, and the birefringence is the greatest less the least. The lattice's part, which lowers the index in the infrared, is left out.

| Wavelength (nm) | Least | Middle | Greatest | Mean | Birefringence |
| --- | --- | --- | --- | --- | --- |
| 486 | 1.785 | 1.813 | 1.817 | 1.805 | 0.032 |
| 589 | 1.762 | 1.787 | 1.791 | 1.780 | 0.028 |
| 656 | 1.754 | 1.778 | 1.781 | 1.771 | 0.027 |
| 1064 | 1.735 | 1.757 | 1.760 | 1.751 | 0.025 |
| 1550 | 1.730 | 1.750 | 1.754 | 1.745 | 0.024 |
| 2500 | 1.727 | 1.747 | 1.751 | 1.741 | 0.024 |
| 5000 | 1.725 | 1.745 | 1.749 | 1.740 | 0.024 |

The Abbe number is (n₅₈₉ − 1)/(n₄₈₆ − n₆₅₆) = 0.7800/0.03397 = 23. Infrared phonons and excitons, which are missing, would both lower it.

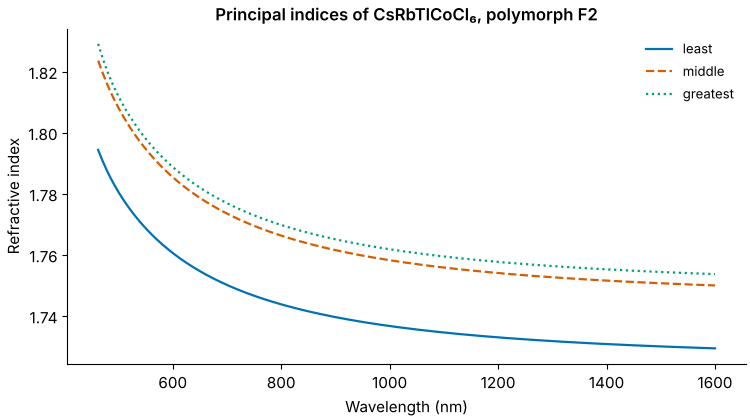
Ordering F2-143 (P1). The three principal refractive indices where the crystal doesn't absorb by direct transitions, moved up by 0.99 eV to HSE06's gap. The lattice's part is left out.

Up to 2.09 eV the mean permittivity fits Sellmeier's form n² = 2.1793 + 0.8466 λ²/(λ² − 0.04992), with λ in µm, and misses by 5.1e-05 as a root mean square. From it come the group index, n − λ dn/dλ, and the dispersion of the group velocity, λ³/(2πc²) d²n/dλ². The lattice's part, which turns the dispersion negative in the infrared, is left out.

| Wavelength (nm) | Index | Group index | Dispersion (fs²/mm) |
| --- | --- | --- | --- |
| 656 | 1.771 | 1.842 | 287 |
| 1064 | 1.751 | 1.774 | 139 |
| 1550 | 1.745 | 1.755 | 89 |
| 2500 | 1.741 | 1.745 | 53 |

#### As a solar absorber

A film of thickness d with a mirror behind it absorbs the share 1 − exp(−2αd) of each energy in the standard spectrum AM1.5G (ASTM G173, 1000 W/m²), which gives its short-circuit current J. Its dark current is taken as the emission of a perfect absorber with its gap of 2.7715 eV, without spin–orbit coupling, at 300 K: J₀ = 2πq (kT)³ (x² + 2x + 2) exp(−x)/(h³c²) = 8.84e-41 mA/cm², with q the electron's charge and x the gap over kT. So a weak edge lowers the current, and isn't allowed to raise the open-circuit voltage, V = kT ln(J/J₀ + 1)/q. The efficiency is the greatest power on the diode's curve, J × V × the fill factor, over the sunlight's. All the sunlight above the gap would give 3.3 mA/cm² and 7.6%, which is Shockley and Queisser's limit. Defects, reflection and transport are left out.

| Thickness (nm) | J (mA/cm²) | Share of the light above the gap (%) | V (V) | Fill factor | Efficiency (%) |
| --- | --- | --- | --- | --- | --- |
| 50 | 0.20 | 6 | 2.342 | 0.940 | 0.4 |
| 100 | 0.36 | 11 | 2.358 | 0.940 | 0.8 |
| 200 | 0.63 | 19 | 2.372 | 0.940 | 1.4 |
| 500 | 1.15 | 34 | 2.388 | 0.941 | 2.6 |
| 1000 | 1.63 | 49 | 2.397 | 0.941 | 3.7 |
| 2000 | 2.15 | 64 | 2.404 | 0.941 | 4.9 |
| 5000 | 2.73 | 82 | 2.410 | 0.941 | 6.2 |

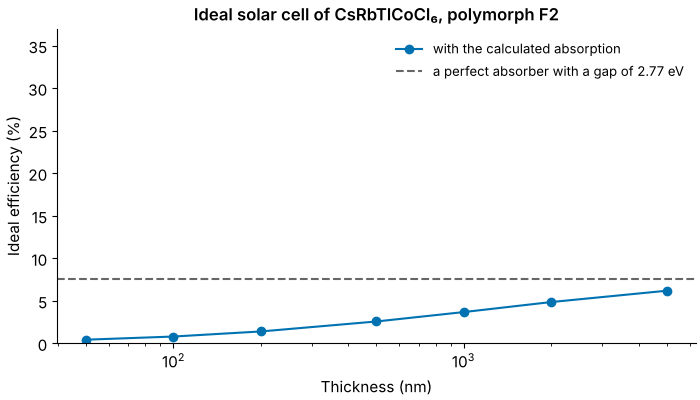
Ordering F2-143 (P1). An ideal solar cell's efficiency against the film's thickness, with two passes of the light and a perfect absorber's dark current.

#### Error bars

Each value was found again from the coarser mesh's spectrum, and with the gap raised by its own error bar. Its error bar is the root of the sum of the two changes' squares. That covers the sampling of the Brillouin zone alone. The last column has each value with r²SCAN+rVV10+U's own gap, and so shows how much it hangs on the functional. Neither covers excitons, local fields or the lattice's motion.

|  | Finer mesh | Coarser mesh | Gap raised by its error bar | ± | Shifted by 0.78 eV | With no shift |
| --- | --- | --- | --- | --- | --- | --- |
| Mean electronic permittivity after the shift | 3.026 | 3.047 | 3.017 | 0.023 | 3.071 | 3.270 |
| Least principal permittivity | 2.975 | 2.978 | 2.967 | 0.009 | 3.018 | 3.206 |
| Greatest principal permittivity | 3.058 | 3.098 | 3.049 | 0.041 | 3.104 | 3.309 |
| Mean index at 589 nm | 1.7800 | 1.7878 | 1.7766 | 0.0086 | 1.7979 | – |
| Birefringence at 589 nm without local fields | 0.0284 | 0.0423 | 0.0281 | 0.0139 | 0.0301 | – |
| Abbe number | 23.0 | 21.5 | 23.7 | 1.7 | – | – |
| Energy at which absorption first reaches 1 per µm (eV) | 3.385 | 3.395 | 3.423 | 0.040 | 3.194 | 2.469 |
| Absorption 0.5 eV above the least direct gap (1/µm) | 0.61 | 0.69 | 0.62 | 0.08 | 0.57 | 0.42 |
| Absorption 1 eV above the least direct gap (1/µm) | 3.28 | 2.83 | 3.31 | 0.45 | 3.09 | 2.38 |
| Ideal solar efficiency of a 500 nm film (%) | 2.58 | 3.24 | 2.34 | 0.70 | 3.90 | 11.49 |
| Ideal solar efficiency of a 2 µm film (%) | 4.86 | 5.72 | 4.45 | 0.95 | 7.26 | 18.69 |
| Solar limit of a perfect absorber with the same gap (%) | 7.57 | 7.57 | 6.93 | 0.64 | 11.33 | 27.47 |
| Reflectance at 589 nm (%) | 7.87 | 7.99 | 7.82 | 0.12 | 8.13 | 9.43 |

The error bar of HSE06's gaps is the 0.0411 eV between its two meshes, and covers the mesh alone.

### Means over the orderings

The weights are scaled to add to one: 0.552, 0.369 and 0.079. The spread is the weighted standard deviation, and the error bar is the weighted mean of the orderings' own.

|  | F2-20 (P1) | F2-1 (P1) | F2-143 (P1) | Weighted mean | Spread |
| --- | --- | --- | --- | --- | --- |
| Gap in r²SCAN+rVV10+U (eV) | 1.64 | 1.58 | 1.78 | 1.63 | 0.05 |
| Least direct gap in r²SCAN+rVV10+U (eV) | 1.80 | 1.72 | 1.79 | 1.77 | 0.04 |
| Gap in HSE06 (eV) | 2.41 | 2.30 | 2.77 | 2.40 ± 0.02 | 0.12 |
| Least direct gap after the shift (eV) | 2.57 | 2.44 | 2.78 | 2.54 ± 0.02 | 0.09 |
| Mean electronic permittivity after the shift | 3.16 | 3.18 | 3.03 | 3.16 ± 0.02 | 0.04 |
| Most that the missing bands could add to it, by the sum rule | 0.23 | 0.23 | 0.23 | 0.23 | 0.00 |
| Least principal permittivity | 3.12 | 3.15 | 2.98 | 3.12 ± 0.01 | 0.04 |
| Greatest principal permittivity | 3.21 | 3.25 | 3.06 | 3.21 ± 0.01 | 0.05 |
| Mean permittivity with no shift | 3.38 | 3.40 | 3.27 | 3.38 | 0.03 |
| Mean index at 589 nm | 1.849 | 1.867 | 1.780 | 1.850 ± 0.007 | 0.022 |
| Birefringence at 589 nm without local fields | 0.047 | 0.066 | 0.028 | 0.053 ± 0.004 | 0.011 |
| Energy at which absorption first reaches 1 per µm (eV) | 2.57 | 2.44 | 3.38 | 2.59 ± 0.02 | 0.24 |
| Absorption 0.5 eV above the least direct gap (1/µm) | 2.0 | 3.8 | 0.6 | 2.5 ± 0.8 | 1.0 |
| Absorption 1 eV above the least direct gap (1/µm) | 3.3 | 3.0 | 3.3 | 3.2 ± 0.2 | 0.1 |
| Ideal solar efficiency of a 500 nm film (%) | 10.0 | 12.3 | 2.6 | 10.2 ± 0.4 | 2.5 |
| Ideal solar efficiency of a 2 µm film (%) | 10.4 | 12.8 | 4.9 | 10.9 ± 0.4 | 2.1 |
| Solar limit of a perfect absorber with the same gap (%) | 14.3 | 16.5 | 7.6 | 14.6 ± 0.4 | 2.3 |
| Reflectance at 589 nm (%) | 8.9 | 9.1 | 7.9 | 8.9 ± 0.1 | 0.3 |

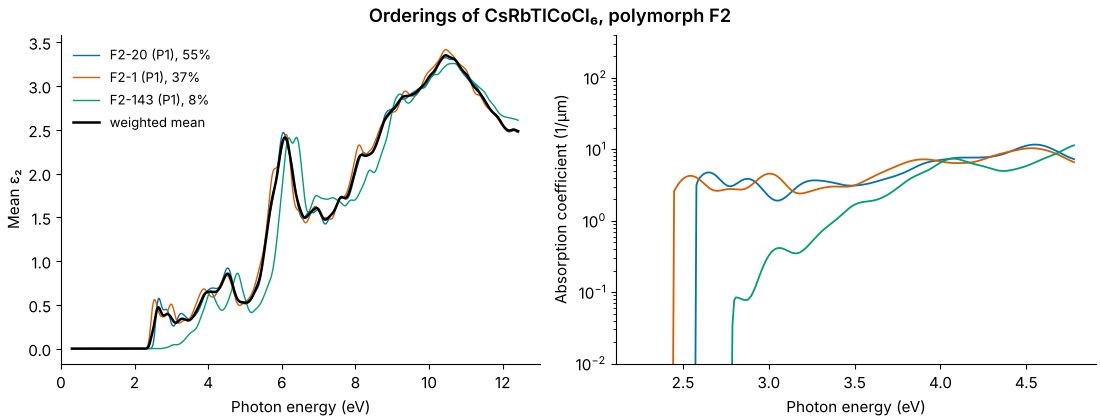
The mean ε₂ of each ordering, with the weight that it stands for at 300 K, and their weighted mean, smoothed by 0.05 eV (left), and each one's absorption near its edge (right). Any shift is each ordering's own.

### Limits

The least gap is 0.16 eV under the least direct one, and absorption between the two, which needs a phonon, a turned spin or both, is left out.

HSE06's own direct gap in ordering F2-20 (P1) is as low as 2.50 eV at its few points, so the single shift's 2.57 eV is too high.

The shift rests on HSE06. Another hybrid can give another gap, which the error bars don't cover.

Local fields differ between the axes, so they can change the birefringence by far more than its error bar here. A self-consistent response to a field includes them, and this spectrum doesn't.

Gaussians at a few k-points give the absorption just above the edge as separate bumps, and what they spill under the least direct gap is cut from ε₂ but kept in ε₁. So the onset and any thin film's efficiency are rough.

Transitions within an open shell (d–d or f–f), which are weak but can set a crystal's colour, aren't described by independent electrons. Nor are the multiplets and the pull of a hole left in such a shell, so an edge that starts on one is rough.

## Thermoelectric transport

The bands are VASP's, in r²SCAN, with a Hubbard U where the polymorph has one.

### Thermoelectric transport in CsRbTlCoCl6 (F2)

The values are means over the orderings F2-1 (37%) and F2-20 (55%), by the shares that they stand for at 300 K. The other 8% of the polymorph is left out, and may differ. Each is treated as a perfect crystal, so the scattering by disorder among them is left out. The bands, and any rates of scattering, are those of the calculation of the carriers.

### Ordering F2-1

#### From the bands alone

The Seebeck coefficient S is the mean entropy that a carrier takes with it, over its charge. It depends on how the time between collisions changes with energy, and not on its size, so with few carriers, all of one kind, the bands nearly settle it. Rigid bands are filled to each doping. Two simple models show how much it hangs on the scattering: one time for all carriers, and a rate in proportion to the density of states, as sound waves give. σ/τ is the conductivity for each second of that one time. A mean S is tr(σS)/tr σ, in which each direction counts by its conductivity, so off-diagonal terms can put it outside the three entries shown. The second model's rate can turn the sign of S, which is that model's doing and no prediction. Where heat excites about as many carriers as the doping gives, electrons and holes cancel in S, which then hangs on the gap and on the ratio of their times.

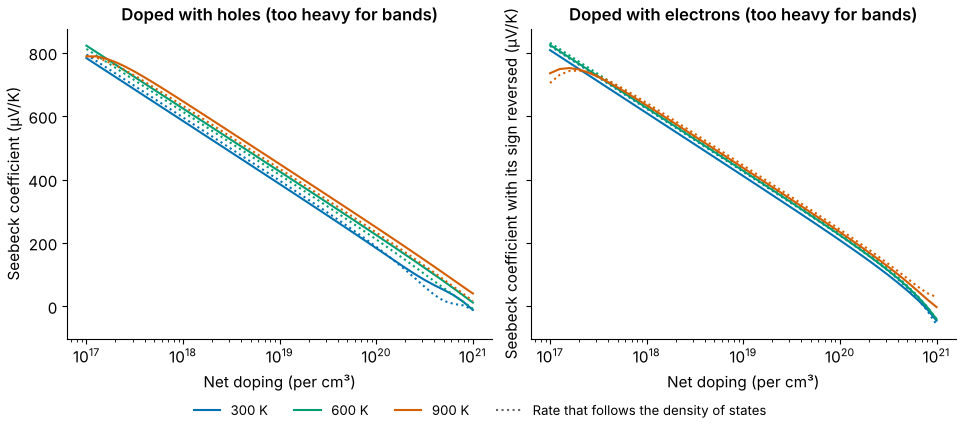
The Seebeck coefficient of ordering F2-1 of CsRbTlCoCl6 (F2) from its bands alone, for grains side by side. Solid lines give every carrier the same time between collisions, and dotted ones a rate of scattering in proportion to the density of states. Where the carriers are too heavy for bands, the values are only formal.

With holes, which are too heavy for band transport, so that these are formal values, BoltzTraP2's sums give the following, with S in μV/K:

| T (K) | Net doping per cm³ | Fermi level into the band (eV) | S xx | S yy | S zz | Mean S | Mean S in the second model | σ/τ (S/(m s)) |
| --- | --- | --- | --- | --- | --- | --- | --- | --- |
| 300 | 10¹⁷ | −0.192 | +782 | +785 | +766 | +783 | +794 | 6.58×10¹⁴ |
| 300 | 3×10¹⁷ | −0.164 | +687 | +691 | +671 | +688 | +700 | 1.97×10¹⁵ |
| 300 | 10¹⁸ | −0.133 | +583 | +587 | +568 | +585 | +596 | 6.58×10¹⁵ |
| 300 | 3×10¹⁸ | −0.104 | +489 | +492 | +473 | +490 | +501 | 1.97×10¹⁶ |
| 300 | 10¹⁹ | −0.072 | +384 | +388 | +369 | +386 | +397 | 6.57×10¹⁶ |
| 300 | 3×10¹⁹ | −0.042 | +289 | +293 | +274 | +290 | +300 | 1.96×10¹⁷ |
| 300 | 10²⁰ | −0.004 | +181 | +187 | +170 | +183 | +188 | 6.42×10¹⁷ |
| 300 | 3×10²⁰ | +0.050 | +85 | +90 | +88 | +87 | +68 | 1.79×10¹⁸ |
| 300 | 10²¹ | +0.166 | −13 | −12 | +50 | −11 | −11 | 3.38×10¹⁸ |
| 600 | 10¹⁷ | −0.416 | +820 | +826 | +838 | +822 | +812 | 5.39×10¹⁴ |
| 600 | 3×10¹⁷ | −0.359 | +725 | +731 | +744 | +728 | +717 | 1.62×10¹⁵ |
| 600 | 10¹⁸ | −0.297 | +622 | +627 | +640 | +624 | +614 | 5.39×10¹⁵ |
| 600 | 3×10¹⁸ | −0.240 | +527 | +533 | +545 | +529 | +519 | 1.61×10¹⁶ |
| 600 | 10¹⁹ | −0.177 | +423 | +429 | +442 | +425 | +415 | 5.37×10¹⁶ |
| 600 | 3×10¹⁹ | −0.118 | +328 | +334 | +348 | +330 | +319 | 1.60×10¹⁷ |
| 600 | 10²⁰ | −0.050 | +222 | +228 | +247 | +225 | +211 | 5.17×10¹⁷ |
| 600 | 3×10²⁰ | +0.027 | +123 | +130 | +161 | +126 | +107 | 1.40×10¹⁸ |
| 600 | 10²¹ | +0.155 | +4 | +22 | +91 | +12 | −8 | 2.74×10¹⁸ |
| 900 | 10¹⁷ | −0.656 | +758 | +846 | +733 | +788 | +790 | 4.35×10¹⁴ |
| 900 | 3×10¹⁷ | −0.573 | +737 | +756 | +779 | +744 | +732 | 1.23×10¹⁵ |
| 900 | 10¹⁸ | −0.480 | +643 | +652 | +694 | +647 | +632 | 4.07×10¹⁵ |
| 900 | 3×10¹⁸ | −0.395 | +549 | +558 | +601 | +553 | +538 | 1.22×10¹⁶ |
| 900 | 10¹⁹ | −0.301 | +445 | +454 | +498 | +449 | +434 | 4.05×10¹⁶ |
| 900 | 3×10¹⁹ | −0.214 | +350 | +359 | +404 | +354 | +339 | 1.20×10¹⁷ |
| 900 | 10²⁰ | −0.115 | +245 | +254 | +303 | +249 | +233 | 3.87×10¹⁷ |
| 900 | 3×10²⁰ | −0.015 | +146 | +157 | +215 | +151 | +133 | 1.04×10¹⁸ |
| 900 | 10²¹ | +0.129 | +32 | +51 | +135 | +40 | +17 | 2.19×10¹⁸ |

With four different tenths of the k-points left out of the fit, the mean S at 300 K and 10¹⁹ holes per cm³ is +384.0, +385.3, +386.2 and +385.3.

With electrons, which are too heavy for band transport, so that these are formal values, BoltzTraP2's sums give the following, with S in μV/K:

| T (K) | Net doping per cm³ | Fermi level into the band (eV) | S xx | S yy | S zz | Mean S | Mean S in the second model | σ/τ (S/(m s)) |
| --- | --- | --- | --- | --- | --- | --- | --- | --- |
| 300 | 10¹⁷ | −0.199 | −811 | −742 | −733 | −808 | −822 | 5.65×10¹⁴ |
| 300 | 3×10¹⁷ | −0.171 | −717 | −647 | −638 | −714 | −727 | 1.70×10¹⁵ |
| 300 | 10¹⁸ | −0.139 | −613 | −543 | −534 | −610 | −623 | 5.65×10¹⁵ |
| 300 | 3×10¹⁸ | −0.111 | −518 | −449 | −439 | −515 | −528 | 1.69×10¹⁶ |
| 300 | 10¹⁹ | −0.079 | −414 | −344 | −335 | −411 | −425 | 5.63×10¹⁶ |
| 300 | 3×10¹⁹ | −0.050 | −318 | −248 | −238 | −315 | −329 | 1.68×10¹⁷ |
| 300 | 10²⁰ | −0.015 | −211 | −140 | −128 | −208 | −223 | 5.43×10¹⁷ |
| 300 | 3×10²⁰ | +0.027 | −106 | −34 | −12 | −104 | −118 | 1.48×10¹⁸ |
| 300 | 10²¹ | +0.130 | +45 | +63 | +150 | +45 | +57 | 2.16×10¹⁸ |
| 600 | 10¹⁷ | −0.431 | −826 | −779 | −765 | −825 | −832 | 4.06×10¹⁴ |
| 600 | 3×10¹⁷ | −0.375 | −731 | −684 | −670 | −730 | −737 | 1.22×10¹⁵ |
| 600 | 10¹⁸ | −0.312 | −628 | −580 | −566 | −626 | −633 | 4.06×10¹⁵ |
| 600 | 3×10¹⁸ | −0.255 | −533 | −486 | −471 | −531 | −538 | 1.22×10¹⁶ |
| 600 | 10¹⁹ | −0.193 | −429 | −382 | −367 | −427 | −434 | 4.04×10¹⁶ |
| 600 | 3×10¹⁹ | −0.135 | −333 | −286 | −271 | −332 | −338 | 1.20×10¹⁷ |
| 600 | 10²⁰ | −0.068 | −225 | −179 | −162 | −224 | −231 | 3.86×10¹⁷ |
| 600 | 3×10²⁰ | +0.004 | −119 | −74 | −51 | −118 | −123 | 1.02×10¹⁸ |
| 600 | 10²¹ | +0.133 | +40 | +55 | +113 | +40 | +40 | 1.55×10¹⁸ |
| 900 | 10¹⁷ | −0.670 | −768 | +438 | −750 | −735 | −705 | 3.30×10¹⁴ |
| 900 | 3×10¹⁷ | −0.588 | −732 | −368 | −686 | −727 | −730 | 9.15×10¹⁴ |
| 900 | 10¹⁸ | −0.495 | −635 | −568 | −586 | −634 | −642 | 3.02×10¹⁵ |
| 900 | 3×10¹⁸ | −0.409 | −541 | −505 | −492 | −541 | −549 | 9.04×10¹⁵ |
| 900 | 10¹⁹ | −0.315 | −437 | −405 | −388 | −437 | −445 | 3.00×10¹⁶ |
| 900 | 3×10¹⁹ | −0.229 | −342 | −310 | −292 | −341 | −349 | 8.91×10¹⁶ |
| 900 | 10²⁰ | −0.130 | −235 | −204 | −184 | −234 | −242 | 2.85×10¹⁷ |
| 900 | 3×10²⁰ | −0.029 | −131 | −103 | −78 | −130 | −139 | 7.50×10¹⁷ |
| 900 | 10²¹ | +0.139 | +2 | −9 | +50 | +2 | −29 | 1.24×10¹⁸ |

With four different tenths of the k-points left out of the fit, the mean S at 300 K and 10¹⁹ electrons per cm³ is −411.0, −410.8, −411.1 and −411.0.

### Ordering F2-20

#### From the bands alone

The Seebeck coefficient S is the mean entropy that a carrier takes with it, over its charge. It depends on how the time between collisions changes with energy, and not on its size, so with few carriers, all of one kind, the bands nearly settle it. Rigid bands are filled to each doping. Two simple models show how much it hangs on the scattering: one time for all carriers, and a rate in proportion to the density of states, as sound waves give. σ/τ is the conductivity for each second of that one time. A mean S is tr(σS)/tr σ, in which each direction counts by its conductivity, so off-diagonal terms can put it outside the three entries shown. The second model's rate can turn the sign of S, which is that model's doing and no prediction. Where heat excites about as many carriers as the doping gives, electrons and holes cancel in S, which then hangs on the gap and on the ratio of their times.

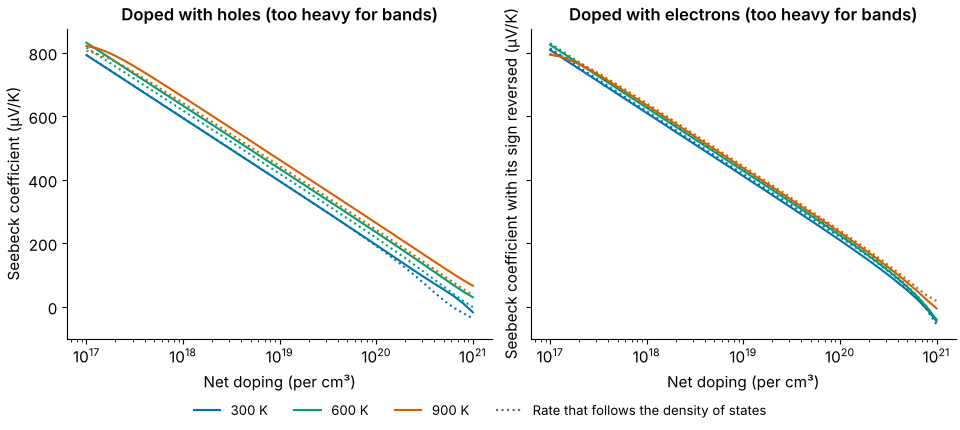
The Seebeck coefficient of ordering F2-20 of CsRbTlCoCl6 (F2) from its bands alone, for grains side by side. Solid lines give every carrier the same time between collisions, and dotted ones a rate of scattering in proportion to the density of states. Where the carriers are too heavy for bands, the values are only formal.

With holes, which are too heavy for band transport, so that these are formal values, BoltzTraP2's sums give the following, with S in μV/K:

| T (K) | Net doping per cm³ | Fermi level into the band (eV) | S xx | S yy | S zz | Mean S | Mean S in the second model | σ/τ (S/(m s)) |
| --- | --- | --- | --- | --- | --- | --- | --- | --- |
| 300 | 10¹⁷ | −0.192 | +792 | +800 | +733 | +793 | +794 | 5.18×10¹⁴ |
| 300 | 3×10¹⁷ | −0.164 | +697 | +706 | +638 | +698 | +699 | 1.56×10¹⁵ |
| 300 | 10¹⁸ | −0.133 | +593 | +602 | +534 | +595 | +595 | 5.18×10¹⁵ |
| 300 | 3×10¹⁸ | −0.104 | +498 | +507 | +440 | +500 | +501 | 1.55×10¹⁶ |
| 300 | 10¹⁹ | −0.073 | +394 | +403 | +336 | +396 | +396 | 5.16×10¹⁶ |
| 300 | 3×10¹⁹ | −0.043 | +299 | +308 | +241 | +301 | +301 | 1.54×10¹⁷ |
| 300 | 10²⁰ | −0.006 | +192 | +203 | +138 | +195 | +192 | 4.98×10¹⁷ |
| 300 | 3×10²⁰ | +0.040 | +91 | +106 | +66 | +97 | +79 | 1.35×10¹⁸ |
| 300 | 10²¹ | +0.131 | −17 | −21 | +57 | −17 | −36 | 2.34×10¹⁸ |
| 600 | 10¹⁷ | −0.424 | +829 | +836 | +820 | +832 | +817 | 3.75×10¹⁴ |
| 600 | 3×10¹⁷ | −0.367 | +734 | +742 | +726 | +737 | +722 | 1.13×10¹⁵ |
| 600 | 10¹⁸ | −0.305 | +630 | +638 | +622 | +634 | +618 | 3.75×10¹⁵ |
| 600 | 3×10¹⁸ | −0.248 | +536 | +543 | +527 | +539 | +524 | 1.12×10¹⁶ |
| 600 | 10¹⁹ | −0.185 | +432 | +439 | +424 | +435 | +419 | 3.73×10¹⁶ |
| 600 | 3×10¹⁹ | −0.127 | +337 | +344 | +331 | +340 | +324 | 1.11×10¹⁷ |
| 600 | 10²⁰ | −0.060 | +231 | +239 | +231 | +235 | +217 | 3.56×10¹⁷ |
| 600 | 3×10²⁰ | +0.011 | +133 | +139 | +152 | +136 | +114 | 9.49×10¹⁷ |
| 600 | 10²¹ | +0.123 | +32 | +26 | +88 | +30 | −1 | 1.87×10¹⁸ |
| 900 | 10¹⁷ | −0.672 | +791 | +857 | +857 | +822 | +806 | 2.80×10¹⁴ |
| 900 | 3×10¹⁷ | −0.588 | +757 | +765 | +787 | +761 | +742 | 8.13×10¹⁴ |
| 900 | 10¹⁸ | −0.494 | +661 | +661 | +686 | +661 | +642 | 2.70×10¹⁵ |
| 900 | 3×10¹⁸ | −0.409 | +567 | +567 | +592 | +567 | +547 | 8.08×10¹⁵ |
| 900 | 10¹⁹ | −0.315 | +463 | +463 | +488 | +463 | +444 | 2.68×10¹⁶ |
| 900 | 3×10¹⁹ | −0.229 | +368 | +368 | +394 | +368 | +348 | 7.97×10¹⁶ |
| 900 | 10²⁰ | −0.131 | +264 | +263 | +294 | +264 | +243 | 2.57×10¹⁷ |
| 900 | 3×10²⁰ | −0.034 | +169 | +165 | +209 | +168 | +145 | 6.92×10¹⁷ |
| 900 | 10²¹ | +0.101 | +73 | +57 | +133 | +66 | +37 | 1.56×10¹⁸ |

With four different tenths of the k-points left out of the fit, the mean S at 300 K and 10¹⁹ holes per cm³ is +394.0, +394.9, +395.4 and +395.8.

With electrons, which are too heavy for band transport, so that these are formal values, BoltzTraP2's sums give the following, with S in μV/K:

| T (K) | Net doping per cm³ | Fermi level into the band (eV) | S xx | S yy | S zz | Mean S | Mean S in the second model | σ/τ (S/(m s)) |
| --- | --- | --- | --- | --- | --- | --- | --- | --- |
| 300 | 10¹⁷ | −0.196 | −813 | −739 | −730 | −809 | −815 | 5.12×10¹⁴ |
| 300 | 3×10¹⁷ | −0.168 | −719 | −644 | −636 | −715 | −720 | 1.54×10¹⁵ |
| 300 | 10¹⁸ | −0.137 | −615 | −540 | −532 | −611 | −617 | 5.12×10¹⁵ |
| 300 | 3×10¹⁸ | −0.108 | −520 | −446 | −437 | −516 | −522 | 1.53×10¹⁶ |
| 300 | 10¹⁹ | −0.077 | −416 | −341 | −333 | −412 | −418 | 5.10×10¹⁶ |
| 300 | 3×10¹⁹ | −0.047 | −320 | −245 | −236 | −317 | −324 | 1.52×10¹⁷ |
| 300 | 10²⁰ | −0.012 | −213 | −136 | −126 | −210 | −220 | 4.90×10¹⁷ |
| 300 | 3×10²⁰ | +0.029 | −109 | −25 | −11 | −106 | −118 | 1.32×10¹⁸ |
| 300 | 10²¹ | +0.125 | +45 | +97 | +159 | +45 | +55 | 1.97×10¹⁸ |
| 600 | 10¹⁷ | −0.430 | −827 | −773 | −765 | −826 | −830 | 3.58×10¹⁴ |
| 600 | 3×10¹⁷ | −0.373 | −733 | −679 | −671 | −731 | −736 | 1.07×10¹⁵ |
| 600 | 10¹⁸ | −0.311 | −629 | −575 | −567 | −627 | −632 | 3.58×10¹⁵ |
| 600 | 3×10¹⁸ | −0.254 | −534 | −480 | −472 | −532 | −537 | 1.07×10¹⁶ |
| 600 | 10¹⁹ | −0.191 | −430 | −376 | −368 | −428 | −433 | 3.56×10¹⁶ |
| 600 | 3×10¹⁹ | −0.133 | −334 | −280 | −272 | −333 | −337 | 1.06×10¹⁷ |
| 600 | 10²⁰ | −0.067 | −227 | −172 | −163 | −225 | −230 | 3.39×10¹⁷ |
| 600 | 3×10²⁰ | +0.004 | −121 | −64 | −53 | −119 | −123 | 8.96×10¹⁷ |
| 600 | 10²¹ | +0.130 | +40 | +94 | +107 | +40 | +40 | 1.37×10¹⁸ |
| 900 | 10¹⁷ | −0.672 | −813 | −42 | −733 | −794 | −796 | 2.73×10¹⁴ |
| 900 | 3×10¹⁷ | −0.588 | −738 | −567 | −687 | −735 | −740 | 7.92×10¹⁴ |
| 900 | 10¹⁸ | −0.494 | −637 | −581 | −589 | −635 | −641 | 2.63×10¹⁵ |
| 900 | 3×10¹⁸ | −0.409 | −542 | −497 | −495 | −541 | −547 | 7.87×10¹⁵ |
| 900 | 10¹⁹ | −0.315 | −438 | −394 | −390 | −437 | −443 | 2.61×10¹⁶ |
| 900 | 3×10¹⁹ | −0.229 | −343 | −299 | −295 | −342 | −347 | 7.75×10¹⁶ |
| 900 | 10²⁰ | −0.130 | −236 | −191 | −187 | −235 | −241 | 2.48×10¹⁷ |
| 900 | 3×10²⁰ | −0.030 | −131 | −85 | −83 | −130 | −137 | 6.51×10¹⁷ |
| 900 | 10²¹ | +0.136 | +4 | +70 | +23 | +5 | −19 | 1.08×10¹⁸ |

With four different tenths of the k-points left out of the fit, the mean S at 300 K and 10¹⁹ electrons per cm³ is −412.0, −411.8, −412.1 and −412.1.

#### Limits

The error bar on a Seebeck coefficient from the bands alone is its largest change when a tenth of the k-points is left out of the fit. That covers the sampling alone, and not the functional or the model. U − J is 2.2 eV on Co d, as fixed by matching HSE06's moment in this compound. For F2-1: The moments were started opposed, as in the lowest of the calculated orders that fit this cell, and the cell ended with 6.0 μB. That state is kept at every temperature. That parts the two spins' edges by 90 meV for holes and 1 meV for electrons. For F2-20: The moments were started parallel, which needn't be the lowest order, and the cell ended with 12.0 μB. That state is kept at every temperature. That parts the two spins' edges by 82 meV for holes and 6 meV for electrons. So these orderings differ in spin order too, which may cause some of the differences between their values. Once heat disorders the moments both spins would count alike, which can double a band's effective density of states and add up to (k/e) ln 2 to the size of its Seebeck coefficient. Any open shell's filling is the one in which the run settled, and wasn't compared with others. No power factor is given. Moments that heat has disordered would scatter the carriers and change their bands, which this calculation leaves out. The holes are so heavy that they may hop, and the Seebeck coefficient of a band then doesn't apply. The electrons are so heavy that they may hop, and the Seebeck coefficient of a band then doesn't apply. The bands are taken as rigid, and as they are at 0 K. Whether the crystal can be doped so far, or survives these temperatures, isn't decided here.
